# Simulated properties of Ba2AuF7, polymorph S1

The nominal charges in Ba2AuF7 are Ba +2, Au +3 and F -1. A structure search gave the polymorphs and their orderings their names. “The learned potential” is the interatomic potential of that search. PET-MAD and PET-OMat are open learned potentials, and are named wherever they're used. Our DFT code, like VASP, is a plane-wave DFT code. These logs supplement a report on the compound, whose other calculations supply the inputs that aren't derived here.

S1, an ordered state, as relaxed in r²SCAN+rVV10 with no U, in fractional coordinates:
C2/m; a 18.418, b 5.420, c 6.593, α 90.0, β 100.0, γ 90.0
Ba 4i 0.421 0.000 0.219
Ba 4i 0.420 0.500 0.705
Au 4i 0.255 0.000 0.755
F 4i 0.060 0.000 0.676
F 4g 0.000 0.750 0.000
F 4i 0.437 0.000 0.617
F 8j 0.319 0.246 0.906
F 8j 0.309 0.253 0.394
Ba has 10 F at 2.59–2.95 Å; Au has 4 F at 1.93–1.94 Å.
By those neighbours, the Ba polyhedra share corners, edges and faces with one another and form sheets; no two Au share an anion. All the bonds between cations and anions together form a three-dimensional network.

A calculation below may use another cell or other axes, or relax the structure again.

## Magnetism of Ba2AuF7, polymorph S1

The report has this polymorph's magnetic study, which fixed its Hubbard U as follows.

Our DFT code, linear response in r²SCAN+U, polymorph S1, in a first state, with U in = Au 4.0 eV, cell repeated 2×1×1
Crystal: 40 atoms, lattice volume = 648.223 Å³
Au (atom 18 and its equivalents): n₀ = 8.8578, χ₀ = -0.1169 eV⁻¹, χ = -0.0840 eV⁻¹, U = 3.356 eV

U by element, polymorph S1. The U used comes from the state before the last search, as the mean over that element's sites, and the last column is how far it moves when recalculated in that search's lowest state
element  U used (eV)  from             change (eV)
Au       3.36         linear response  no usable value

## Elastic constants of Ba2AuF7, polymorph S1

The elastic tensor says how hard the crystal is to deform in each way, and so whether it is mechanically stable, how stiff a polycrystal or a film of it would be, and how fast sound travels in it. It is found here by straining the cell a little, relaxing the atoms and reading the stress.

### The set-up

The calculations are in VASP, with the projector augmented-wave method, plane waves up to 600 eV and r²SCAN+rVV10. The cell has 20 atoms, and its k-mesh is 5×4×3, centred on Γ. There is no spin polarisation or spin–orbit coupling. Every distorted cell keeps that mesh and the same Fourier grids, of which the finer is 80×96×144, so that the errors of the grids cancel between cells. VASP calculates one fixed geometry at a time, which is called a point, and a quasi-Newton optimiser outside it moves the atoms between points, with a first guess at the curvatures that it corrects as it goes. The first point of a run starts from rough orbitals in PBE.

The cell had already been relaxed, and the atoms were now relaxed again within it. A soft crystal's stress depends strongly on where its atoms sit, so the limit on forces is 3 meV/Å, or 6 after eight points. VASP's input for the last of these points was:

```
ENCUT = 600
PREC = Normal
LASPH = True
GGA_COMPAT = False
LMAXMIX = 6
LREAL = False
ISIF = 2
ALGO = Normal
EDIFF = 1e-06
NELM = 100
NELMIN = 5
NBANDS = 106
ISMEAR = 0
SIGMA = 0.03
NGXF = 80
NGYF = 96
NGZF = 144
NGX = 36
NGY = 48
NGZ = 60
AMIX = 0.4
AMIX_MAG = 0.6
BMIX_MAG = 0.3
AMIN = 0.1
METAGGA = R2SCAN
LUSE_VDW = True
IVDW_NL = 2
BPARAM = 11.95
CPARAM = 0.0093
```

At the first point the electrons settled in these cycles, whose columns are the step, the energy in eV, its change, the change of the band energy, the number of evaluations, and the residuals of the orbitals and of the density:

```
DAV:   1    -0.308926084730E+03   -0.30893E+03   -0.40755E+00 11280   0.177E+01    0.864E+00
DAV:   2    -0.308890652363E+03    0.35432E-01   -0.37551E-01 12192   0.886E+00    0.397E+00
DAV:   3    -0.308890268410E+03    0.38395E-03   -0.72067E-02 11848   0.172E+00    0.128E+00
DAV:   4    -0.308889439591E+03    0.82882E-03   -0.12432E-02 11912   0.148E+00    0.373E-01
DAV:   5    -0.308889381864E+03    0.57727E-04   -0.18586E-03 11760   0.402E-01    0.776E-02
DAV:   6    -0.308889332280E+03    0.49584E-04   -0.46583E-04 11904   0.153E-01    0.262E-02
DAV:   7    -0.308889326346E+03    0.59338E-05   -0.61052E-05 11664   0.811E-02    0.162E-02
DAV:   8    -0.308889319317E+03    0.70284E-05   -0.17828E-05 10080   0.443E-02    0.804E-03
DAV:   9    -0.308889317096E+03    0.22218E-05   -0.11232E-05  7912   0.325E-02    0.454E-03
DAV:  10    -0.308889318220E+03   -0.11247E-05   -0.11257E-05  7800   0.195E-02    0.721E-03
DAV:  11    -0.308889317647E+03    0.57315E-06   -0.73338E-07  4960   0.120E-02 
```

For each point the next listing has VASP's last cycle, its energy in eV and its stress, and then the largest force. The stress is in kbar, in the order xx, yy, zz, xy, yz, zx, and is positive in compression. Below, stresses are multiplied by −0.1, to be in GPa and positive in tension, and are put in the order xx, yy, zz, yz, xz, xy.

```
point 1
DAV:  11    -0.308889317647E+03    0.57315E-06   -0.73338E-07  4960   0.120E-02 
   1 F= -.30888932E+03 E0= -.30888932E+03  d E =-.234894E-60
  in kB       -2.2668300     -2.6422505     -2.6360654     -0.0000000     -0.0000000      0.1264166
  largest force 4.1 meV/Å
point 2
DAV:   5    -0.308889335168E+03   -0.79330E-06   -0.72370E-06  7832   0.193E-02 
   1 F= -.30888934E+03 E0= -.30888934E+03  d E =-.440133E-36
  in kB       -2.3594095     -2.5805102     -2.6306721     -0.0000000     -0.0000000      0.2065332
  largest force 6.5 meV/Å
point 3
DAV:   7    -0.308889213480E+03   -0.70264E-07   -0.88794E-07  5136   0.150E-02 
   1 F= -.30888921E+03 E0= -.30888921E+03  d E =-.164105E-15
  in kB       -2.6417678     -2.5146036     -2.7399539     -0.0000000     -0.0000000      0.3862547
  largest force 17.0 meV/Å
point 4
DAV:   7    -0.308889330969E+03    0.67615E-07   -0.83410E-07  5208   0.113E-02 
   1 F= -.30888933E+03 E0= -.30888933E+03  d E =-.971254E-13
  in kB       -2.4204532     -2.5925505     -2.6718642     -0.0000000     -0.0000000      0.2279019
  largest force 1.9 meV/Å
```

The last point's cell, and its atoms' positions in Å and forces in eV/Å, follow. The atoms are in the order 14 F, 4 Ba and 2 Au.

```
  volume of cell :      324.11
      direct lattice vectors                 reciprocal lattice vectors
     0.000000000  5.420113000  0.000000000     0.054293411  0.184497998  0.009560960
    -1.143452200  0.000000000  6.493272800     0.000000000 -0.000000000  0.154005542
     9.209220700 -2.710056500 -0.000000000     0.108586821 -0.000000000  0.019121919

 POSITION                                       TOTAL-FORCE (eV/Angst)
 -----------------------------------------------------------------------------------
      0.32699     -0.00000      4.38793        -0.001003      0.000000      0.000255
      0.00000      4.06609      0.00000        -0.000000     -0.000016     -0.000000
      7.34821     -0.00000      4.00724         0.001786     -0.000000     -0.000657
      0.71758      2.71005      2.48603        -0.001786      0.000000      0.000657
      7.73880      2.71005      2.10534         0.001003      0.000000     -0.000255
      4.83961      1.33384      5.88455         0.001413      0.001102     -0.000382
      3.22617      1.37621      0.60873        -0.001413     -0.001102      0.000382
      5.23786      1.37004      2.55541         0.000914     -0.001099     -0.000150
      2.82793      1.34001      3.93787        -0.000914      0.001099      0.000150
      3.22617      4.04389      0.60873        -0.001413      0.001102      0.000382
      4.83961     -1.33384      5.88455         0.001413     -0.001102     -0.000382
      0.00000      1.35402      0.00000        -0.000000      0.000016     -0.000000
      5.23786     -1.37004      2.55541         0.000914      0.001099     -0.000150
      2.82793      4.08010      3.93787        -0.000914     -0.001099      0.000150
      7.49798     -0.00000      1.42228         0.001271      0.000000      0.001114
      6.92366      2.71005      4.57554         0.000040     -0.000000      0.001094
      0.56781      2.71005      5.07099        -0.001271     -0.000000     -0.001114
      1.14213     -0.00000      1.91774        -0.000040     -0.000000     -0.001094
      3.82402     -0.00000      4.90168        -0.000490     -0.000000      0.000655
      4.24176      2.71005      1.59160         0.000490      0.000000     -0.000655
 -----------------------------------------------------------------------------------
    total drift:                               -0.379393      0.107883      0.014341
```

The total drift is the net force, which VASP takes off the atoms.

This is the unstrained structure of polymorph S1. Reduced by its symmetry, with the conventional cell in Å and degrees and one atom of each site, it is:

```
C2/m; a 18.418, b 5.420, c 6.593, α 90.0, β 100.0, γ 90.0
Ba 4i 0.421 0.000 0.219
Ba 4i 0.420 0.500 0.705
Au 4i 0.254 0.000 0.755
F 4i 0.060 0.000 0.676
F 4g 0.000 0.750 0.000
F 4i 0.437 0.000 0.617
F 8j 0.319 0.246 0.906
F 8j 0.309 0.253 0.394
Ba has 10 F at 2.59–2.95 Å; Au has 4 F at 1.93–1.94 Å.
```

Tensors and directions refer to the frame that has x along a and y along b. In it the conventional cell's vectors, in Å, are:

```
a = 18.4184 0.0000 0.0000
b = 0.0000 5.4201 0.0000
c = -1.1435 0.0000 6.4933
```

### The strained cells

Hooke's law in Voigt's notation is σ = C ε, where the indices 1 to 6 stand for xx, yy, zz, yz, xz and xy, and a shear is the engineering strain, twice the tensor's entry. The symmetry of this cell leaves 13 independent constants. Each strain gives six stresses, and 4 strains fix them all. Each is taken with both signs, and half the difference of the two stresses is used, which cancels the stress at rest and the term of second order. In each run the first point has the atoms carried along by the strain, and the later ones relax them at a fixed cell. The last geometry is calculated again, from its own orbitals, since the stress settles later than the energy. The forces' change between such repeats is their noise, and can take them a little over the limit.

Strain 1 is ε₁ = 1%.

```
point 1
DAV:  10    -0.308879862372E+03   -0.98569E-06   -0.96804E-06  8144   0.172E-02
   1 F= -.30887986E+03 E0= -.30887986E+03  d E =-.272425E-16
  in kB     -12.59865    -9.79395    -9.13834    -0.00000     0.00000    -1.63994
  largest force 99.2 meV/Å
point 2
DAV:   9    -0.308884231888E+03    0.60181E-06   -0.17687E-06  5280   0.167E-02
   1 F= -.30888423E+03 E0= -.30888423E+03  d E =-.159160E-24
  in kB      -8.50649    -5.77979    -6.24800    -0.00000     0.00000    -0.25069
  largest force 6.1 meV/Å
point 3
DAV:   6    -0.308884235465E+03    0.42414E-06   -0.60547E-06  8298   0.281E-02
   1 F= -.30888424E+03 E0= -.30888424E+03  d E =-.438061E-24
  in kB      -8.15734    -5.59012    -6.11150    -0.00000     0.00000    -0.28018
  largest force 2.9 meV/Å
point 4
DAV:   5    -0.308884248605E+03    0.14785E-07   -0.33242E-06  6664   0.151E-02
   1 F= -.30888425E+03 E0= -.30888425E+03  d E =-.193466E-23
  in kB      -8.27098    -5.62388    -6.15294    -0.00000     0.00000    -0.26443
  largest force 3.2 meV/Å
point 5
DAV:   8    -0.308883261135E+03    0.81027E-06   -0.13277E-06  5088   0.182E-02
   1 F= -.30888326E+03 E0= -.30888326E+03  d E =-.520270E-22
  in kB      -9.72004    -6.29841    -6.93656    -0.00000     0.00000    -0.11841
  largest force 27.8 meV/Å
point 6
DAV:   8    -0.308884248239E+03    0.86761E-06   -0.35043E-06  6376   0.170E-02
   1 F= -.30888425E+03 E0= -.30888425E+03  d E =-.921666E-23
  in kB      -8.46088    -5.72778    -6.25496    -0.00000     0.00000    -0.24760
  largest force 3.8 meV/Å
point 7
DAV:   5    -0.308884248285E+03    0.30941E-06   -0.20897E-06  5584   0.115E-02
   1 F= -.30888425E+03 E0= -.30888425E+03  d E =-.144512E-22
  in kB      -8.43264    -5.71357    -6.24363    -0.00000     0.00000    -0.26132
  largest force 3.8 meV/Å
point 8
DAV:   7    -0.308884160513E+03    0.41102E-06   -0.57654E-07  4976   0.120E-02
   1 F= -.30888416E+03 E0= -.30888416E+03  d E =-.697244E-23
  in kB      -8.18310    -5.65839    -6.15445    -0.00000     0.00000    -0.31651
  largest force 19.2 meV/Å
point 9
DAV:   6    -0.308884243655E+03   -0.77682E-06   -0.72188E-06  8656   0.262E-02
   1 F= -.30888424E+03 E0= -.30888424E+03  d E =-.203580E-22
  in kB      -8.33317    -5.67509    -6.20390    -0.00000     0.00000    -0.27025
  largest force 8.3 meV/Å
point 10
DAV:   5    -0.308884249110E+03   -0.34736E-06   -0.32862E-06  6252   0.136E-02
   1 F= -.30888425E+03 E0= -.30888425E+03  d E =-.206820E-22
  in kB      -8.32637    -5.66936    -6.19083    -0.00000     0.00000    -0.26411
  largest force 10.6 meV/Å
point 11
DAV:   6    -0.308884197514E+03   -0.66189E-07   -0.71340E-06  9336   0.301E-02
   1 F= -.30888420E+03 E0= -.30888420E+03  d E =-.682094E-23
  in kB      -8.05695    -5.54340    -6.03139    -0.00000     0.00000    -0.28409
  largest force 8.8 meV/Å
point 12
DAV:   6    -0.308884242667E+03   -0.22257E-06   -0.20415E-06  5430   0.164E-02
   1 F= -.30888424E+03 E0= -.30888424E+03  d E =-.215601E-22
  in kB      -8.26818    -5.63089    -6.13718    -0.00000     0.00000    -0.26668
  largest force 2.9 meV/Å
point 13
DAV:   5    -0.308884242909E+03   -0.63115E-07   -0.31769E-07  3784   0.455E-03
   1 F= -.30888424E+03 E0= -.30888424E+03  d E =-.212830E-22
  in kB      -8.25406    -5.62040    -6.12897    -0.00000     0.00000    -0.26772
  largest force 6.1 meV/Å
```

The last point's cell, positions and forces are:

```
  volume of cell :      327.35
      direct lattice vectors                 reciprocal lattice vectors
     0.000000000  5.420113000 -0.000000000     0.053755852  0.184497998  0.009560960
    -1.154886700 -0.000000000  6.493272800    -0.000000000  0.000000000  0.154005542
     9.301312900 -2.710056500  0.000000000     0.107511704  0.000000000  0.019121919

 POSITION                                       TOTAL-FORCE (eV/Angst)
 -----------------------------------------------------------------------------------
      0.32149     -0.00000      4.38806        -0.000218     -0.000000      0.000227
      0.00000      4.06552     -0.00000         0.000000     -0.000249      0.000000
      7.43667     -0.00000      4.00138        -0.000263     -0.000000      0.000106
      0.70976      2.71006      2.49190         0.000263     -0.000000     -0.000106
      7.82493      2.71006      2.10522         0.000218      0.000000     -0.000227
      4.89755      1.33099      5.86737        -0.000133     -0.000431     -0.000487
      3.24887      1.37907      0.62590         0.000133      0.000431      0.000487
      5.29570      1.37311      2.54637        -0.001162     -0.001065      0.000903
      2.85073      1.33694      3.94691         0.001162      0.001065     -0.000903
      3.24887      4.04105      0.62590         0.000133     -0.000431      0.000487
      4.89755     -1.33099      5.86737        -0.000133      0.000431     -0.000487
      0.00000      1.35459     -0.00000         0.000000      0.000249     -0.000000
      5.29570     -1.37311      2.54637        -0.001162      0.001065      0.000903
      2.85073      4.08317      3.94691         0.001162     -0.001065     -0.000903
      7.57928      0.00000      1.41716        -0.000769      0.000000     -0.000524
      7.00302      2.71006      4.57199        -0.001451     -0.000000     -0.000069
      0.56714      2.71006      5.07611         0.000769     -0.000000      0.000524
      1.14341     -0.00000      1.92128         0.001451      0.000000      0.000069
      3.86471     -0.00000      4.89777         0.006077      0.000000     -0.000415
      4.28171      2.71006      1.59550        -0.006077     -0.000000      0.000415
 -----------------------------------------------------------------------------------
    total drift:                               -0.000000      0.000000     -0.000000
```

Strain 1 reversed is ε₁ = −1%.

```
point 1
DAV:  10    -0.308877570704E+03   -0.59805E-06   -0.58655E-06  7064   0.191E-02
   1 F= -.30887757E+03 E0= -.30887757E+03  d E =-.630178E-60
  in kB       8.33708     5.06995     4.18794     0.00000     0.00000     2.11246
  largest force 102.5 meV/Å
point 2
DAV:   9    -0.308881808682E+03    0.12491E-06   -0.25461E-06  5992   0.149E-02
   1 F= -.30888181E+03 E0= -.30888181E+03  d E =-.635871E-25
  in kB       4.25968     0.95703     1.39026     0.00000     0.00000     0.55334
  largest force 7.3 meV/Å
point 3
DAV:   5    -0.308881844143E+03   -0.48886E-06   -0.67953E-06  7840   0.180E-02
   1 F= -.30888184E+03 E0= -.30888184E+03  d E =-.122269E-19
  in kB       4.01803     0.76200     1.24698     0.00000     0.00000     0.50771
  largest force 9.7 meV/Å
point 4
DAV:   7    -0.308881756506E+03    0.13820E-06   -0.15788E-06  5608   0.164E-02
   1 F= -.30888176E+03 E0= -.30888176E+03  d E =-.170809E-17
  in kB       3.63399     0.50264     1.05537     0.00000     0.00000     0.48825
  largest force 11.7 meV/Å
point 5
DAV:   7    -0.308881845641E+03   -0.10921E-07   -0.81067E-07  5136   0.127E-02
   1 F= -.30888185E+03 E0= -.30888185E+03  d E =-.132373E-17
  in kB       3.92961     0.71390     1.20428     0.00000     0.00000     0.52739
  largest force 2.0 meV/Å
point 6
DAV:   5    -0.308881845574E+03    0.31177E-08   -0.23262E-07  4216   0.416E-03
   1 F= -.30888185E+03 E0= -.30888185E+03  d E =-.200404E-17
  in kB       3.94275     0.73420     1.22197     0.00000     0.00000     0.52597
  largest force 4.5 meV/Å
```

The last point's cell, positions and forces are:

```
  volume of cell :      320.87
      direct lattice vectors                 reciprocal lattice vectors
     0.000000000  5.420113000  0.000000000     0.054841829  0.184497998  0.009560960
    -1.132017700  0.000000000  6.493272800     0.000000000 -0.000000000  0.154005542
     9.117128500 -2.710056500 -0.000000000     0.109683658 -0.000000000  0.019121920

 POSITION                                       TOTAL-FORCE (eV/Angst)
 -----------------------------------------------------------------------------------
      0.33163     -0.00000      4.38799         0.000356     -0.000000     -0.000503
      0.00000      4.06699      0.00000        -0.000000     -0.000430     -0.000000
      7.25979      0.00000      4.01275        -0.000638      0.000000      0.000228
      0.72532      2.71006      2.48053         0.000638     -0.000000     -0.000228
      7.65349      2.71006      2.10529        -0.000356      0.000000      0.000503
      4.78441      1.33687      5.90085         0.000517     -0.000804     -0.000938
      3.20070      1.37319      0.59242        -0.000517      0.000804      0.000938
      5.18028      1.36680      2.56101         0.000165      0.000129      0.000256
      2.80483      1.34326      3.93226        -0.000165     -0.000129     -0.000256
      3.20070      4.04693      0.59242        -0.000517     -0.000804      0.000938
      4.78441     -1.33687      5.90085         0.000517      0.000804     -0.000938
      0.00000      1.35312      0.00000        -0.000000      0.000430      0.000000
      5.18028     -1.36680      2.56101         0.000165     -0.000129      0.000256
      2.80483      4.07686      3.93226        -0.000165      0.000129     -0.000256
      7.41796      0.00000      1.42714         0.001528      0.000000      0.000455
      6.84479      2.71006      4.57815         0.000074     -0.000000     -0.000040
      0.56715      2.71006      5.06614        -0.001528     -0.000000     -0.000455
      1.14032      0.00000      1.91513        -0.000074      0.000000      0.000040
      3.78470      0.00000      4.90660         0.003866      0.000000      0.002206
      4.20041      2.71006      1.58668        -0.003866     -0.000000     -0.002206
 -----------------------------------------------------------------------------------
    total drift:                                0.000000     -0.000000      0.000000
```

Strain 2 is ε₂ = 1%.

```
point 1
DAV:  11    -0.308874381654E+03    0.27513E-06   -0.11660E-06  5200   0.118E-02
   1 F= -.30887438E+03 E0= -.30887438E+03  d E =-.134869E-34
  in kB      -9.65162   -17.69364    -9.70047    -0.00000     0.00000    -2.86055
  largest force 188.0 meV/Å
point 2
DAV:  10    -0.308881414812E+03   -0.96967E-07   -0.34542E-07  4952   0.878E-03
   1 F= -.30888141E+03 E0= -.30888141E+03  d E =-.670242E-19
  in kB      -5.52308   -10.76382    -6.06645    -0.00000    -0.00000     0.35710
  largest force 9.0 meV/Å
point 3
DAV:   7    -0.308881363449E+03    0.62500E-08   -0.12415E-06  5196   0.111E-02
   1 F= -.30888136E+03 E0= -.30888136E+03  d E =-.754312E-15
  in kB      -5.10453   -10.35222    -5.80079    -0.00000    -0.00000     0.31967
  largest force 7.9 meV/Å
point 4
DAV:   5    -0.308881403300E+03   -0.41207E-06   -0.36527E-06  6584   0.156E-02
   1 F= -.30888140E+03 E0= -.30888140E+03  d E =-.788892E-14
  in kB      -5.30115   -10.59568    -5.93515    -0.00000    -0.00000     0.25158
  largest force 5.0 meV/Å
point 5
DAV:   9    -0.308878461427E+03   -0.14155E-07   -0.58235E-06  7784   0.156E-02
   1 F= -.30887846E+03 E0= -.30887846E+03  d E =-.448816E-31
  in kB      -7.88866   -13.58963    -7.76616    -0.00000    -0.00000    -0.45235
  largest force 66.5 meV/Å
point 6
DAV:   9    -0.308881425482E+03    0.63569E-06   -0.25776E-06  5848   0.165E-02
   1 F= -.30888143E+03 E0= -.30888143E+03  d E =-.576489E-33
  in kB      -5.56446   -10.87451    -6.11539    -0.00000    -0.00000     0.21039
  largest force 2.6 meV/Å
point 7
DAV:   5    -0.308881425018E+03   -0.23912E-07   -0.47654E-07  4856   0.710E-03
   1 F= -.30888143E+03 E0= -.30888143E+03  d E =-.168658E-32
  in kB      -5.55716   -10.85964    -6.10957    -0.00000    -0.00000     0.21501
  largest force 5.4 meV/Å
```

The last point's cell, positions and forces are:

```
  volume of cell :      327.35
      direct lattice vectors                 reciprocal lattice vectors
     0.000000015  5.474314100  0.000000003     0.054293411  0.182671286  0.009560960
    -1.143452200  0.000000000  6.493272800    -0.000000000 -0.000000000  0.154005542
     9.209220693 -2.737157075 -0.000000001     0.108586821 -0.000000000  0.019121919

 POSITION                                       TOTAL-FORCE (eV/Angst)
 -----------------------------------------------------------------------------------
      0.32524      0.00000      4.38807        -0.001072      0.000000      0.000100
      0.00000      4.10643      0.00000        -0.000000     -0.000939     -0.000000
      7.34989      0.00000      4.00589        -0.000268      0.000000      0.000733
      0.71588      2.73716      2.48739         0.000268     -0.000000     -0.000733
      7.74053      2.73716      2.10520         0.001072     -0.000000     -0.000100
      4.84434      1.33789      5.87481         0.002336     -0.002107     -0.001109
      3.22143      1.39928      0.61846        -0.002336      0.002107      0.001109
      5.23995      1.39270      2.55063         0.000931      0.002808     -0.000956
      2.82581      1.34446      3.94264        -0.000931     -0.002808      0.000956
      3.22143      4.07505      0.61846        -0.002336     -0.002107      0.001109
      4.84434     -1.33788      5.87481         0.002336      0.002107     -0.001109
      0.00000      1.36789      0.00000         0.000000      0.000939      0.000000
      5.23995     -1.39269      2.55063         0.000931     -0.002808     -0.000956
      2.82581      4.12986      3.94264        -0.000931      0.002808      0.000956
      7.50137      0.00000      1.42270         0.002055     -0.000000     -0.000954
      6.92776      2.73716      4.57601         0.002450     -0.000000     -0.000200
      0.56440      2.73716      5.07057        -0.002055      0.000000      0.000954
      1.13801      0.00000      1.91726        -0.002450      0.000000      0.000200
      3.82547      0.00000      4.89899         0.003862     -0.000000     -0.003769
      4.24030      2.73716      1.59428        -0.003862      0.000000      0.003769
 -----------------------------------------------------------------------------------
    total drift:                               -0.000000     -0.220658     -0.000001
```

Strain 2 reversed is ε₂ = −1%.

```
point 1
DAV:  10    -0.308872509276E+03   -0.92601E-06   -0.79512E-06  7560   0.182E-02
   1 F= -.30887251E+03 E0= -.30887251E+03  d E =-.162255E-57
  in kB       5.29130    13.64589     4.83533    -0.00000     0.00000     3.62618
  largest force 199.3 meV/Å
point 2
DAV:   9    -0.308879595479E+03   -0.67441E-06   -0.38543E-06  7280   0.135E-02
   1 F= -.30887960E+03 E0= -.30887960E+03  d E =-.866146E-19
  in kB       1.14990     6.77431     1.17195    -0.00000    -0.00000     0.25222
  largest force 9.4 meV/Å
point 3
DAV:   5    -0.308879605554E+03   -0.61337E-06   -0.41319E-06  7208   0.182E-02
   1 F= -.30887961E+03 E0= -.30887961E+03  d E =-.283421E-32
  in kB       0.88975     6.42366     0.93729    -0.00000    -0.00000     0.13092
  largest force 8.8 meV/Å
point 4
DAV:   7    -0.308879416496E+03    0.19276E-06   -0.10048E-06  5128   0.165E-02
   1 F= -.30887942E+03 E0= -.30887942E+03  d E =-.729442E-32
  in kB       0.36077     5.78298     0.53109    -0.00000    -0.00000    -0.14285
  largest force 21.5 meV/Å
point 5
DAV:   7    -0.308879604537E+03   -0.56076E-07   -0.10222E-06  5224   0.120E-02
   1 F= -.30887960E+03 E0= -.30887960E+03  d E =-.724558E-31
  in kB       0.84192     6.37598     0.89976    -0.00000    -0.00000     0.11118
  largest force 4.9 meV/Å
point 6
DAV:   5    -0.308879608433E+03    0.23527E-07   -0.33257E-06  6352   0.127E-02
   1 F= -.30887961E+03 E0= -.30887961E+03  d E =-.119988E-30
  in kB       0.92622     6.44487     0.93897    -0.00000    -0.00000     0.12301
  largest force 8.1 meV/Å
point 7
DAV:  10    -0.308877232592E+03    0.43484E-06   -0.25651E-06  5752   0.141E-02
   1 F= -.30887723E+03 E0= -.30887723E+03  d E =-.237364E-31
  in kB       3.20414     8.35586     2.11886    -0.00000    -0.00000     0.29677
  largest force 48.5 meV/Å
point 8
DAV:   9    -0.308879602393E+03    0.51034E-06   -0.26895E-06  6168   0.183E-02
   1 F= -.30887960E+03 E0= -.30887960E+03  d E =-.791331E-30
  in kB       1.19710     6.72900     1.12500    -0.00000    -0.00000     0.18466
  largest force 5.2 meV/Å
point 9
DAV:   5    -0.308879611698E+03    0.92146E-07   -0.47237E-06  7072   0.159E-02
   1 F= -.30887961E+03 E0= -.30887961E+03  d E =-.107705E-29
  in kB       1.05874     6.61788     1.05746    -0.00000    -0.00000     0.18477
  largest force 4.4 meV/Å
point 10
DAV:   5    -0.308879611971E+03   -0.24884E-07   -0.21036E-07  4248   0.489E-03
   1 F= -.30887961E+03 E0= -.30887961E+03  d E =-.123925E-29
  in kB       1.04886     6.60309     1.03800    -0.00000    -0.00000     0.18558
  largest force 2.9 meV/Å
```

The last point's cell, positions and forces are:

```
  volume of cell :      320.87
      direct lattice vectors                 reciprocal lattice vectors
    -0.000000015  5.365911900 -0.000000003     0.054293410  0.186361614  0.009560960
    -1.143452200  0.000000000  6.493272800     0.000000000  0.000000000  0.154005542
     9.209220707 -2.682955925  0.000000001     0.108586821  0.000000000  0.019121919

 POSITION                                       TOTAL-FORCE (eV/Angst)
 -----------------------------------------------------------------------------------
      0.32834      0.00000      4.38773         0.001826      0.000000      0.000168
     -0.00000      4.02569     -0.00000         0.000000     -0.000065      0.000000
      7.34825      0.00000      4.00786         0.000083      0.000000     -0.000084
      0.71752      2.68296      2.48541        -0.000083     -0.000000      0.000084
      7.73743      2.68296      2.10554        -0.001826     -0.000000     -0.000168
      4.83539      1.32948      5.89231        -0.000822      0.001482      0.000554
      3.23037      1.35348      0.60096         0.000822     -0.001482     -0.000554
      5.23637      1.34759      2.56152         0.001168     -0.001025     -0.000257
      2.82940      1.33537      3.93175        -0.001168      0.001025      0.000257
      3.23037      4.01243      0.60096         0.000822      0.001482     -0.000554
      4.83539     -1.32948      5.89231        -0.000822     -0.001482      0.000554
     -0.00000      1.34022     -0.00000        -0.000000      0.000065     -0.000000
      5.23637     -1.34759      2.56152         0.001168      0.001025     -0.000257
      2.82940      4.03055      3.93175        -0.001168     -0.001025      0.000257
      7.49461      0.00000      1.42133        -0.001187     -0.000000     -0.000261
      6.91980      2.68296      4.57513         0.000581      0.000000     -0.000390
      0.57115      2.68296      5.07194         0.001187      0.000000      0.000261
      1.14597      0.00000      1.91815        -0.000581     -0.000000      0.000390
      3.82267      0.00000      4.90257         0.001609      0.000000     -0.002389
      4.24310      2.68296      1.59070        -0.001609     -0.000000      0.002389
 -----------------------------------------------------------------------------------
    total drift:                                0.000000      0.000000      0.000000
```

Strain 3 is ε₃ = 1%, ε₄ = 1.5%.

```
point 1
DAV:  11    -0.308865443764E+03    0.40037E-06   -0.79557E-07  4872   0.112E-02
   1 F= -.30886544E+03 E0= -.30886544E+03  d E =-.160390E-19
  in kB      -8.66111    -9.34619   -13.13850    -4.91770    -8.89906    -2.22925
  largest force 299.2 meV/Å
point 2
DAV:   9    -0.308877062290E+03   -0.19112E-06   -0.28121E-06  6104   0.139E-02
   1 F= -.30887706E+03 E0= -.30887706E+03  d E =-.146429E-22
  in kB      -5.87951    -5.78142    -9.94831     0.76419    -3.34296    -0.44936
  largest force 14.7 meV/Å
point 3
DAV:   6    -0.308877093822E+03    0.16675E-06   -0.17895E-06  5424   0.175E-02
   1 F= -.30887709E+03 E0= -.30887709E+03  d E =-.979613E-17
  in kB      -5.96630    -6.00699   -10.06496     0.60132    -3.48403    -0.60165
  largest force 2.7 meV/Å
point 4
DAV:   5    -0.308877093774E+03    0.38599E-07   -0.28186E-07  4216   0.511E-03
   1 F= -.30887709E+03 E0= -.30887709E+03  d E =-.817808E-16
  in kB      -5.96758    -6.00825   -10.07155     0.60020    -3.48453    -0.60062
  largest force 7.3 meV/Å
```

The last point's cell, positions and forces are:

```
  volume of cell :      327.33
      direct lattice vectors                 reciprocal lattice vectors
     0.000000000  5.420113000  0.040650800     0.054293411  0.184437273  0.008096714
    -1.143452200  0.048699500  6.558205500     0.000000000 -0.001143668  0.152489228
     9.209220700 -2.710056500 -0.020325400     0.108586821 -0.000142002  0.018933648

 POSITION                                       TOTAL-FORCE (eV/Angst)
 -----------------------------------------------------------------------------------
      0.32326      0.03084      4.42065         0.000008      0.000361     -0.001232
      0.00573      4.06695      0.03110         0.001172      0.000185      0.000262
      7.35407      0.03080      4.03900         0.000983      0.000242     -0.000968
      0.71170      2.72796      2.53953        -0.000983     -0.000242      0.000968
      7.74250      2.72792      2.15788        -0.000008     -0.000361      0.001232
      4.83673      1.37275      5.93687        -0.001399     -0.000885     -0.001154
      3.22903      1.38601      0.64166         0.001399      0.000885      0.001154
      5.24255      1.39254      2.59318        -0.000614      0.001120      0.000361
      2.82322      1.36622      3.98535         0.000614     -0.001120     -0.000361
      3.21255      4.04802      0.63987        -0.000269     -0.000601     -0.000665
      4.85322     -1.28927      5.93866         0.000269      0.000601      0.000665
      8.06004     -1.30820      6.54743        -0.001172     -0.000185     -0.000262
      5.22772     -1.35152      2.55155        -0.002478     -0.000535     -0.002475
      2.83805      4.11027      4.02698         0.002478      0.000535      0.002475
      7.50051      0.01245      1.43969         0.001754      0.000447      0.001632
      6.92763      2.74950      4.63975         0.000537      0.001053     -0.001022
      0.56526      2.74630      5.13884        -0.001754     -0.000447     -0.001632
      1.13814      0.00925      1.93878        -0.000537     -0.001053      0.001022
      3.82795      0.03467      4.95179         0.006080     -0.003770      0.001578
      4.23782      2.72408      1.62674        -0.006080      0.003770     -0.001578
 -----------------------------------------------------------------------------------
    total drift:                                0.000000     -0.000000      0.000000
```

Strain 3 reversed is ε₃ = −1%, ε₄ = −1.5%.

```
point 1
DAV:  11    -0.308862792580E+03    0.27837E-06   -0.80222E-07  5120   0.108E-02
   1 F= -.30886279E+03 E0= -.30886279E+03  d E =-.716042E-47
  in kB       4.70549     5.15524     8.84535     5.33217     9.55448     3.02418
  largest force 328.4 meV/Å
point 2
DAV:   9    -0.308875003937E+03   -0.24822E-07   -0.11223E-06  4958   0.152E-02
   1 F= -.30887500E+03 E0= -.30887500E+03  d E =-.124796E-30
  in kB       1.72862     1.35344     5.45977    -0.79941     3.86850     1.19020
  largest force 17.9 meV/Å
point 3
DAV:   6    -0.308875083300E+03    0.23879E-06   -0.22623E-06  5808   0.202E-02
   1 F= -.30887508E+03 E0= -.30887508E+03  d E =-.166778E-27
  in kB       1.52158     1.05766     5.17918    -0.85900     3.67995     1.04624
  largest force 5.0 meV/Å
point 4
DAV:  10    -0.308861316832E+03   -0.19184E-06   -0.59560E-06  7960   0.186E-02
   1 F= -.30886132E+03 E0= -.30886132E+03  d E =-.212962E-28
  in kB      -0.63806    -2.98982     2.54642    -0.86666     1.70945    -0.70329
  largest force 224.2 meV/Å
point 5
DAV:  10    -0.308875079165E+03    0.87320E-06   -0.34257E-06  6320   0.209E-02
   1 F= -.30887508E+03 E0= -.30887508E+03  d E =-.356394E-24
  in kB       1.44150     0.92044     5.08721    -0.81317     3.62525     0.98213
  largest force 9.2 meV/Å
point 6
DAV:   5    -0.308875085174E+03   -0.10517E-06   -0.28666E-06  6048   0.119E-02
   1 F= -.30887509E+03 E0= -.30887509E+03  d E =-.189282E-23
  in kB       1.49736     0.98691     5.13469    -0.76439     3.68084     0.99896
  largest force 7.0 meV/Å
point 7
DAV:   9    -0.308871955426E+03    0.66735E-07   -0.23494E-06  5608   0.166E-02
   1 F= -.30887196E+03 E0= -.30887196E+03  d E =-.430649E-21
  in kB       3.01588     2.63457     6.71249     0.02720     4.97627     1.50556
  largest force 93.4 meV/Å
point 8
DAV:   9    -0.308875079713E+03   -0.40427E-06   -0.51909E-06  7672   0.178E-02
   1 F= -.30887508E+03 E0= -.30887508E+03  d E =-.161943E-21
  in kB       1.64647     1.17533     5.30591    -0.71771     3.78377     1.05785
  largest force 4.6 meV/Å
point 9
DAV:   5    -0.308875093444E+03   -0.75283E-06   -0.83117E-06  8232   0.240E-02
   1 F= -.30887509E+03 E0= -.30887509E+03  d E =-.302787E-21
  in kB       1.58062     1.11036     5.25580    -0.73730     3.75139     1.05409
  largest force 17.2 meV/Å
point 10
DAV:   9    -0.308872476889E+03   -0.86438E-08   -0.25476E-06  6000   0.230E-02
   1 F= -.30887248E+03 E0= -.30887248E+03  d E =-.558526E-19
  in kB       2.84001     2.75592     6.90938    -0.32950     4.89150     1.91927
  largest force 104.3 meV/Å
point 11
DAV:   9    -0.308875082084E+03   -0.78313E-06   -0.76094E-06  8840   0.228E-02
   1 F= -.30887508E+03 E0= -.30887508E+03  d E =-.173331E-20
  in kB       1.68319     1.22996     5.36566    -0.72352     3.81719     1.10129
  largest force 6.6 meV/Å
point 12
DAV:   5    -0.308875091266E+03    0.57400E-07   -0.34471E-06  6344   0.172E-02
   1 F= -.30887509E+03 E0= -.30887509E+03  d E =-.222770E-20
  in kB       1.62572     1.15830     5.29647    -0.73797     3.78216     1.08253
  largest force 9.7 meV/Å
point 13
DAV:   9    -0.308873508596E+03   -0.62961E-06   -0.75049E-06  8776   0.274E-02
   1 F= -.30887351E+03 E0= -.30887351E+03  d E =-.519542E-21
  in kB       0.71776     0.11874     4.13582    -0.98866     3.10277     0.58870
  largest force 56.4 meV/Å
point 14
DAV:   9    -0.308875085945E+03   -0.23234E-06   -0.29587E-06  6368   0.206E-02
   1 F= -.30887509E+03 E0= -.30887509E+03  d E =-.357487E-20
  in kB       1.51250     1.03703     5.15517    -0.75649     3.70271     1.02673
  largest force 3.2 meV/Å
point 15
DAV:   5    -0.308875085937E+03   -0.17790E-07   -0.35561E-07  4320   0.598E-03
   1 F= -.30887509E+03 E0= -.30887509E+03  d E =-.432333E-20
  in kB       1.50870     1.03857     5.15483    -0.75849     3.70366     1.02613
  largest force 10.0 meV/Å
```

The last point's cell, positions and forces are:

```
  volume of cell :      320.85
      direct lattice vectors                 reciprocal lattice vectors
    -0.000000000  5.420113000 -0.040650800     0.054293411  0.184580917  0.011055874
    -1.143452200 -0.048699500  6.428340100    -0.000000000  0.001166774  0.155569993
     9.209220700 -2.710056500  0.020325400     0.108586821  0.000144871  0.019316168

 POSITION                                       TOTAL-FORCE (eV/Angst)
 -----------------------------------------------------------------------------------
      0.33127     -0.03289      4.35648        -0.001095      0.001151     -0.001360
      8.05812      1.30627      6.41709         0.001494      0.000495      0.001714
      7.34272     -0.03208      3.97567         0.002369     -0.000891     -0.001279
      0.72305      2.69344      2.43235        -0.002369      0.000891      0.001279
      7.73449      2.69424      2.05153         0.001095     -0.001151      0.001360
      4.84441      1.29364      5.82939        -0.001011     -0.002205     -0.000300
      3.22136      1.36772      0.57862         0.001011      0.002205      0.000300
      5.23253      1.34751      2.51743         0.000712     -0.000215     -0.000427
      2.83324      1.31385      3.89058        -0.000712      0.000215      0.000427
      3.23963      4.04186      0.57990        -0.001954      0.000314     -0.000161
      4.82614     -1.38050      5.82811         0.001954     -0.000314      0.000161
      0.00765      1.35508     -0.00908        -0.001494     -0.000495     -0.001714
      5.24885     -1.38740      2.56017        -0.000648     -0.003034     -0.001417
      2.81691      4.04875      3.84785         0.000648      0.003034      0.001417
      7.49552     -0.01247      1.40409         0.000170      0.000622      0.000587
      6.92012      2.67002      4.51107         0.001244      0.001179     -0.000872
      0.57025      2.67383      5.00392        -0.000170     -0.000622     -0.000587
      1.14565     -0.00866      1.89695        -0.001244     -0.001179      0.000872
      3.82095     -0.03602      4.84959        -0.005429      0.005671      0.006224
      4.24482      2.69737      1.55843         0.005429     -0.005671     -0.006224
 -----------------------------------------------------------------------------------
    total drift:                                0.000000      0.000000     -0.000000
```

Strain 4 is ε₅ = 1.5%, ε₆ = 1.5%.

```
point 1
DAV:  10    -0.308863155910E+03   -0.31973E-06   -0.41913E-06  6712   0.217E-02
   1 F= -.30886316E+03 E0= -.30886316E+03  d E =-.124689E-31
  in kB      -4.85393    -7.01051    -6.22786    -9.82277    -4.78529    -7.51723
  largest force 348.3 meV/Å
point 2
DAV:   9    -0.308879437788E+03    0.52014E-06   -0.74497E-06  9014   0.208E-02
   1 F= -.30887944E+03 E0= -.30887944E+03  d E =-.154549E-13
  in kB      -2.90158    -2.52621    -3.71315    -2.41954     0.88117    -4.02780
  largest force 12.9 meV/Å
point 3
DAV:   7    -0.308879477190E+03    0.59280E-06   -0.10798E-06  5032   0.180E-02
   1 F= -.30887948E+03 E0= -.30887948E+03  d E =-.665310E-33
  in kB      -2.96280    -2.71546    -3.68568    -2.37030     0.73791    -4.01742
  largest force 4.7 meV/Å
point 4
DAV:   6    -0.308879499591E+03    0.52383E-07   -0.33903E-06  6744   0.194E-02
   1 F= -.30887950E+03 E0= -.30887950E+03  d E =-.223589E-32
  in kB      -2.88512    -2.66802    -3.62754    -2.58376     0.63545    -3.98867
  largest force 3.7 meV/Å
point 5
DAV:   8    -0.308879247069E+03    0.31543E-06   -0.31904E-06  6704   0.215E-02
   1 F= -.30887925E+03 E0= -.30887925E+03  d E =-.225039E-32
  in kB      -2.77511    -2.57133    -3.56479    -3.17604     0.42389    -3.94969
  largest force 12.2 meV/Å
point 6
DAV:   8    -0.308879493443E+03    0.34997E-06   -0.24149E-06  5808   0.182E-02
   1 F= -.30887949E+03 E0= -.30887949E+03  d E =-.622366E-32
  in kB      -2.85906    -2.62691    -3.63156    -2.69054     0.62384    -4.00017
  largest force 6.4 meV/Å
point 7
DAV:   6    -0.308879484048E+03   -0.50323E-06   -0.50666E-06  8272   0.218E-02
   1 F= -.30887948E+03 E0= -.30887948E+03  d E =-.981151E-32
  in kB      -2.86522    -2.61988    -3.63650    -2.71960     0.62953    -4.01977
  largest force 2.2 meV/Å
point 8
DAV:   6    -0.308879463621E+03   -0.40858E-07   -0.37107E-06  7552   0.232E-02
   1 F= -.30887946E+03 E0= -.30887946E+03  d E =-.167372E-31
  in kB      -2.86723    -2.62847    -3.63328    -2.65546     0.65182    -4.02530
  largest force 5.1 meV/Å
point 9
DAV:   6    -0.308879482630E+03   -0.31659E-06   -0.34059E-06  6848   0.184E-02
   1 F= -.30887948E+03 E0= -.30887948E+03  d E =-.251421E-31
  in kB      -2.87815    -2.64400    -3.62893    -2.59548     0.66023    -4.01394
  largest force 4.9 meV/Å
point 10
DAV:  10    -0.308877033834E+03   -0.14048E-06   -0.81369E-07  4968   0.133E-02
   1 F= -.30887703E+03 E0= -.30887703E+03  d E =-.918823E-30
  in kB      -2.96940    -2.92977    -3.46268    -1.58488     0.81671    -3.83275
  largest force 31.1 meV/Å
point 11
DAV:  10    -0.308879499663E+03   -0.91070E-07   -0.86161E-07  4976   0.111E-02
   1 F= -.30887950E+03 E0= -.30887950E+03  d E =-.358114E-31
  in kB      -2.83708    -2.60797    -3.57787    -2.53028     0.67014    -3.99487
  largest force 2.3 meV/Å
point 12
DAV:   5    -0.308879499632E+03    0.76288E-08   -0.28497E-07  4256   0.442E-03
   1 F= -.30887950E+03 E0= -.30887950E+03  d E =-.433995E-31
  in kB      -2.86214    -2.63657    -3.60662    -2.53420     0.67135    -3.99254
  largest force 6.4 meV/Å
```

The last point's cell, positions and forces are:

```
  volume of cell :      324.08
      direct lattice vectors                 reciprocal lattice vectors
     0.040650800  5.420113000  0.000000000     0.052843912  0.184101670  0.009164631
    -1.094752700 -0.008575900  6.484696900    -0.001155172  0.000008664  0.154014206
     9.188895300 -2.640987300  0.069069200     0.108455608 -0.000813416  0.018308503

 POSITION                                       TOTAL-FORCE (eV/Angst)
 -----------------------------------------------------------------------------------
      0.35704     -0.01141      4.38213        -0.000220     -0.000167      0.000371
      8.12029      1.41942      6.55350        -0.000580      0.000371     -0.000381
      7.37477      0.05806      4.07144        -0.000764     -0.000013      0.000650
      0.76003      2.71249      2.48232         0.000764      0.000013     -0.000650
      7.77775      2.78196      2.17164         0.000220      0.000167     -0.000371
      4.87392      1.37367      5.89207        -0.000204     -0.000901      0.000655
      3.26087      1.39688      0.66170         0.000204      0.000901     -0.000655
      5.27760      1.44178      2.61748         0.000184      0.000132     -0.000197
      2.85719      1.32877      3.93628        -0.000184     -0.000132      0.000197
      3.25445      4.05561      0.60138        -0.000369      0.000891     -0.001014
      4.88035     -1.28506      5.95238         0.000369     -0.000891      0.001014
      0.01450      1.35113      0.00027         0.000580     -0.000371      0.000381
      5.22621     -1.30533      2.55695         0.000577      0.000403      0.000609
      2.90858      4.07588      3.99682        -0.000577     -0.000403     -0.000609
      7.50628      0.07326      1.48479         0.000201      0.000420     -0.000253
      6.97628      2.77372      4.63619         0.000639      0.000270      0.000114
      0.62851      2.69729      5.06898        -0.000201     -0.000420      0.000253
      1.15851     -0.00317      1.91758        -0.000639     -0.000270     -0.000114
      3.86038      0.01890      4.93385        -0.002461      0.005744      0.001296
      4.27442      2.75165      1.61991         0.002461     -0.005744     -0.001296
 -----------------------------------------------------------------------------------
    total drift:                                0.000000      0.000000     -0.000000
```

Strain 4 reversed is ε₅ = −1.5%, ε₆ = −1.5%.

```
point 1
DAV:   9    -0.308860982820E+03    0.13169E-07   -0.28673E-06  6152   0.274E-02
   1 F= -.30886098E+03 E0= -.30886098E+03  d E =-.181561E-45
  in kB       0.76034     2.72764     1.63171    10.18329     5.46944     8.31691
  largest force 391.5 meV/Å
point 2
DAV:  10    -0.308877723374E+03    0.75545E-06   -0.21339E-06  5456   0.187E-02
   1 F= -.30887772E+03 E0= -.30887772E+03  d E =-.163426E-26
  in kB      -1.77210    -2.74950    -1.13543     2.16642    -0.73491     4.59076
  largest force 20.4 meV/Å
point 3
DAV:  10    -0.308878227826E+03    0.17056E-06   -0.11466E-06  5072   0.102E-02
   1 F= -.30887823E+03 E0= -.30887823E+03  d E =-.108046E-28
  in kB      -1.67065    -2.74498    -1.17530     2.59541    -0.82653     4.55456
  largest force 12.2 meV/Å
point 4
DAV:   7    -0.308878325740E+03    0.34747E-06   -0.25565E-06  6446   0.147E-02
   1 F= -.30887833E+03 E0= -.30887833E+03  d E =-.132967E-27
  in kB      -1.68840    -2.75901    -1.18384     2.43873    -0.78038     4.53561
  largest force 4.4 meV/Å
point 5
DAV:   8    -0.308877841624E+03    0.87651E-06   -0.16886E-06  5504   0.122E-02
   1 F= -.30887784E+03 E0= -.30887784E+03  d E =-.656660E-27
  in kB      -1.79022    -2.88699    -1.21032     2.02424    -0.91634     4.53588
  largest force 11.0 meV/Å
point 6
DAV:   7    -0.308878248784E+03    0.88123E-06   -0.30055E-06  6504   0.172E-02
   1 F= -.30887825E+03 E0= -.30887825E+03  d E =-.753842E-27
  in kB      -1.73807    -2.79534    -1.19760     2.31945    -0.82392     4.53806
  largest force 9.3 meV/Å
point 7
DAV:   6    -0.308878311751E+03    0.28884E-06   -0.38073E-06  7112   0.170E-02
   1 F= -.30887831E+03 E0= -.30887831E+03  d E =-.912382E-27
  in kB      -1.69836    -2.75570    -1.17800     2.42589    -0.78699     4.52306
  largest force 5.0 meV/Å
point 8
DAV:   5    -0.308878319595E+03   -0.14162E-06   -0.14403E-06  4502   0.109E-02
   1 F= -.30887832E+03 E0= -.30887832E+03  d E =-.115256E-26
  in kB      -1.65866    -2.71796    -1.14558     2.43622    -0.78314     4.51926
  largest force 5.4 meV/Å
point 9
DAV:   5    -0.308878305339E+03   -0.25352E-06   -0.49019E-06  7416   0.157E-02
   1 F= -.30887831E+03 E0= -.30887831E+03  d E =-.154272E-26
  in kB      -1.67901    -2.72295    -1.16615     2.46903    -0.76097     4.51129
  largest force 4.9 meV/Å
point 10
DAV:   5    -0.308878305541E+03   -0.21890E-07   -0.31399E-07  4176   0.466E-03
   1 F= -.30887831E+03 E0= -.30887831E+03  d E =-.170277E-26
  in kB      -1.67079    -2.71533    -1.15822     2.47030    -0.76260     4.51157
  largest force 5.9 meV/Å
```

The last point's cell, positions and forces are:

```
  volume of cell :      324.08
      direct lattice vectors                 reciprocal lattice vectors
    -0.040650800  5.420113000  0.000000000     0.055755126  0.184916161  0.009979123
    -1.192151700  0.008575900  6.501848700     0.001155172  0.000008664  0.154014206
     9.229546100 -2.779125700 -0.069069200     0.108742469  0.000815568  0.019937487

 POSITION                                       TOTAL-FORCE (eV/Angst)
 -----------------------------------------------------------------------------------
      0.29781      0.01227      4.39412        -0.000485     -0.004645     -0.001017
     -0.02536      4.06279      0.00036        -0.001766      0.000356      0.000847
      7.32324     -0.05774      3.94270         0.001152      0.000772     -0.001404
      0.67350      2.70730      2.49008        -0.001152     -0.000772      0.001404
      7.69893      2.63729      2.03866         0.000485      0.004645      0.001017
      4.80750      1.29448      5.87242        -0.001058      0.002452     -0.001084
      3.18924      1.35508      0.56036         0.001058     -0.002452      0.001084
      5.19578      1.30186      2.49674        -0.000113      0.000559      0.000094
      2.80096      1.34770      3.93604         0.000113     -0.000559     -0.000094
      3.19660      4.03121      0.61551        -0.000324     -0.001678      0.000390
      4.80015     -1.38165      5.81727         0.000324      0.001678     -0.000390
      8.02210     -1.41323      6.43242         0.001766     -0.000356     -0.000847
      5.24703     -1.43126      2.55141        -0.001373      0.000811     -0.001405
      2.74971      4.08082      3.88137         0.001373     -0.000811      0.001405
      7.48914     -0.07325      1.35999         0.000434     -0.003123      0.000808
      6.87298      2.64522      4.51517         0.000254     -0.001647     -0.000123
      0.50760      2.72281      5.07279        -0.000434      0.003123     -0.000808
      1.12376      0.00435      1.91761        -0.000254      0.001647      0.000123
      3.79030     -0.02010      4.86759         0.000555     -0.005546     -0.002002
      4.20644      2.66966      1.56519        -0.000555      0.005546      0.002002
 -----------------------------------------------------------------------------------
    total drift:                                0.000000     -0.000000      0.000000
```

### From the stresses to their changes

With a finite basis, VASP's normal stresses carry an offset, which its energies don't, and which falls as one over the volume. It can be read from any strain that changes the volume, provided that both its cells settled and stayed in the same state. Between the two signs, Simpson's rule gives the work per volume as (σ₊ + 4σ₀ + σ₋)·ε/3, and the excess of that over the rise in energy per volume, divided by the change in relative volume, is the offset.

| strain | work (MPa) | rise in energy (MPa) | change in relative volume | offset (GPa) |
| --- | --- | --- | --- | --- |
| 1 | 4.66 | -1.19 | 0.020 | 0.292 |
| 2 | 4.88 | -0.90 | 0.020 | 0.289 |
| 3 | 5.09 | -0.99 | 0.020 | 0.304 |

Their median, 0.292 GPa, times the unstrained volume over the cell's own, is taken off every normal stress from here on. The values span 0.016 GPa. That leaves the unstrained cell with a stress of -0.050 -0.033 -0.025 0.000 -0.023 0.000 GPa.

Strain 1. Less the offset, the relaxed stress is 0.536 0.272 0.323 0.000 0.027 0.000 GPa, and the opposite strain's -0.690 -0.369 -0.418 0.000 -0.053 0.000. Half their difference is 0.613 0.321 0.370 0.000 0.040 0.000 GPa. From the first points, with the atoms clamped, it is 1.050 0.746 0.669 0.000 0.188 0.000 GPa. The atoms relaxed away from where the strain put them. Taking half the difference between the two signs, the root mean square and the largest shift of each element are, in mÅ: F 13.2 and 18.9; Ba 9.1 and 10.3; Au 4.8 and 4.8.

Strain 2. Less the offset, the relaxed stress is 0.266 0.796 0.321 0.000 -0.022 0.000 GPa, and the opposite strain's -0.400 -0.956 -0.399 0.000 -0.019 0.000. Half their difference is 0.333 0.876 0.360 0.000 -0.001 0.000 GPa. From the first points, with the atoms clamped, it is 0.750 1.570 0.730 0.000 0.324 0.000 GPa. The atoms relaxed away from where the strain put them. Taking half the difference between the two signs, the root mean square and the largest shift of each element are, in mÅ: F 9.2 and 13.4; Ba 3.7 and 4.0; Au 2.3 and 2.3.

Strain 3. Less the offset, the relaxed stress is 0.307 0.311 0.718 0.348 0.060 -0.060 GPa, and the opposite strain's -0.446 -0.399 -0.811 -0.370 -0.103 0.076. Half their difference is 0.377 0.355 0.764 0.359 0.081 -0.068 GPa. From the first points, with the atoms clamped, it is 0.671 0.728 1.102 0.923 0.263 0.512 GPa. The atoms relaxed away from where the strain put them. Taking half the difference between the two signs, the root mean square and the largest shift of each element are, in mÅ: F 13.8 and 22.3; Ba 5.9 and 6.8; Au 4.3 and 4.3.

Strain 4. Less the offset, the relaxed stress is -0.006 -0.029 0.068 -0.067 0.399 0.253 GPa, and the opposite strain's -0.125 -0.021 -0.177 0.076 -0.451 -0.247. Half their difference is 0.060 -0.004 0.122 -0.072 0.425 0.250 GPa. From the first points, with the atoms clamped, it is 0.281 0.487 0.393 0.513 0.792 1.000 GPa. The atoms relaxed away from where the strain put them. Taking half the difference between the two signs, the root mean square and the largest shift of each element are, in mÅ: F 30.5 and 47.6; Ba 16.8 and 18.2; Au 10.3 and 10.3.

### Checks

The energies give a second estimate of each strain's stiffness, ε·Cε/|ε|², which owes nothing to the stresses. It can be much noisier, since the number of plane waves changes in steps with the cell, and so is only a check against gross errors. The sag is the work done on a cell, by the trapezoid rule, less its rise in energy, as a mean over the two signs. It is near zero if the response is linear, and large if the atoms or electrons fell into another state.

| strain | stiffness from the stresses (GPa) | from the energies (GPa) | mean sag (meV/atom) | largest shift of an atom (mÅ) | largest stress that the fit misses (GPa) |
| --- | --- | --- | --- | --- | --- |
| 1 | 61.3 | 62.2 | -0.004 | 19.9 | 0.006 |
| 2 | 87.6 | 87.1 | 0.002 | 14.3 | 0.006 |
| 3 | 40.1 | 40.3 | -0.003 | 22.9 | 0.003 |
| 4 | 22.5 | 22.9 | -0.009 | 49.9 | 0.002 |

To test the k-mesh, strain 1's relaxed cells were calculated again on a 7×6×4 mesh, without relaxing further. Less the offset, the stress came out, in GPa, as:

```
strain 1          0.5387 0.2738 0.3265 0.0000 0.0258 0.0000
strain 1 reversed -0.6934 -0.3720 -0.4194 0.0000 -0.0533 0.0000
```

Divided by the strain's smallest component, 1%, the change in half their difference moves a constant by at most 0.33 GPa.

To test the strain's size, strain 4 was repeated at half of it.

For ε₅ = 0.75%, ε₆ = 0.75%, the points were:

```
point 1
DAV:   9    -0.308882832103E+03    0.41717E-06   -0.31026E-06  6112   0.275E-02
   1 F= -.30888283E+03 E0= -.30888283E+03  d E =-.820326E-44
  in kB      -3.82500    -4.99317    -4.64032    -4.95960    -2.47498    -3.66644
  largest force 179.6 meV/Å
point 2
DAV:   9    -0.308886941140E+03   -0.10504E-06   -0.18857E-06  5488   0.134E-02
   1 F= -.30888694E+03 E0= -.30888694E+03  d E =-.174033E-20
  in kB      -2.71232    -2.58962    -3.21039    -1.26236     0.39466    -1.91933
  largest force 4.5 meV/Å
point 3
DAV:   7    -0.308886913119E+03    0.61652E-06   -0.67572E-07  4960   0.130E-02
   1 F= -.30888691E+03 E0= -.30888691E+03  d E =-.219243E-15
  in kB      -2.64290    -2.60121    -3.22698    -1.49011     0.31333    -1.94050
  largest force 7.7 meV/Å
point 4
DAV:   6    -0.308886943411E+03   -0.12917E-06   -0.60891E-06  9256   0.275E-02
   1 F= -.30888694E+03 E0= -.30888694E+03  d E =-.116324E-13
  in kB      -2.62882    -2.60878    -3.21267    -1.41809     0.31481    -1.95453
  largest force 4.2 meV/Å
point 5
DAV:   9    -0.308885394638E+03   -0.60021E-06   -0.93337E-06  9480   0.270E-02
   1 F= -.30888539E+03 E0= -.30888539E+03  d E =-.571668E-13
  in kB      -2.75699    -2.93593    -3.23859    -0.41908     0.47777    -2.09195
  largest force 31.2 meV/Å
point 6
DAV:   9    -0.308886923142E+03   -0.18167E-06   -0.62779E-06  8432   0.273E-02
   1 F= -.30888692E+03 E0= -.30888692E+03  d E =-.857461E-33
  in kB      -2.64418    -2.59055    -3.17248    -1.14526     0.39353    -1.92566
  largest force 3.8 meV/Å
point 7
DAV:   6    -0.308886948224E+03   -0.24985E-06   -0.59099E-06  8880   0.257E-02
   1 F= -.30888695E+03 E0= -.30888695E+03  d E =-.163691E-32
  in kB      -2.66602    -2.61911    -3.20597    -1.22948     0.37444    -1.93501
  largest force 3.9 meV/Å
point 8
DAV:   9    -0.308886029984E+03   -0.52625E-06   -0.98100E-06  9600   0.326E-02
   1 F= -.30888603E+03 E0= -.30888603E+03  d E =-.568834E-32
  in kB      -2.56267    -2.62698    -3.25965    -1.96177     0.17510    -2.02286
  largest force 16.9 meV/Å
point 9
DAV:   9    -0.308886935551E+03   -0.37307E-06   -0.46079E-06  6656   0.210E-02
   1 F= -.30888694E+03 E0= -.30888694E+03  d E =-.337375E-32
  in kB      -2.61843    -2.58122    -3.19280    -1.39589     0.32895    -1.93535
  largest force 4.2 meV/Å
point 10
DAV:   5    -0.308886935612E+03   -0.14465E-07   -0.14964E-07  4240   0.388E-03
   1 F= -.30888694E+03 E0= -.30888694E+03  d E =-.364570E-32
  in kB      -2.61854    -2.57985    -3.19432    -1.39235     0.33023    -1.93518
  largest force 2.9 meV/Å
```

For ε₅ = −0.75%, ε₆ = −0.75%, the points were:

```
point 1
DAV:  11    -0.308882142370E+03    0.61606E-06   -0.84227E-07  5064   0.120E-02
   1 F= -.30888214E+03 E0= -.30888214E+03  d E =-.238737E-34
  in kB      -0.90299    -0.03425    -0.60789     5.03736     2.64706     4.23305
  largest force 191.0 meV/Å
point 2
DAV:   9    -0.308886436230E+03   -0.15102E-06   -0.25904E-06  6032   0.199E-02
   1 F= -.30888644E+03 E0= -.30888644E+03  d E =-.382368E-15
  in kB      -2.02552    -2.60102    -1.95112     1.18406    -0.35230     2.39059
  largest force 7.8 meV/Å
point 3
DAV:   7    -0.308886375388E+03    0.15421E-06   -0.13667E-06  5432   0.205E-02
   1 F= -.30888638E+03 E0= -.30888638E+03  d E =-.682163E-33
  in kB      -2.04405    -2.70705    -2.00107     0.90438    -0.51930     2.28220
  largest force 6.0 meV/Å
point 4
DAV:   6    -0.308886435406E+03   -0.19131E-06   -0.41106E-06  7072   0.216E-02
   1 F= -.30888644E+03 E0= -.30888644E+03  d E =-.372943E-31
  in kB      -2.04791    -2.67749    -1.99913     1.05266    -0.46735     2.31167
  largest force 4.6 meV/Å
point 5
DAV:   6    -0.308886423055E+03    0.36523E-06   -0.37477E-06  6432   0.251E-02
   1 F= -.30888642E+03 E0= -.30888642E+03  d E =-.144810E-30
  in kB      -2.03177    -2.72754    -2.02326     1.05380    -0.52422     2.22795
  largest force 10.0 meV/Å
point 6
DAV:   6    -0.308886460839E+03   -0.53655E-06   -0.45577E-06  7200   0.246E-02
   1 F= -.30888646E+03 E0= -.30888646E+03  d E =-.699570E-30
  in kB      -2.02364    -2.66628    -1.98487     1.15816    -0.43650     2.30136
  largest force 4.3 meV/Å
point 7
DAV:   6    -0.308886460636E+03   -0.51034E-06   -0.56180E-06  9088   0.247E-02
   1 F= -.30888646E+03 E0= -.30888646E+03  d E =-.249358E-29
  in kB      -2.04095    -2.63354    -1.97367     1.23747    -0.36689     2.35248
  largest force 2.5 meV/Å
point 8
DAV:   6    -0.308886425868E+03   -0.96855E-06   -0.98223E-06 10192   0.303E-02
   1 F= -.30888643E+03 E0= -.30888643E+03  d E =-.410681E-29
  in kB      -2.06723    -2.62809    -1.97208     1.26576    -0.35105     2.37623
  largest force 3.8 meV/Å
point 9
DAV:   8    -0.308886086587E+03    0.65091E-06   -0.49445E-06  8048   0.341E-02
   1 F= -.30888609E+03 E0= -.30888609E+03  d E =-.741071E-29
  in kB      -2.10927    -2.62288    -1.95010     1.36390    -0.34053     2.41561
  largest force 25.2 meV/Å
point 10
DAV:   7    -0.308886423319E+03    0.42172E-06   -0.98080E-06  9448   0.299E-02
   1 F= -.30888642E+03 E0= -.30888642E+03  d E =-.424580E-29
  in kB      -2.09686    -2.66771    -2.00194     1.27391    -0.36951     2.36452
  largest force 8.2 meV/Å
point 11
DAV:   5    -0.308886429554E+03   -0.69396E-06   -0.97609E-06  8976   0.226E-02
   1 F= -.30888643E+03 E0= -.30888643E+03  d E =-.313968E-29
  in kB      -2.06467    -2.66121    -1.98713     1.26874    -0.40711     2.33482
  largest force 9.5 meV/Å
point 12
DAV:   5    -0.308886435763E+03   -0.22235E-06   -0.36590E-06  6680   0.150E-02
   1 F= -.30888644E+03 E0= -.30888644E+03  d E =-.363696E-29
  in kB      -2.06290    -2.64855    -1.98235     1.27480    -0.38179     2.34710
  largest force 5.8 meV/Å
point 13
DAV:   9    -0.308885378831E+03   -0.27484E-06   -0.35775E-06  6544   0.167E-02
   1 F= -.30888538E+03 E0= -.30888538E+03  d E =-.224794E-28
  in kB      -1.85587    -2.45195    -1.91092     1.26802    -0.08816     2.43988
  largest force 49.8 meV/Å
point 14
DAV:   9    -0.308886431755E+03   -0.35217E-06   -0.35927E-06  6752   0.171E-02
   1 F= -.30888643E+03 E0= -.30888643E+03  d E =-.444944E-29
  in kB      -2.01451    -2.60486    -1.95464     1.25081    -0.36448     2.34682
  largest force 6.1 meV/Å
point 15
DAV:   5    -0.308886441247E+03   -0.32392E-06   -0.49251E-06  7404   0.167E-02
   1 F= -.30888644E+03 E0= -.30888644E+03  d E =-.432519E-29
  in kB      -2.03609    -2.63124    -1.97986     1.27326    -0.36787     2.34313
  largest force 9.2 meV/Å
point 16
DAV:   7    -0.308886426725E+03   -0.21151E-07   -0.10062E-06  5232   0.171E-02
   1 F= -.30888643E+03 E0= -.30888643E+03  d E =-.476880E-29
  in kB      -2.02895    -2.63052    -1.96511     1.28995    -0.38208     2.32071
  largest force 13.7 meV/Å
point 17
DAV:   6    -0.308886450518E+03   -0.10651E-06   -0.25522E-06  6384   0.202E-02
   1 F= -.30888645E+03 E0= -.30888645E+03  d E =-.390161E-29
  in kB      -2.03491    -2.63510    -1.97603     1.28711    -0.37557     2.33052
  largest force 2.4 meV/Å
point 18
DAV:   5    -0.308886450657E+03   -0.26848E-08   -0.15023E-07  3880   0.434E-03
   1 F= -.30888645E+03 E0= -.30888645E+03  d E =-.388600E-29
  in kB      -2.03004    -2.63241    -1.97083     1.28828    -0.37330     2.33156
  largest force 2.9 meV/Å
```

Less the offset, the relaxed stress is -0.031 -0.034 0.027 -0.033 0.194 0.139 GPa, and the opposite strain's -0.089 -0.029 -0.095 0.037 -0.233 -0.129. Half their difference is 0.029 -0.003 0.061 -0.035 0.213 0.134 GPa. Doubled, that is 0.059 -0.005 0.122 -0.070 0.427 0.268 GPa, against the whole strain's 0.060 -0.004 0.122 -0.072 0.425 0.250. The difference has a part of 0.0007 GPa that is common to the three normal stresses, and at most 0.0178 GPa besides. The first is read as noise in the pressure, which any strain would have, and over a normal strain of 1% it is 0.07 GPa in a constant. The second holds noise as well as any curvature, and over the whole strain's smallest component, 1.5%, it is 1.19 GPa.

### The tensor

A least-squares fit of a tensor with the crystal's symmetry to all these stresses has 7 to spare. It leaves at most 0.63 GPa unexplained in a constant, and a standard deviation of 0.41 GPa. With the atoms relaxed it is, in GPa:

```
    61.3     32.7     37.4      0.0      4.0      0.0
    32.7     87.6     35.8      0.0     -0.2      0.0
    37.4     35.8     76.4      0.0      8.2      0.0
     0.0      0.0      0.0     24.0      0.0     -4.7
     4.0     -0.2      8.2      0.0     28.3      0.0
     0.0      0.0      0.0     -4.7      0.0     16.7
```

With the atoms clamped it is:

```
   105.0     74.8     67.0      0.0     18.7      0.0
    74.8    157.0     72.9      0.0     32.5      0.0
    67.0     72.9    110.2      0.0     26.2      0.0
     0.0      0.0      0.0     61.5      0.0     34.2
    18.7     32.5     26.2      0.0     52.8      0.0
     0.0      0.0      0.0     34.2      0.0     66.7
```

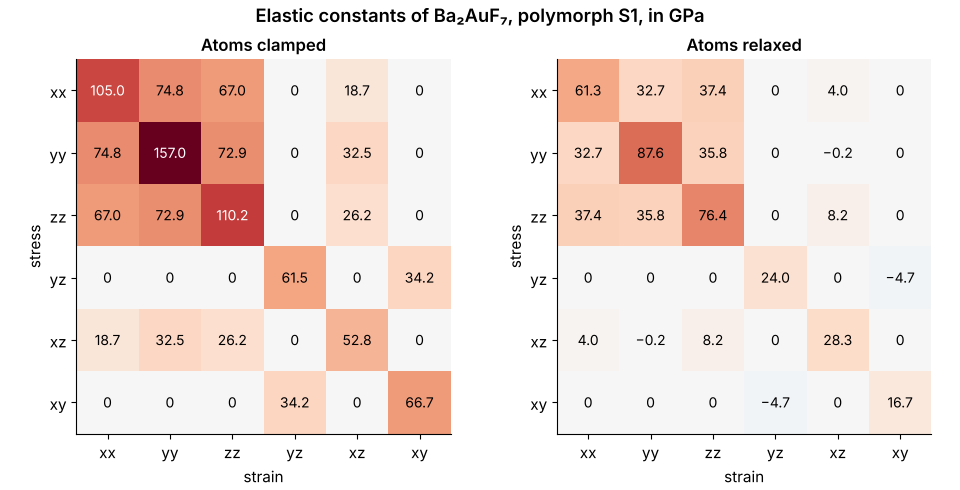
The elastic constants of polymorph S1 in GPa, with the atoms carried along by the strain (left) and after they relax (right). The atoms' own relaxation lowers the six diagonal constants by 31 to 75%.

The error bar of a constant is taken as the root of the summed squares of the fit's scatter, the change with the mesh and the change with the size of the strain, which is √(0.41² + 0.33² + 1.19²) = 1.30 GPa. A constant with an index of 1, 2 or 3 also has the noise in the pressure, which makes √(1.30² + 0.07²) = 1.30 GPa. It covers those alone, as far as the runs here test them. It leaves out the cutoff, the Fourier grids, the limit on forces, the stress left in the unstrained cell, the functional's error and the effect of temperature.

A crystal is mechanically stable if every strain costs energy, which needs all six eigenvalues to be positive in Kelvin's form, where each shear's row and column is multiplied by √2. They are 28.8, 30.3, 42.8, 52.5, 61.3 and 147.6 GPa. It is mechanically stable, since the tensor's least eigenvalue is 28.8 GPa, for a strain in the proportions ε₄ = 0.49, ε₆ = 1. This tests uniform strains only. The atoms relax within each strained cell's own size and symmetry, so an unstable vibration need not show.

### A polycrystal's moduli

The compliance is the tensor's inverse. In 1/TPa it is:

```
   25.17    -5.45    -9.67     0.00    -0.79     0.00
   -5.45    15.41    -4.79     0.00     2.27     0.00
   -9.67    -4.79    20.55     0.00    -4.59     0.00
    0.00     0.00     0.00    44.13     0.00    12.31
   -0.79     2.27    -4.59     0.00    36.73     0.00
    0.00     0.00     0.00    12.31     0.00    63.38
```

Voigt's bound gives every grain the same strain. With A = C₁₁ + C₂₂ + C₃₃ = 225.3, B = C₁₂ + C₁₃ + C₂₃ = 105.8 and D = C₄₄ + C₅₅ + C₆₆ = 69.0 GPa, the bulk modulus is (A + 2B)/9 = 48.6 GPa and the shear modulus (A − B + 3D)/15 = 21.8 GPa. Reuss's bound gives every grain the same stress. The same sums of the compliance are A′ = 61.13, B′ = -19.91 and D′ = 144.23 per TPa, so the bulk modulus is 1/(A′ + 2B′) = 46.9 GPa and the shear modulus 15/(4A′ − 4B′ + 3D′) = 19.8 GPa.

Hill's means of the two bounds are K = 47.7 GPa and G = 20.8 GPa. Young's modulus is then 9KG/(3K + G) = 54.5 GPa, and Poisson's ratio (3K − 2G)/(6K + 2G) = 0.310. The universal index of anisotropy comes from the ratios of the bounds, as 5 × 21.763/19.818 + 48.553/46.934 − 6 = 0.53, where an isotropic solid has 0.

Pugh's ratio K/G is 2.30. The larger it is, the more easily the crystal shears for its resistance to compression.

### How it depends on direction

Written with four indices, C_ijkl is the entry of Voigt's matrix, and S_ijkl is that of the compliance above, halved for each of its two pairs of indices that is a shear. Along a unit vector n, Young's modulus is 1/(S_ijkl n_i n_j n_k n_l), and the linear compressibility, by which a pressure shortens that direction, is S_ijkk n_i n_j. The shear modulus and Poisson's ratio also depend on a second direction at right angles, so the table has their ranges. The squares of the three sound speeds are the eigenvalues of C_ijkl n_j n_l over the density. The directions are those of the conventional cell.

| direction | Young's modulus (GPa) | linear compressibility (1/TPa) | shear modulus (GPa) | Poisson's ratio | sound speeds (km/s) |
| --- | --- | --- | --- | --- | --- |
| [1 0 0] | 39.7 | 10.05 | 15.8 to 27.2 | 0.22 to 0.38 | 1.64, 2.12, 3.16 |
| [0 1 0] | 64.9 | 5.17 | 14.4 to 26.2 | 0.26 to 0.41 | 1.53, 2.06, 3.76 |
| [0 0 1] | 46.8 | 6.73 | 24.7 to 26.6 | 0.24 to 0.44 | 2.02, 2.12, 3.42 |
| [1 1 0] | 39.6 | 9.67 | 16.5 to 27.4 | 0.22 to 0.40 | 1.67, 2.14, 3.17 |
| [1 0 1] | 48.3 | 8.54 | 14.5 to 22.1 | 0.22 to 0.36 | 1.53, 1.87, 3.54 |
| [1 0 −1] | 43.7 | 10.59 | 18.5 to 19.8 | 0.26 to 0.27 | 1.81, 1.86, 3.17 |
| [0 1 1] | 57.6 | 6.10 | 19.4 to 22.2 | 0.18 to 0.46 | 1.81, 1.99, 3.63 |
| [1 1 1] | 45.4 | 8.27 | 15.5 to 23.7 | 0.23 to 0.39 | 1.60, 1.95, 3.49 |
| [1 1 −1] | 44.2 | 10.24 | 18.7 to 19.9 | 0.23 to 0.32 | 1.80, 1.86, 3.22 |

Over all directions, given as Cartesian unit vectors, Young's modulus runs from 39.5 GPa along (0.93, 0.37, 0.04) to 79.5 GPa along (0.62, 0.00, 0.79), and the linear compressibility runs from 5.17 per TPa along (0.00, 1.00, 0.00) to 10.59 per TPa along (0.95, 0.00, -0.33). The shear modulus runs from 14.4 to 29.2 GPa, and Poisson's ratio from 0.11 to 0.59.

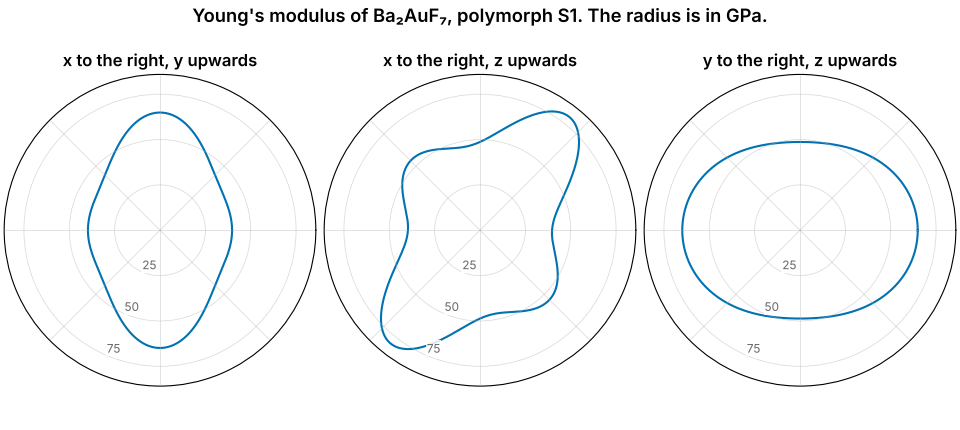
Young's modulus of polymorph S1 along each direction in the three Cartesian planes. An isotropic solid would give three equal circles. Over all directions, in these planes or not, it runs from 39.5 to 79.5 GPa.

### Sound and the Debye temperature

With the standard atomic masses, the cell's 1209.22 u in 324.11 Å³ make a density ρ of 6.195 g/cm³. In a polycrystal the longitudinal speed is √((K + 4G/3)/ρ) = 3.490 km/s and the transverse √(G/ρ) = 1.832 km/s. With these as v_l and v_t, Debye's mean speed is v = [(2/v_t³ + 1/v_l³)/3]^(−1/3) = 2.049 km/s. Averaging the single crystal's own 1/v³ over directions gives 2.032 km/s instead. With 20 atoms in the cell, Debye's wave number is k_D = (6π² N/V)^(1/3) = 1.5403 per Å, and the Debye temperature is ħ k_D v/k_B = 241 K. It governs the lattice's heat capacity at low temperatures, and ignores the optical branches.

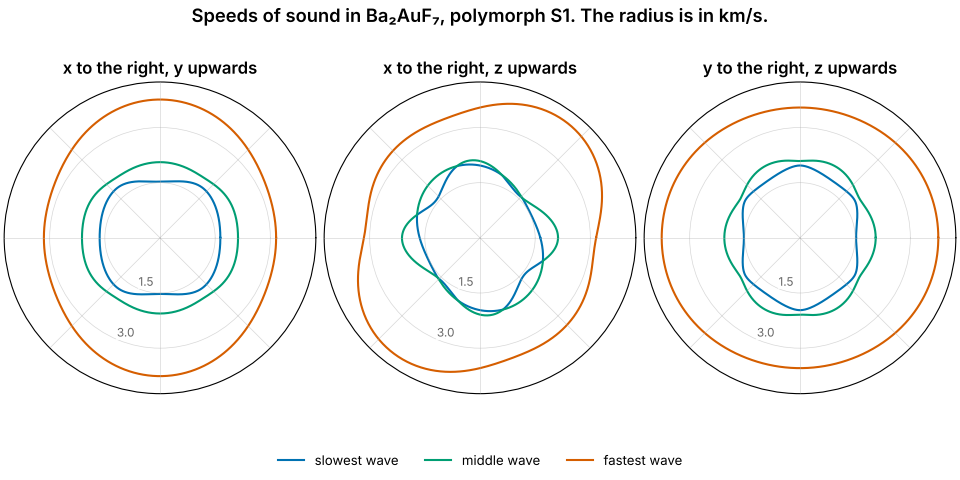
The phase speeds of the three sound waves of polymorph S1 along each direction in the three Cartesian planes. In these planes the slowest falls to 1.53 km/s, and the fastest reaches 3.92 km/s.

For error bars, the working above was repeated on 1,000 tensors. In each, every independent constant was shifted by a Gaussian draw with a standard deviation of 1.30 GPa. The noise in the pressure, 0.07 GPa, was drawn once for all the constants whose indices are both at most 3, and separately for each that has one such index. Half the range that holds the middle 68% of the results gives K = 47.7 ± 0.6 GPa, G = 20.8 ± 0.6 GPa, a Young's modulus of 54.5 ± 1.2 GPa, a Poisson's ratio of 0.310 ± 0.005, a longitudinal speed of 3.49 ± 0.02 km/s, a transverse speed of 1.83 ± 0.02 km/s and a Debye temperature of 241 ± 3 K. These leave out the uncertainty of Hill's mean itself, which the bounds put within ±0.8 GPa for K and ±1.0 GPa for G.

### Films

A film that is held to a substrate has an equal strain e in its plane and no stress on its faces. Its energy per volume is M e², where M is the plane's biaxial modulus, and its strain along the normal is proportional to e. The tensor gives these for the low-index planes:

| plane | biaxial modulus (GPa) | normal strain over e | energy at a misfit of 2% (meV/atom) |
| --- | --- | --- | --- |
| (1 0 0) | 78.0 | -1.09 | 3.2 |
| (0 1 0) | 79.5 | -0.78 | 3.2 |
| (0 0 1) | 71.8 | -0.97 | 2.9 |
| (1 1 0) | 74.2 | -0.87 | 3.0 |
| (1 0 1) | 79.8 | -0.81 | 3.2 |
| (1 0 −1) | 76.2 | -0.99 | 3.1 |
| (0 1 1) | 75.7 | -0.84 | 3.1 |
| (1 1 1) | 70.4 | -0.90 | 2.8 |
| (1 1 −1) | 84.3 | -0.76 | 3.4 |

### How far to trust it

These are the constants of a perfect crystal at 0 K without vibrations. Warming usually softens a crystal, and pores soften a polycrystal much more. No error bar here covers the functional's own error.

## Ideal strength of Ba2AuF7, polymorph S1

The ideal strength is the highest stress that a perfect crystal bears before it gives way. A real one fails at its flaws far sooner, but the ideal strength sets the limit, and shows which bonds go first and whether shear or tension is the easier way to fail.

The settings and the unstrained structure are those of the elastic constants: VASP with plane waves up to 600 eV and r²SCAN+rVV10, in a cell of 20 atoms with a 5×4×3 k-mesh. There is no spin polarisation or spin–orbit coupling. A load is applied in steps, each to the last one's relaxed cell. One strain is imposed, and the other five and the atoms relax until those stresses match the unstrained cell's, to forces under 10 meV/Å, or 20 after eight points. A relaxation starts from a guess in the open learned potential PET-OMat, where that stays near the start. That guess could break a bond too soon, so where the stress falls by over 3% straight after its highest, the step is done again without it. A load ends once its stress has fallen by about 2% from its highest, or after twelve steps, or at a step that doesn't settle. So only the first peak is found, which may be a slip or a change of structure rather than a fracture. The first pull is across the most widely spaced planes. The shear slides the most widely spaced planes along their shortest repeat, in one sense only. The cell keeps whatever symmetry the load leaves it, so a weaker way of failing that breaks that symmetry, or needs a larger cell, would be missed. The numbers of k-points and of points in the Fourier grids stay as they were, so along a stretch the k-mesh gets finer and the grids coarser.

For each point the listings have VASP's last cycle, its energy in eV and its stress, and then the largest force. The stress is in kbar, in the order xx, yy, zz, xy, yz, zx, and is positive in compression. In the tables it is multiplied by −0.1 and resolved on the load. It is the true stress, and the strain is the engineering one. Normal stresses first have the finite basis's offset taken off, which is 0.292 GPa, with tension positive, times the unstrained volume over the cell's own. The unstrained cell keeps a stress of -0.050 -0.033 -0.025 0.000 -0.023 0.000 GPa, with tension positive and in the order xx, yy, zz, yz, xz, xy. Indices are the conventional cell's, and Cartesian directions refer to the frame that has x along a and y along b. The unstrained cell's last point was:

```
DAV:   7    -0.308889330969E+03    0.67615E-07   -0.83410E-07  5208   0.113E-02 
   1 F= -.30888933E+03 E0= -.30888933E+03  d E =-.971254E-13
  in kB       -2.4204532     -2.5925505     -2.6718642     -0.0000000     -0.0000000      0.2279019
```

Gaps are followed on the k-mesh alone, whose points are in the calculated cell's reciprocal vectors, so the true one may be smaller.

The levels, in eV, are:

```
on the mesh  k = 0.0000 0.5000 0.3333  highest filled 0.8309  lowest empty 3.3275
on the mesh  k = 0.4000 0.0000 0.3333  highest filled 0.4663  lowest empty 3.0398
```

The gap is 3.0398 − 0.8309 = 2.2089 eV.

### The pull across (1 0 0)

In Cartesian axes the pull is along (0.98, 0.00, 0.17). Each step adds a strain of 3% to the last cell. Step 6, where the stress falls, started without a guess.

Step 1:

```
point 1
DAV:  11    -0.308852182358E+03    0.62456E-06   -0.75069E-07  5008   0.116E-02
   1 F= -.30885218E+03 E0= -.30885218E+03  d E =-.147932E-33
  in kB     -13.68524    -1.61112    -1.62026     0.00000     0.00000    -1.45221
  largest force 23.1 meV/Å
point 2
DAV:   9    -0.308853090599E+03    0.14215E-06   -0.30970E-06  6224   0.135E-02
   1 F= -.30885309E+03 E0= -.30885309E+03  d E =-.945701E-13
  in kB     -14.84914    -2.52071    -3.08500     0.00000     0.00000    -2.05007
  largest force 8.6 meV/Å
point 3
DAV:   7    -0.308853130820E+03    0.58767E-06   -0.15444E-06  5480   0.166E-02
   1 F= -.30885313E+03 E0= -.30885313E+03  d E =-.219136E-27
  in kB     -14.71873    -2.63969    -3.06487     0.00000     0.00000    -1.94311
  largest force 7.8 meV/Å
```

The last point's cell, positions and forces are:

```
  volume of cell :      328.09
      direct lattice vectors                 reciprocal lattice vectors
     0.000000014  5.387388017  0.000000003     0.052670283  0.185618707  0.009528044
    -1.160503054 -0.000000000  6.415170031    -0.000391039 -0.000000000  0.155809775
     9.488711171 -2.693694034  0.023814042     0.105340565 -0.000000000  0.019056088

 POSITION                                       TOTAL-FORCE (eV/Angst)
 -----------------------------------------------------------------------------------
      0.32859     -0.00000      4.34889        -0.000852      0.000000      0.000063
      0.00000      4.04014      0.00000         0.000000      0.000012      0.000000
      7.61406     -0.00000      3.97573         0.000563     -0.000000      0.000848
      0.71415      2.69369      2.46325        -0.000563      0.000000     -0.000848
      7.99962      2.69369      2.09010         0.000852     -0.000000     -0.000063
      5.01866      1.32482      5.79015        -0.000033     -0.000580      0.000806
      3.30955      1.36887      0.64884         0.000033      0.000580     -0.000806
      5.41818      1.36397      2.52227         0.002036     -0.000422      0.002008
      2.91003      1.32972      3.91671        -0.002036      0.000422     -0.002008
      3.30955      4.01851      0.64884         0.000033     -0.000580     -0.000806
      5.01866     -1.32483      5.79015        -0.000033      0.000580      0.000806
      0.00000      1.34724      0.00000        -0.000000     -0.000012     -0.000000
      5.41818     -1.36398      2.52227         0.002036      0.000422      0.002008
      2.91003      4.05766      3.91671        -0.002036     -0.000422     -0.002008
      7.74176     -0.00000      1.40627        -0.000149     -0.000000      0.001003
      7.16561      2.69369      4.53530         0.000383     -0.000000      0.001342
      0.58645      2.69369      5.03271         0.000149      0.000000     -0.001003
      1.16260     -0.00000      1.90369        -0.000383      0.000000     -0.001342
      3.95571     -0.00000      4.84433        -0.007592      0.000000      0.001948
      4.37249      2.69369      1.59465         0.007592     -0.000000     -0.001948
 -----------------------------------------------------------------------------------
    total drift:                                0.000000      0.217021     -0.000000
```

The total drift is the net force, which VASP takes off the atoms.

The levels, in eV, are:

```
on the mesh  k = 0.0000 0.5000 0.3333  highest filled 0.7424  lowest empty 3.2482
on the mesh  k = 0.4000 0.0000 0.3333  highest filled 0.3635  lowest empty 2.9587
```

The gap is 2.9587 − 0.7424 = 2.2163 eV.

Step 2:

```
point 1
DAV:   9    -0.308738158045E+03    0.56741E-06   -0.38308E-06  6368   0.256E-02
   1 F= -.30873816E+03 E0= -.30873816E+03  d E =-.184109E-27
  in kB     -25.44390    -1.81615    -1.72734     0.00000     0.00000    -3.47343
  largest force 27.0 meV/Å
point 2
DAV:   9    -0.308739430250E+03    0.43883E-06   -0.62470E-06  7384   0.174E-02
   1 F= -.30873943E+03 E0= -.30873943E+03  d E =-.372099E-11
  in kB     -27.14429    -2.50142    -3.41252     0.00000     0.00000    -4.17632
  largest force 7.2 meV/Å
point 3
DAV:   8    -0.308739572465E+03    0.30616E-06   -0.13351E-06  5328   0.124E-02
   1 F= -.30873957E+03 E0= -.30873957E+03  d E =-.124212E-95
  in kB     -26.80141    -2.57512    -3.39751     0.00000     0.00000    -4.08396
  largest force 2.8 meV/Å
```

The last point's cell, positions and forces are:

```
  volume of cell :      332.44
      direct lattice vectors                 reciprocal lattice vectors
    -0.000000000  5.356850093  0.000000000     0.051081342  0.186676868  0.009588109
    -1.190043555  0.000000000  6.340042627    -0.000504277 -0.000000000  0.157632992
     9.782435738 -2.678425046  0.031294552     0.102162684  0.000000000  0.019176219

 POSITION                                       TOTAL-FORCE (eV/Angst)
 -----------------------------------------------------------------------------------
      0.32345      0.00000      4.31290        -0.001806      0.000000     -0.000260
      0.00000      4.01617      0.00000        -0.000000      0.000443     -0.000000
      7.88181     -0.00000      3.92731         0.001605     -0.000000      0.000588
      0.71059      2.67843      2.44403        -0.001605     -0.000000     -0.000588
      8.26894      2.67843      2.05844         0.001806     -0.000000      0.000260
      5.20308      1.31621      5.68101         0.001365      0.000743      0.000606
      3.38932      1.36221      0.69033        -0.001365     -0.000743     -0.000606
      5.60321      1.35814      2.46914         0.001952     -0.000552      0.000775
      2.98918      1.32029      3.90220        -0.001952      0.000552     -0.000775
      3.38932      3.99464      0.69033        -0.001365      0.000743     -0.000606
      5.20308     -1.31621      5.68101         0.001365     -0.000743      0.000606
      0.00000      1.34068      0.00000        -0.000000     -0.000443     -0.000000
      5.60321     -1.35814      2.46914         0.001952      0.000552      0.000775
      2.98918      4.03656      3.90220        -0.001952     -0.000552     -0.000775
      7.99854      0.00000      1.37160         0.000767     -0.000000      0.002223
      7.40995      2.67843      4.47913         0.000407     -0.000000      0.001459
      0.59385      2.67843      4.99974        -0.000767     -0.000000     -0.002223
      1.18244      0.00000      1.89220        -0.000407     -0.000000     -0.001459
      4.08793      0.00000      4.78298        -0.002662     -0.000000      0.000692
      4.50446      2.67843      1.58836         0.002662     -0.000000     -0.000692
 -----------------------------------------------------------------------------------
    total drift:                                0.000000     -0.000000      0.000000
```

The levels, in eV, are:

```
on the mesh  k = 0.0000 0.5000 0.3333  highest filled 0.6474  lowest empty 3.1724
on the mesh  k = 0.4000 0.0000 0.3333  highest filled 0.2487  lowest empty 2.8819
```

The gap is 2.8819 − 0.6474 = 2.2345 eV.

Step 3:

```
point 1
DAV:   9    -0.308544475810E+03    0.62869E-06   -0.61385E-06  7088   0.280E-02
   1 F= -.30854448E+03 E0= -.30854448E+03  d E =-.217244E-14
  in kB     -35.63266    -1.45895    -1.18259    -0.00000    -0.00000    -5.15501
  largest force 35.8 meV/Å
point 2
DAV:  11    -0.308547140993E+03   -0.74495E-06   -0.17793E-06  5352   0.173E-02
   1 F= -.30854714E+03 E0= -.30854714E+03  d E =-.512345E-64
  in kB     -39.82946    -2.72706    -4.37751    -0.00000    -0.00000    -6.88667
  largest force 28.3 meV/Å
point 3
DAV:  11    -0.308548489531E+03    0.66782E-06   -0.97886E-07  5120   0.110E-02
   1 F= -.30854849E+03 E0= -.30854849E+03  d E =-.301521E-57
  in kB     -37.71672    -2.24259    -3.44078    -0.00000    -0.00000    -5.92669
  largest force 9.0 meV/Å
```

The last point's cell, positions and forces are:

```
  volume of cell :      337.35
      direct lattice vectors                 reciprocal lattice vectors
    -0.000000013  5.328185280 -0.000000003     0.049517150  0.187681161  0.009817324
    -1.243140021  0.000000000  6.270216828    -0.000083263  0.000000000  0.159467610
    10.096466413 -2.664092615  0.005271688     0.099034301  0.000000000  0.019634648

 POSITION                                       TOTAL-FORCE (eV/Angst)
 -----------------------------------------------------------------------------------
      0.30520      0.00000      4.28351        -0.003000     -0.000000     -0.000563
     -0.00000      3.99434     -0.00000         0.000000     -0.000981      0.000000
      8.15425      0.00000      3.84299        -0.001064     -0.000000      0.001700
      0.69907      2.66409      2.43250         0.001064      0.000000     -0.001700
      8.54812      2.66409      1.99197         0.003000      0.000000      0.000563
      5.39420      1.30849      5.53936         0.005630      0.004258      0.004758
      3.45913      1.35561      0.73613        -0.005630     -0.004258     -0.004758
      5.79324      1.35201      2.38082         0.005805     -0.004199      0.005413
      3.06008      1.31208      3.89467        -0.005805      0.004199     -0.005413
      3.45913      3.97258      0.73613        -0.005630      0.004258     -0.004758
      5.39420     -1.30849      5.53936         0.005630     -0.004258      0.004758
     -0.00000      1.33385     -0.00000        -0.000000      0.000981     -0.000000
      5.79324     -1.35201      2.38082         0.005805      0.004199      0.005413
      3.06008      4.01610      3.89467        -0.005805     -0.004199     -0.005413
      8.27408      0.00000      1.29931         0.001726      0.000000     -0.000267
      7.65631      2.66409      4.38888         0.003294      0.000000     -0.002711
      0.57925      2.66409      4.97618        -0.001726     -0.000000      0.000267
      1.19702      0.00000      1.88661        -0.003294     -0.000000      0.002711
      4.21902      0.00000      4.70839         0.002826      0.000000      0.002269
      4.63430      2.66409      1.56709        -0.002826     -0.000000     -0.002269
 -----------------------------------------------------------------------------------
    total drift:                                0.000000      0.000000     -0.000000
```

The levels, in eV, are:

```
on the mesh  k = 0.0000 0.5000 0.3333  highest filled 0.5393  lowest empty 3.0983
on the mesh  k = 0.4000 0.0000 0.3333  highest filled 0.1161  lowest empty 2.8061
```

The gap is 2.8061 − 0.5393 = 2.2668 eV.

Step 4:

```
point 1
DAV:  10    -0.308202402052E+03   -0.41190E-06   -0.75443E-06  7232   0.174E-02
   1 F= -.30820240E+03 E0= -.30820240E+03  d E =-.108679E-52
  in kB     -69.27383   -24.36767   -20.26151    -0.00000    -0.00000   -18.01295
  largest force 481.8 meV/Å
point 2
DAV:  11    -0.308279687086E+03   -0.70327E-06   -0.70723E-07  4960   0.106E-02
   1 F= -.30827969E+03 E0= -.30827969E+03  d E =-.245869E-16
  in kB     -48.32481    -2.56657    -3.55369    -0.00000    -0.00000    -7.97518
  largest force 73.0 meV/Å
point 3
DAV:  12    -0.308281375504E+03    0.67579E-07   -0.66757E-07  4992   0.873E-03
   1 F= -.30828138E+03 E0= -.30828138E+03  d E =-.634679E-49
  in kB     -48.62719    -2.28754    -3.84504    -0.00000    -0.00000    -7.87025
  largest force 26.5 meV/Å
point 4
DAV:   7    -0.308281644773E+03    0.83894E-06   -0.45782E-06  7330   0.254E-02
   1 F= -.30828164E+03 E0= -.30828164E+03  d E =-.506568E-41
  in kB     -48.09410    -2.47741    -3.78506    -0.00000    -0.00000    -7.67159
  largest force 9.7 meV/Å
```

The last point's cell, positions and forces are:

```
  volume of cell :      343.16
      direct lattice vectors                 reciprocal lattice vectors
    -0.000000013  5.300341830 -0.000000003     0.047965567  0.188667077  0.010313267
    -1.335405119 -0.000000000  6.210782883     0.001229316  0.000000000  0.161274618
    10.441257104 -2.650170890 -0.079588470     0.095931134  0.000000000  0.020626535

 POSITION                                       TOTAL-FORCE (eV/Angst)
 -----------------------------------------------------------------------------------
      0.26183      0.00000      4.26031         0.000663      0.000000     -0.000448
     -0.00000      3.97417     -0.00000         0.000000     -0.000083      0.000000
      8.42965      0.00000      3.70203         0.000303      0.000000     -0.001429
      0.67620      2.65017      2.42916        -0.000303     -0.000000      0.001429
      8.84402      2.65017      1.87088        -0.000663     -0.000000      0.000448
      5.59451      1.30084      5.35679        -0.003771     -0.004335     -0.004921
      3.51134      1.34933      0.77441         0.003771      0.004335      0.004921
      5.97923      1.34640      2.24485        -0.006988      0.005604     -0.003653
      3.12662      1.30377      3.88634         0.006988     -0.005604      0.003653
      3.51134      3.95102      0.77441         0.003771     -0.004335      0.004921
      5.59451     -1.30084      5.35679        -0.003771      0.004335     -0.004921
     -0.00000      1.32617     -0.00000        -0.000000      0.000083     -0.000000
      5.97923     -1.34640      2.24485        -0.006988     -0.005604     -0.003653
      3.12662      3.99657      3.88634         0.006988      0.005604      0.003653
      8.58112      0.00000      1.16850         0.002892      0.000000     -0.001603
      7.90152      2.65017      4.24061         0.001081      0.000000      0.003425
      0.52473      2.65017      4.96269        -0.002892     -0.000000      0.001603
      1.20434      0.00000      1.89058        -0.001081     -0.000000     -0.003425
      4.35229      0.00000      4.61233        -0.004861     -0.000000     -0.001797
      4.75356      2.65017      1.51886         0.004861      0.000000      0.001797
 -----------------------------------------------------------------------------------
    total drift:                               -0.000000     -0.000000      0.000000
```

The levels, in eV, are:

```
on the mesh  k = 0.0000 0.5000 0.3333  highest filled 0.4143  lowest empty 3.0023
on the mesh  k = 0.4000 0.0000 0.3333  highest filled -0.0445  lowest empty 2.7074
```

The gap is 2.7074 − 0.4143 = 2.2931 eV.

Step 5:

```
point 1
DAV:  13    -0.307852900366E+03   -0.72598E-06   -0.62296E-07  4864   0.929E-03
   1 F= -.30785290E+03 E0= -.30785290E+03  d E =-.176167E-15
  in kB     -80.44224   -24.15528   -18.59384    -0.00000     0.00000   -19.98459
  largest force 540.3 meV/Å
point 2
DAV:  12    -0.307943207036E+03    0.46805E-06   -0.68710E-07  4936   0.946E-03
   1 F= -.30794321E+03 E0= -.30794321E+03  d E =-.158725E-46
  in kB     -57.99908    -4.28528    -4.97069    -0.00000     0.00000   -10.48815
  largest force 75.3 meV/Å
point 3
DAV:  12    -0.307951461237E+03   -0.69862E-06   -0.27940E-06  5792   0.188E-02
   1 F= -.30795146E+03 E0= -.30795146E+03  d E =-.487669E-23
  in kB     -54.45512    -1.89112    -3.51333    -0.00000     0.00000    -9.01076
  largest force 37.2 meV/Å
point 4
DAV:   9    -0.307952300084E+03   -0.18903E-07   -0.72512E-07  4960   0.175E-02
   1 F= -.30795230E+03 E0= -.30795230E+03  d E =-.137759E-25
  in kB     -52.83485    -2.31343    -3.46147    -0.00000    -0.00000    -8.31276
  largest force 16.5 meV/Å
point 5
DAV:  10    -0.307951959712E+03    0.24054E-06   -0.25323E-07  4856   0.750E-03
   1 F= -.30795196E+03 E0= -.30795196E+03  d E =-.931524E-24
  in kB     -52.47874    -2.33291    -3.83008    -0.00000     0.00000    -7.81119
  largest force 5.3 meV/Å
```

The last point's cell, positions and forces are:

```
  volume of cell :      351.42
      direct lattice vectors                 reciprocal lattice vectors
     0.000000000  5.280401961 -0.000000000     0.046411965  0.189379522  0.011433133
    -1.521806504 -0.000000000  6.177661649     0.004711349 -0.000000000  0.163034141
    10.850324607 -2.640200980 -0.313551926     0.092823929 -0.000000000  0.022866267

 POSITION                                       TOTAL-FORCE (eV/Angst)
 -----------------------------------------------------------------------------------
      0.15843     -0.00000      4.25431         0.001024     -0.000000     -0.000177
      0.00000      3.96502      0.00000         0.000000      0.000340      0.000000
      8.72230      0.00000      3.41601         0.002184     -0.000000     -0.001052
      0.60622      2.64020      2.44810        -0.002184     -0.000000      0.001052
      9.17008      2.64020      1.60980        -0.001024     -0.000000      0.000177
      5.80779      1.29484      5.06240         0.003683      0.002168      0.003104
      3.52073      1.34536      0.80171        -0.003683     -0.002168     -0.003104
      6.13366      1.34426      2.02152         0.004374     -0.003009      0.000686
      3.19486      1.29594      3.84259        -0.004374      0.003009     -0.000686
      3.52073      3.93504      0.80171        -0.003683      0.002168     -0.003104
      5.80779     -1.29484      5.06240         0.003683     -0.002168      0.003104
      0.00000      1.31538      0.00000         0.000000     -0.000340      0.000000
      6.13366     -1.34426      2.02152         0.004374      0.003009      0.000686
      3.19486      3.98446      3.84259        -0.004374     -0.003009     -0.000686
      8.96605      0.00000      0.89020         0.002095     -0.000000     -0.002629
      8.13817      2.64020      3.94344        -0.002082     -0.000000      0.004189
      0.36247      2.64020      4.97391        -0.002095     -0.000000      0.002629
      1.19035     -0.00000      1.92067         0.002082     -0.000000     -0.004189
      4.49311     -0.00000      4.43931         0.001501     -0.000000      0.004524
      4.83541      2.64020      1.42480        -0.001501     -0.000000     -0.004524
 -----------------------------------------------------------------------------------
    total drift:                               -0.000000      0.000000      0.000000
```

The levels, in eV, are:

```
on the mesh  k = 0.0000 0.5000 0.0000  highest filled 0.1964  lowest empty 2.8997
on the mesh  k = 0.4000 0.0000 0.3333  highest filled -0.2702  lowest empty 2.5986
```

The gap is 2.5986 − 0.1964 = 2.4022 eV.

Step 6:

```
point 1
DAV:  13    -0.307479750672E+03    0.15077E-06   -0.49420E-07  4896   0.676E-03
   1 F= -.30747975E+03 E0= -.30747975E+03  d E =-.268828E-79
  in kB     -86.26270   -23.69473   -16.36803     0.00000     0.00000   -19.83159
  largest force 584.4 meV/Å
point 2
DAV:  14    -0.307578317289E+03   -0.24683E-06   -0.79487E-07  5024   0.108E-02
   1 F= -.30757832E+03 E0= -.30757832E+03  d E =-.223289E-35
  in kB     -58.63106    -1.65800    -4.72137     0.00000     0.00000   -10.42938
  largest force 109.5 meV/Å
point 3
DAV:  14    -0.307596446592E+03   -0.17253E-06   -0.72151E-07  4960   0.104E-02
   1 F= -.30759645E+03 E0= -.30759645E+03  d E =-.250773E-15
  in kB     -53.65961    -1.69447    -3.08920     0.00000     0.00000    -8.50033
  largest force 65.2 meV/Å
point 4
DAV:  11    -0.307604493284E+03   -0.37151E-06   -0.10253E-06  5128   0.791E-03
   1 F= -.30760449E+03 E0= -.30760449E+03  d E =-.111805E-20
  in kB     -51.40174    -2.53843    -3.37806     0.00000     0.00000    -7.75666
  largest force 32.0 meV/Å
point 5
DAV:  17    -0.307602518464E+03    0.26721E-06   -0.52232E-07  4768   0.904E-03
   1 F= -.30760252E+03 E0= -.30760252E+03  d E =-.196669E-36
  in kB     -39.44539    -1.99692    -2.47314     0.00000     0.00000    -5.08149
  largest force 96.1 meV/Å
point 6
DAV:  17    -0.307609324548E+03    0.80148E-06   -0.30479E-07  4824   0.589E-03
   1 F= -.30760932E+03 E0= -.30760932E+03  d E =-.170568E-19
  in kB     -49.53503    -2.35189    -3.56470     0.00000     0.00000    -7.18258
  largest force 19.7 meV/Å
point 7
DAV:  10    -0.307611268173E+03   -0.67388E-06   -0.10842E-06  4874   0.179E-02
   1 F= -.30761127E+03 E0= -.30761127E+03  d E =-.405926E-20
  in kB     -47.73999    -2.15820    -3.58156     0.00000     0.00000    -6.76587
  largest force 14.9 meV/Å
point 8
DAV:  11    -0.307611881813E+03   -0.87177E-07   -0.11266E-06  4960   0.212E-02
   1 F= -.30761188E+03 E0= -.30761188E+03  d E =-.181795E-21
  in kB     -45.51709    -2.34170    -3.27497     0.00000     0.00000    -6.78034
  largest force 33.4 meV/Å
point 9
DAV:  15    -0.307612287897E+03   -0.18550E-06   -0.17704E-07  4544   0.538E-03
   1 F= -.30761229E+03 E0= -.30761229E+03  d E =-.515450E-18
  in kB     -47.77200    -2.36249    -3.54804     0.00000     0.00000    -6.94297
  largest force 5.1 meV/Å
```

The last point's cell, positions and forces are:

```
  volume of cell :      362.98
      direct lattice vectors                 reciprocal lattice vectors
    -0.000000000  5.277556836 -0.000000000     0.044932598  0.189481616  0.012775677
    -1.757373940 -0.000000000  6.180758671     0.009107065  0.000000000  0.164381846
    11.305873391 -2.638778418 -0.626366760     0.089865195  0.000000000  0.025551354

 POSITION                                       TOTAL-FORCE (eV/Angst)
 -----------------------------------------------------------------------------------
      0.02492      0.00000      4.24383         0.000688      0.000000     -0.000127
      0.00000      3.98013     -0.00000        -0.000000      0.000568     -0.000000
      8.96237      0.00000      3.06921         0.003319     -0.000000      0.002365
      0.58613      2.63878      2.48518        -0.003319      0.000000     -0.002365
      9.52358      2.63878      1.31056        -0.000688     -0.000000      0.000127
      6.09229      1.29407      4.80404         0.000529     -0.000183      0.002114
      3.45621      1.34472      0.75035        -0.000529      0.000183     -0.002114
      6.12675      1.34916      1.85543         0.000423      0.000345      0.000580
      3.42175      1.28962      3.69896        -0.000423     -0.000345     -0.000580
      3.45621      3.93285      0.75035        -0.000529     -0.000183     -0.002114
      6.09229     -1.29406      4.80404         0.000529      0.000183      0.002114
      0.00000      1.29743     -0.00000         0.000000     -0.000568      0.000000
      6.12675     -1.34915      1.85543         0.000423     -0.000345      0.000580
      3.42175      3.98794      3.69896        -0.000423      0.000345     -0.000580
      9.45050      0.00000      0.56347        -0.004888      0.000000     -0.001416
      8.34415      2.63878      3.58962        -0.002554      0.000000     -0.002072
      0.09800      2.63878      4.99093         0.004888     -0.000000      0.001416
      1.20434      0.00000      1.96477         0.002554     -0.000000      0.002072
      4.74822      0.00000      4.23008        -0.002968      0.000000      0.000384
      4.80028      2.63878      1.32431         0.002968      0.000000     -0.000384
 -----------------------------------------------------------------------------------
    total drift:                                0.000001     -0.142136     -0.000000
```

The levels, in eV, are:

```
on the mesh  k = 0.0000 0.5000 0.0000  highest filled -0.1559  lowest empty 2.7699
on the mesh  k = 0.4000 0.0000 0.3333  highest filled -0.4646  lowest empty 2.4754
```

The gap is 2.4754 − (-0.1559) = 2.6313 eV.

The table follows the longest of each kind of bond that the unstrained crystal has, which are the contacts within 1.2 times an atom's nearest distance and under 1 Å longer than the sum of the covalent radii, or else under 1.1 times that sum, counting only a cation's distances to anions. Together, the steps are:

| strain (%) | stress (GPa) | energy (meV/atom) | volume (Å³/atom) | space group | gap on the mesh (eV) | longest Au–F (Å) | longest Ba–F (Å) |
| --- | --- | --- | --- | --- | --- | --- | --- |
| 0.00 | -0.057 | 0.00 | 16.206 | C2/m | 2.209 | 1.943 | 2.953 |
| 3.00 | 1.214 | 1.81 | 16.404 | C2/m | 2.216 | 1.944 | 2.979 |
| 6.09 | 2.464 | 7.49 | 16.622 | C2/m | 2.235 | 1.945 | 3.008 |
| 9.28 | 3.590 | 17.04 | 16.867 | C2/m | 2.267 | 1.945 | 3.037 |
| 12.59 | 4.662 | 30.38 | 17.158 | C2/m | 2.293 | 1.947 | 3.121 |
| 16.08 | 5.099 | 46.87 | 17.571 | C2/m | 2.402 | 1.948 | 3.333 |
| 19.81 | 4.620 | 63.85 | 18.149 | C2/m | 2.631 | 1.952 | 3.813 |

In the relaxed steps the other five stresses stay within 0.082 GPa of the unstrained cell's. The first step's rise in stress over its strain is 42.4 GPa, where the elastic tensor, calculated separately, gives 41.8 for a very small one. The work of a step is the mean of stress times volume at its two ends, times its logarithmic strain, summed over the components. Up to step 5 that comes to 45.8 meV per atom, against a rise in energy of 46.9.

The highest stress is 5.10 GPa, at step 5, so the peak lies at a strain between 12.6 and 19.8%. If the curve bends downwards, no step rises by more than the one before it, so the peak is at most 2 × 4.662 − 3.590 = 5.73 GPa. The strength is then 5.10 to 5.73 GPa. At step 6 the bond that has stretched most in proportion, which need not be the longest, is Ba–F, from 2.88 Å at rest to 3.81.

### The pull along [0 0 1]

In Cartesian axes the pull is along (-0.17, 0.00, 0.98). Each step adds a strain of 3% to the last cell. At step 6 the stress fell when the relaxation started from the guess, so that run is set aside, and from that step on the listings are of runs without one.

Step 1:

```
point 1
DAV:  11    -0.308845837910E+03    0.71128E-06   -0.85609E-07  5000   0.133E-02
   1 F= -.30884584E+03 E0= -.30884584E+03  d E =-.306694E-11
  in kB      -2.73871    -2.24532   -16.31051     0.00000    -0.00000     2.24510
  largest force 27.9 meV/Å
point 2
DAV:   9    -0.308846591055E+03    0.56221E-06   -0.82398E-07  4960   0.932E-03
   1 F= -.30884659E+03 E0= -.30884659E+03  d E =-.812806E-69
  in kB      -2.76855    -2.57685   -16.36087     0.00000    -0.00000     2.61728
  largest force 6.2 meV/Å
```

The last point's cell, positions and forces are:

```
  volume of cell :      327.15
      direct lattice vectors                 reciprocal lattice vectors
    -0.000000000  5.383906792  0.000000000     0.055030582  0.185738728  0.009700141
    -1.178859508  0.000000000  6.687874529     0.001146274 -0.000000000  0.149726388
     9.098134744 -2.691953396 -0.069653404     0.110061164 -0.000000000  0.019400282

 POSITION                                       TOTAL-FORCE (eV/Angst)
 -----------------------------------------------------------------------------------
      0.29378     -0.00000      4.48889        -0.001400     -0.000000     -0.000406
      0.00000      4.03968      0.00000         0.000000      0.000022      0.000000
      7.22890      0.00000      4.04162         0.000386      0.000000      0.000609
      0.69037      2.69195      2.57660        -0.000386     -0.000000     -0.000609
      7.62550      2.69195      2.12933         0.001400      0.000000      0.000406
      4.74570      1.33104      6.02717         0.001124     -0.000073      0.002505
      3.17357      1.36092      0.59105        -0.001124      0.000073     -0.002505
      5.14333      1.35363      2.58164        -0.002325      0.000269      0.003150
      2.77594      1.33832      4.03658         0.002325     -0.000269     -0.003150
      3.17357      4.02299      0.59105        -0.001124     -0.000073     -0.002505
      4.74570     -1.33104      6.02717         0.001124      0.000073      0.002505
      0.00000      1.34422      0.00000         0.000000     -0.000022     -0.000000
      5.14333     -1.35363      2.58164        -0.002325     -0.000269      0.003150
      2.77594      4.04558      4.03658         0.002325      0.000269     -0.003150
      7.39618      0.00000      1.41401         0.003542      0.000000      0.001093
      6.80334      2.69195      4.64448         0.002457      0.000000      0.001788
      0.52310      2.69195      5.20421        -0.003542     -0.000000     -0.001093
      1.11594      0.00000      1.97374        -0.002457     -0.000000     -0.001788
      3.75015     -0.00000      5.02189        -0.001491      0.000000      0.006042
      4.16913      2.69195      1.59633         0.001491     -0.000000     -0.006042
 -----------------------------------------------------------------------------------
    total drift:                                0.000000     -0.000000      0.000000
```

The levels, in eV, are:

```
on the mesh  k = 0.0000 0.5000 0.3333  highest filled 0.9011  lowest empty 3.2835
on the mesh  k = 0.4000 0.0000 0.3333  highest filled 0.3667  lowest empty 2.9814
```

The gap is 2.9814 − 0.9011 = 2.0803 eV.

Step 2:

```
point 1
DAV:  11    -0.308714591821E+03    0.10571E-06   -0.75009E-07  4864   0.108E-02
   1 F= -.30871459E+03 E0= -.30871459E+03  d E =-.683921E-38
  in kB      -3.34406    -2.21137   -30.80610     0.00000     0.00000     4.75856
  largest force 14.5 meV/Å
point 2
DAV:   9    -0.308715163856E+03    0.33500E-06   -0.10312E-06  4960   0.120E-02
   1 F= -.30871516E+03 E0= -.30871516E+03  d E =-.123926E-26
  in kB      -3.11889    -2.44674   -30.62150    -0.00000    -0.00000     5.12949
  largest force 5.8 meV/Å
```

The last point's cell, positions and forces are:

```
  volume of cell :      330.36
      direct lattice vectors                 reciprocal lattice vectors
     0.000000015  5.352323612  0.000000003     0.055798656  0.186834742  0.009857876
    -1.216900961  0.000000000  6.888039380     0.002317870 -0.000000000  0.145588688
     8.986064278 -2.676161831 -0.143064179     0.111597312 -0.000000000  0.019715752

 POSITION                                       TOTAL-FORCE (eV/Angst)
 -----------------------------------------------------------------------------------
      0.25898      0.00000      4.59938        -0.001001      0.000000      0.000190
      0.00000      4.01613      0.00000         0.000000      0.000010      0.000000
      7.10691      0.00000      4.08144         0.001086     -0.000000      0.000490
      0.66226      2.67617      2.66353        -0.001086      0.000000     -0.000490
      7.51018      2.67617      2.14560         0.001001     -0.000000     -0.000190
      4.64616      1.32848      6.16781         0.000155     -0.000342      0.002302
      3.12301      1.34769      0.57717        -0.000155      0.000342     -0.002302
      5.04805      1.33911      2.61148        -0.000895      0.000421      0.002193
      2.72111      1.33706      4.13350         0.000895     -0.000421     -0.002193
      3.12301      4.00464      0.57717        -0.000155     -0.000342     -0.002302
      4.64616     -1.32847      6.16781         0.000155      0.000342      0.002302
      0.00000      1.33620      0.00000        -0.000000     -0.000010     -0.000000
      5.04805     -1.33910      2.61148        -0.000895     -0.000421      0.002193
      2.72111      4.01527      4.13350         0.000895      0.000421     -0.002193
      7.29095      0.00000      1.40003         0.002083     -0.000000      0.000634
      6.67838      2.67617      4.71747         0.001686     -0.000000      0.001154
      0.47821      2.67617      5.34495        -0.002083      0.000000     -0.000634
      1.09078      0.00000      2.02750        -0.001686      0.000000     -0.001154
      3.67159      0.00000      5.14089         0.000709     -0.000000      0.005800
      4.09757      2.67617      1.60408        -0.000709      0.000000     -0.005800
 -----------------------------------------------------------------------------------
    total drift:                               -0.000008     -0.191414     -0.000018
```

The levels, in eV, are:

```
on the mesh  k = 0.0000 0.5000 0.3333  highest filled 0.9871  lowest empty 3.2413
on the mesh  k = 0.4000 0.0000 0.3333  highest filled 0.2851  lowest empty 2.9270
```

The gap is 2.9270 − 0.9871 = 1.9399 eV.

Step 3:

```
point 1
DAV:  11    -0.308491949158E+03    0.18080E-06   -0.83833E-07  4912   0.113E-02
   1 F= -.30849195E+03 E0= -.30849195E+03  d E =-.338922E-96
  in kB      -3.25553    -2.15750   -44.33866    -0.00000     0.00000     7.36205
  largest force 19.9 meV/Å
point 2
DAV:   9    -0.308492741604E+03    0.60374E-06   -0.21671E-06  5592   0.114E-02
   1 F= -.30849274E+03 E0= -.30849274E+03  d E =-.212306E-62
  in kB      -3.48418    -2.41948   -44.38402    -0.00000     0.00000     7.59138
  largest force 7.1 meV/Å
```

The last point's cell, positions and forces are:

```
  volume of cell :      333.58
      direct lattice vectors                 reciprocal lattice vectors
     0.000000000  5.326967108 -0.000000000     0.056644896  0.187724080  0.010021935
    -1.255176010 -0.000000000  7.094369798     0.003488191  0.000000000  0.141573998
     8.865567449 -2.663483554 -0.218435533     0.113289792  0.000000000  0.020043870

 POSITION                                       TOTAL-FORCE (eV/Angst)
 -----------------------------------------------------------------------------------
      0.22054     -0.00000      4.72296        -0.000924     -0.000000     -0.000098
      0.00000      3.99724     -0.00000        -0.000000     -0.000150     -0.000000
      6.97297      0.00000      4.13154         0.000093     -0.000000      0.000960
      0.63742      2.66348      2.74439        -0.000093      0.000000     -0.000960
      7.38985      2.66348      2.15297         0.000924     -0.000000      0.000098
      4.53655      1.32736      6.31757         0.002195     -0.000526      0.000295
      3.07384      1.33612      0.55836        -0.002195      0.000526     -0.000295
      4.94670      1.32684      2.63820        -0.002097      0.000212      0.001995
      2.66369      1.33664      4.23773         0.002097     -0.000212     -0.001995
      3.07384      3.99085      0.55836        -0.002195     -0.000526     -0.000295
      4.53655     -1.32736      6.31757         0.002195      0.000526      0.000295
      0.00000      1.32973     -0.00000        -0.000000      0.000150     -0.000000
      4.94670     -1.32684      2.63820        -0.002097     -0.000212      0.001995
      2.66369      3.99032      4.23773         0.002097      0.000212     -0.001995
      7.17737     -0.00000      1.38140         0.001684     -0.000000      0.002243
      6.54047      2.66348      4.79756         0.000252     -0.000000      0.000785
      0.43302      2.66348      5.49453        -0.001684      0.000000     -0.002243
      1.06992     -0.00000      2.07838        -0.000252      0.000000     -0.000785
      3.58664     -0.00000      5.26839        -0.001320     -0.000000      0.006967
      4.02375      2.66348      1.60754         0.001320      0.000000     -0.006967
 -----------------------------------------------------------------------------------
    total drift:                               -0.000000      0.000000      0.000000
```

The levels, in eV, are:

```
on the mesh  k = 0.0000 0.5000 0.3333  highest filled 1.0835  lowest empty 3.2022
on the mesh  k = 0.4000 0.0000 0.3333  highest filled 0.3471  lowest empty 2.8773
```

The gap is 2.8773 − 1.0835 = 1.7938 eV.

Step 4:

```
point 1
DAV:  11    -0.308184354537E+03    0.20821E-06   -0.80819E-07  4912   0.112E-02
   1 F= -.30818435E+03 E0= -.30818435E+03  d E =-.144528E-20
  in kB      -3.83172    -1.94345   -56.57476     0.00000     0.00000     9.65372
  largest force 23.5 meV/Å
point 2
DAV:   9    -0.308185276069E+03    0.66922E-06   -0.10262E-06  4952   0.130E-02
   1 F= -.30818528E+03 E0= -.30818528E+03  d E =-.165228E-25
  in kB      -3.80174    -2.39750   -56.31447    -0.00000    -0.00000     9.75440
  largest force 4.5 meV/Å
```

The last point's cell, positions and forces are:

```
  volume of cell :      336.66
      direct lattice vectors                 reciprocal lattice vectors
     0.000000015  5.307654673  0.000000003     0.057596041  0.188407133  0.010217998
    -1.296249570 -0.000000000  7.306601636     0.004720189 -0.000000000  0.137699931
     8.734268254 -2.653827362 -0.299400302     0.115192082 -0.000000000  0.020435997

 POSITION                                       TOTAL-FORCE (eV/Angst)
 -----------------------------------------------------------------------------------
      0.17618      0.00000      4.86915        -0.001890      0.000000      0.000090
      0.00000      3.98223      0.00000         0.000000      0.000144      0.000000
      6.82392      0.00000      4.19828         0.000704     -0.000000      0.001158
      0.61410      2.65383      2.80893        -0.000704      0.000000     -0.001158
      7.26184      2.65383      2.13805         0.001890     -0.000000     -0.000090
      4.40961      1.32740      6.46677         0.001803      0.000297      0.004172
      3.02841      1.32644      0.54044        -0.001803     -0.000297     -0.004172
      4.84000      1.31646      2.66857        -0.000546     -0.000254      0.004284
      2.59802      1.33738      4.33863         0.000546      0.000254     -0.004284
      3.02841      3.98122      0.54044        -0.001803      0.000297     -0.004172
      4.40961     -1.32739      6.46677         0.001803     -0.000297      0.004172
      0.00000      1.32543      0.00000        -0.000000     -0.000144     -0.000000
      4.84000     -1.31645      2.66857        -0.000546      0.000254      0.004284
      2.59802      3.97028      4.33863         0.000546     -0.000254     -0.004284
      7.05176      0.00000      1.35147        -0.001613      0.000000      0.001975
      6.38506      2.65383      4.88748         0.000008      0.000000     -0.002570
      0.38626      2.65383      5.65573         0.001613     -0.000000     -0.001975
      1.05296      0.00000      2.11972        -0.000008     -0.000000      0.002570
      3.48821      0.00000      5.39452         0.001814     -0.000000      0.003805
      3.94981      2.65383      1.61268        -0.001814      0.000000     -0.003805
 -----------------------------------------------------------------------------------
    total drift:                                0.000000     -0.165872      0.000000
```

The levels, in eV, are:

```
on the mesh  k = 0.0000 0.5000 0.3333  highest filled 1.1712  lowest empty 3.1669
on the mesh  k = 0.4000 0.0000 0.3333  highest filled 0.4081  lowest empty 2.8334
```

The gap is 2.8334 − 1.1712 = 1.6622 eV.

Step 5:

```
point 1
DAV:   9    -0.307808823555E+03    0.62968E-06   -0.55457E-06  7016   0.195E-02
   1 F= -.30780882E+03 E0= -.30780882E+03  d E =-.624137E-13
  in kB      -2.98546    -3.27470   -62.04771    -0.00000    -0.00000    10.92245
  largest force 26.6 meV/Å
point 2
DAV:   9    -0.307812246674E+03    0.96592E-06   -0.39787E-06  6672   0.195E-02
   1 F= -.30781225E+03 E0= -.30781225E+03  d E =-.726084E-68
  in kB      -3.98408    -2.20356   -62.95561    -0.00000     0.00000    10.61330
  largest force 10.5 meV/Å
point 3
DAV:   8    -0.307812278424E+03    0.54056E-06   -0.10600E-06  4960   0.125E-02
   1 F= -.30781228E+03 E0= -.30781228E+03  d E =-.565399E-57
  in kB      -4.12156    -2.45142   -62.61962    -0.00000    -0.00000    10.76681
  largest force 11.1 meV/Å
point 4
DAV:   7    -0.307812314811E+03    0.14556E-07   -0.16827E-06  5672   0.180E-02
   1 F= -.30781231E+03 E0= -.30781231E+03  d E =-.301536E-53
  in kB      -4.26134    -2.58532   -62.60112    -0.00000    -0.00000    10.92611
  largest force 4.9 meV/Å
```

The last point's cell, positions and forces are:

```
  volume of cell :      339.45
      direct lattice vectors                 reciprocal lattice vectors
     0.000000016  5.295652849  0.000000003     0.058686780  0.188834130  0.010512310
    -1.347672304  0.000000000  7.523612750     0.006156885 -0.000000000  0.134017725
     8.590499138 -2.647826449 -0.394654599     0.117373560 -0.000000000  0.021024619

 POSITION                                       TOTAL-FORCE (eV/Angst)
 -----------------------------------------------------------------------------------
      0.11928      0.00000      5.06395         0.000404     -0.000000      0.000401
      0.00000      3.97158      0.00000         0.000000      0.000435      0.000000
      6.65270      0.00000      4.29642        -0.000295      0.000000      0.000263
      0.59012      2.64783      2.83254         0.000295     -0.000000     -0.000263
      7.12355      2.64783      2.06501        -0.000404      0.000000     -0.000401
      4.24924      1.32875      6.60429         0.002162      0.001000      0.002660
      2.99359      1.31908      0.52467        -0.002162     -0.001000     -0.002660
      4.73176      1.30910      2.70671         0.001346     -0.000971     -0.000252
      2.51106      1.33874      4.42225        -0.001346      0.000971      0.000252
      2.99359      3.97658      0.52467        -0.002162      0.001000     -0.002660
      4.24924     -1.32874      6.60429         0.002162     -0.001000      0.002660
      0.00000      1.32408      0.00000        -0.000000     -0.000435     -0.000000
      4.73176     -1.30909      2.70671         0.001346      0.000971     -0.000252
      2.51106      3.95692      4.42225        -0.001346     -0.000971      0.000252
      6.90773      0.00000      1.29029        -0.002320      0.000000      0.001915
      6.20273      2.64783      4.99434        -0.001042      0.000000     -0.002046
      0.33509      2.64783      5.83866         0.002320     -0.000000     -0.001915
      1.04010      0.00000      2.13462         0.001042     -0.000000      0.002046
      3.36285      0.00000      5.50558        -0.000693      0.000000     -0.004840
      3.87997      2.64783      1.62338         0.000693     -0.000000      0.004840
 -----------------------------------------------------------------------------------
    total drift:                                0.000103     -0.165224      0.000173
```

The levels, in eV, are:

```
on the mesh  k = 0.0000 0.5000 0.3333  highest filled 1.2022  lowest empty 3.1271
on the mesh  k = 0.4000 0.0000 0.3333  highest filled 0.4247  lowest empty 2.7884
```

The gap is 2.7884 − 1.2022 = 1.5862 eV.

Step 6:

```
point 1
DAV:   9    -0.307357828958E+03    0.44266E-06   -0.24650E-06  5344   0.191E-02
   1 F= -.30735783E+03 E0= -.30735783E+03  d E =-.272868E-15
  in kB     -17.44735   -17.46149   -83.55889     0.00000    -0.00000     5.26772
  largest force 289.7 meV/Å
point 2
DAV:  10    -0.307425767110E+03    0.70261E-06   -0.48165E-06  7168   0.263E-02
   1 F= -.30742577E+03 E0= -.30742577E+03  d E =-.609965E-57
  in kB      -5.32826    -3.36427   -62.89073     0.00000    -0.00000    11.19077
  largest force 69.0 meV/Å
point 3
DAV:  12    -0.307438510921E+03    0.11531E-06   -0.12510E-06  5128   0.149E-02
   1 F= -.30743851E+03 E0= -.30743851E+03  d E =-.162551E-82
  in kB      -2.80473    -1.01770   -54.09239     0.00000    -0.00000    10.63897
  largest force 39.1 meV/Å
point 4
DAV:  10    -0.307440582880E+03   -0.59425E-06   -0.14035E-06  5192   0.154E-02
   1 F= -.30744058E+03 E0= -.30744058E+03  d E =-.789858E-12
  in kB      -3.22186    -2.02390   -52.56124     0.00000    -0.00000     9.09033
  largest force 12.5 meV/Å
point 5
DAV:   8    -0.307440825311E+03    0.98291E-06   -0.29129E-06  6128   0.210E-02
   1 F= -.30744083E+03 E0= -.30744083E+03  d E =-.344499E-11
  in kB      -3.98246    -2.65264   -52.56229     0.00000    -0.00000     9.10882
  largest force 6.3 meV/Å
```

The last point's cell, positions and forces are:

```
  volume of cell :      340.52
      direct lattice vectors                 reciprocal lattice vectors
    -0.000000000  5.303259240  0.000000000     0.060327591  0.188563288  0.010899236
    -1.399688794  0.000000000  7.747318593     0.007837406 -0.000000000  0.130492882
     8.379001269 -2.651629620 -0.503243053     0.120655183 -0.000000000  0.021798472

 POSITION                                       TOTAL-FORCE (eV/Angst)
 -----------------------------------------------------------------------------------
      0.07634     -0.00000      5.36948         0.001082      0.000000      0.001991
      0.00000      3.97617      0.00000         0.000000     -0.001671     -0.000000
      6.40979     -0.00000      4.49730         0.003775     -0.000000      0.000956
      0.56953      2.65163      2.74678        -0.003775     -0.000000     -0.000956
      6.90297      2.65163      1.87460        -0.001082     -0.000000     -0.001991
      4.00048      1.33440      6.69123         0.001861     -0.001232     -0.001220
      2.97884      1.31723      0.55285        -0.001861      0.001232      0.001220
      4.62067      1.30719      2.79614         0.002057      0.000624      0.002017
      2.35864      1.34443      4.44794        -0.002057     -0.000624     -0.002017
      2.97884      3.98603      0.55285        -0.001861     -0.001232      0.001220
      4.00048     -1.33440      6.69123         0.001861      0.001232     -0.001220
      0.00000      1.32708      0.00000         0.000000      0.001671      0.000000
      4.62067     -1.30720      2.79614         0.002057     -0.000624      0.002017
      2.35864      3.95882      4.44794        -0.002057      0.000624     -0.002017
      6.68902     -0.00000      1.14179         0.004853     -0.000000     -0.000629
      5.95321      2.65163      5.13253        -0.003190     -0.000000     -0.002082
      0.29029      2.65163      6.10229        -0.004853      0.000000      0.000629
      1.02611     -0.00000      2.11155         0.003190      0.000000      0.002082
      3.16375     -0.00000      5.55853         0.001719      0.000000      0.006066
      3.81556      2.65163      1.68554        -0.001719     -0.000000     -0.006066
 -----------------------------------------------------------------------------------
    total drift:                                0.000016      0.165238      0.000036
```

The levels, in eV, are:

```
on the mesh  k = 0.0000 0.5000 0.0000  highest filled 1.0777  lowest empty 3.1108
on the mesh  k = 0.4000 0.0000 0.3333  highest filled 0.3223  lowest empty 2.7669
```

The gap is 2.7669 − 1.0777 = 1.6892 eV.

The table follows the longest of each kind of bond that the unstrained crystal has, which are the contacts within 1.2 times an atom's nearest distance and under 1 Å longer than the sum of the covalent radii, or else under 1.1 times that sum, counting only a cation's distances to anions. Together, the steps are:

| strain (%) | stress (GPa) | energy (meV/atom) | volume (Å³/atom) | space group | gap on the mesh (eV) | longest Au–F (Å) | longest Ba–F (Å) |
| --- | --- | --- | --- | --- | --- | --- | --- |
| 0.00 | -0.018 | 0.00 | 16.206 | C2/m | 2.209 | 1.943 | 2.953 |
| 3.00 | 1.395 | 2.14 | 16.358 | C2/m | 2.080 | 1.943 | 2.967 |
| 6.09 | 2.868 | 8.71 | 16.518 | C2/m | 1.940 | 1.941 | 2.980 |
| 9.27 | 4.291 | 19.83 | 16.679 | C2/m | 1.794 | 1.940 | 2.998 |
| 12.55 | 5.525 | 35.20 | 16.833 | C2/m | 1.662 | 1.939 | 3.017 |
| 15.93 | 6.179 | 53.85 | 16.972 | C2/m | 1.586 | 1.939 | 3.071 |
| 19.41 | 5.143 | 72.43 | 17.026 | C2/m | 1.689 | 1.940 | 3.394 |

In the relaxed steps the other five stresses stay within 0.020 GPa of the unstrained cell's. The first step's rise in stress over its strain is 47.1 GPa, where the elastic tensor, calculated separately, gives 46.8 for a very small one. The work of a step is the mean of stress times volume at its two ends, times its logarithmic strain, summed over the components. Up to step 5 that comes to 53.6 meV per atom, against a rise in energy of 53.9.

The highest stress is 6.18 GPa, at step 5, so the peak lies at a strain between 12.6 and 19.4%. If the curve bends downwards, no step rises by more than the one before it, so the peak is at most 2 × 6.179 − 5.525 = 6.83 GPa. The strength is then 6.18 to 6.83 GPa. At step 6 the bond that has stretched most in proportion, which need not be the longest, is Ba–F, from 2.60 Å at rest to 3.39.

### The pull along [0 1 0]

In Cartesian axes the pull is along (0.00, 1.00, 0.00). Each step adds a strain of 3% to the last cell. At step 7 the stress fell when the relaxation started from the guess, so that run is set aside, and from that step on the listings are of runs without one.

Step 1:

```
point 1
DAV:   9    -0.308837593210E+03    0.67853E-06   -0.32736E-06  6216   0.265E-02
   1 F= -.30883759E+03 E0= -.30883759E+03  d E =-.279470E-75
  in kB      -2.07027   -18.60949    -2.02854     0.00000    -0.00000     0.44127
  largest force 13.2 meV/Å
point 2
DAV:   8    -0.308837859201E+03    0.71322E-06   -0.14277E-06  5120   0.127E-02
   1 F= -.30883786E+03 E0= -.30883786E+03  d E =-.174658E-51
  in kB      -2.29833   -18.83886    -2.53636     0.00000    -0.00000     0.19345
  largest force 5.1 meV/Å
```

The last point's cell, positions and forces are:

```
  volume of cell :      327.34
      direct lattice vectors                 reciprocal lattice vectors
    -0.000000000  5.582716400  0.000000000     0.054825894  0.179124270  0.009511445
    -1.115393131  0.000000000  6.429351994    -0.000398294 -0.000000000  0.155467572
     9.115726889 -2.791358200  0.023353655     0.109651787 -0.000000000  0.019022889

 POSITION                                       TOTAL-FORCE (eV/Angst)
 -----------------------------------------------------------------------------------
      0.33935      0.00000      4.35483        -0.002733     -0.000000     -0.000243
      0.00000      4.18787      0.00000         0.000000     -0.000132      0.000000
      7.26581      0.00000      4.00070         0.001022      0.000000      0.002002
      0.73453      2.79136      2.45201        -0.001022     -0.000000     -0.002002
      7.66099      2.79136      2.09787         0.002733     -0.000000      0.000243
      4.80392      1.34838      5.83752         0.001819      0.000867     -0.000699
      3.19642      1.44298      0.61518        -0.001819     -0.000867      0.000699
      5.19439      1.43603      2.54260         0.002580     -0.000503     -0.001312
      2.80595      1.35533      3.91011        -0.002580      0.000503      0.001312
      3.19642      4.13973      0.61518        -0.001819      0.000867      0.000699
      4.80392     -1.34838      5.83752         0.001819     -0.000867     -0.000699
      0.00000      1.39485      0.00000         0.000000      0.000132      0.000000
      5.19439     -1.43603      2.54260         0.002580      0.000503     -0.001312
      2.80595      4.22739      3.91011        -0.002580     -0.000503      0.001312
      7.42683      0.00000      1.43253         0.003510      0.000000      0.002879
      6.86137      2.79136      4.56054         0.001412      0.000000     -0.000222
      0.57350      2.79136      5.02018        -0.003510     -0.000000     -0.002879
      1.13897      0.00000      1.89216        -0.001412      0.000000      0.000222
      3.79548      0.00000      4.86357        -0.002819      0.000000      0.004223
      4.20485      2.79136      1.58913         0.002819     -0.000000     -0.004223
 -----------------------------------------------------------------------------------
    total drift:                               -0.000016     -0.000040      0.000041
```

The levels, in eV, are:

```
on the mesh  k = 0.0000 0.5000 0.0000  highest filled 0.5540  lowest empty 3.1973
on the mesh  k = 0.4000 0.0000 0.3333  highest filled 0.4163  lowest empty 2.9521
```

The gap is 2.9521 − 0.5540 = 2.3981 eV.

Step 2:

```
point 1
DAV:   9    -0.308702014334E+03   -0.12531E-06   -0.24206E-06  5758   0.248E-02
   1 F= -.30870201E+03 E0= -.30870201E+03  d E =-.183558E-42
  in kB      -1.94722   -30.23158    -2.35235     0.00000     0.00000     0.21573
  largest force 19.3 meV/Å
point 2
DAV:   8    -0.308702298732E+03    0.75899E-06   -0.90658E-07  4992   0.110E-02
   1 F= -.30870230E+03 E0= -.30870230E+03  d E =-.647457E-32
  in kB      -2.16171   -30.25151    -2.47094     0.00000     0.00000     0.16610
  largest force 5.2 meV/Å
```

The last point's cell, positions and forces are:

```
  volume of cell :      330.78
      direct lattice vectors                 reciprocal lattice vectors
    -0.000000016  5.750197900 -0.000000003     0.055320493  0.173907058  0.009439031
    -1.085945337 -0.000000000  6.364533523    -0.000867824  0.000000000  0.156972634
     9.029724096 -2.875098925  0.049920902     0.110640988  0.000000000  0.018878063

 POSITION                                       TOTAL-FORCE (eV/Angst)
 -----------------------------------------------------------------------------------
      0.34986      0.00000      4.31819        -0.002487     -0.000000     -0.000475
     -0.00000      4.31285     -0.00000        -0.000000      0.000388     -0.000000
      7.19370      0.00000      3.99541         0.002559      0.000000      0.000214
      0.75008      2.87510      2.41904        -0.002559     -0.000000     -0.000214
      7.59392      2.87510      2.09626         0.002487      0.000000      0.000475
      4.77599      1.35893      5.79085         0.002187      0.000290      0.000531
      3.16779      1.51617      0.62361        -0.002187     -0.000290     -0.000531
      5.15917      1.50834      2.53267         0.001149      0.000785      0.000478
      2.78461      1.36676      3.88179        -0.001149     -0.000785     -0.000478
      3.16779      4.23403      0.62361        -0.002187      0.000290     -0.000531
      4.77599     -1.35893      5.79085         0.002187     -0.000290      0.000531
     -0.00000      1.43735     -0.00000         0.000000     -0.000388      0.000000
      5.15917     -1.50834      2.53267         0.001149     -0.000785      0.000478
      2.78461      4.38344      3.88179        -0.001149      0.000785     -0.000478
      7.36248      0.00000      1.44387         0.002522      0.000000      0.001715
      6.80531      2.87510      4.55057         0.001638      0.000000      0.001153
      0.58129      2.87510      4.97058        -0.002522     -0.000000     -0.001715
      1.13847      0.00000      1.86388        -0.001638     -0.000000     -0.001153
      3.77121      0.00000      4.82533        -0.000586      0.000000      0.005139
      4.17257      2.87510      1.58913         0.000586     -0.000000     -0.005139
 -----------------------------------------------------------------------------------
    total drift:                                0.000000     -0.000000     -0.000000
```

The levels, in eV, are:

```
on the mesh  k = 0.0000 0.0000 0.3333  highest filled 0.4558  lowest empty 3.0617
on the mesh  k = 0.4000 0.0000 0.3333  highest filled 0.3696  lowest empty 2.8671
```

The gap is 2.8671 − 0.4558 = 2.4113 eV.

Step 3:

```
point 1
DAV:   9    -0.308506818971E+03   -0.44668E-06   -0.20485E-06  5544   0.225E-02
   1 F= -.30850682E+03 E0= -.30850682E+03  d E =-.914118E-30
  in kB      -2.21913   -37.52642    -1.89745     0.00000    -0.00000     0.04976
  largest force 26.6 meV/Å
point 2
DAV:   8    -0.308507262164E+03    0.80011E-06   -0.14489E-06  5048   0.130E-02
   1 F= -.30850726E+03 E0= -.30850726E+03  d E =-.100945E-16
  in kB      -2.17559   -37.63010    -2.36960     0.00000    -0.00000     0.16290
  largest force 6.0 meV/Å
```

The last point's cell, positions and forces are:

```
  volume of cell :      334.23
      direct lattice vectors                 reciprocal lattice vectors
    -0.000000000  5.922703800  0.000000000     0.055754851  0.168841805  0.009349067
    -1.055161308  0.000000000  6.292645547    -0.001421440 -0.000000000  0.158677323
     8.954379110 -2.961351900  0.080213828     0.111509703 -0.000000000  0.018698133

 POSITION                                       TOTAL-FORCE (eV/Angst)
 -----------------------------------------------------------------------------------
      0.36041      0.00000      4.27725        -0.003029     -0.000000     -0.000166
      0.00000      4.44114      0.00000         0.000000     -0.000348     -0.000000
      7.13407      0.00000      3.98911         0.002540      0.000000      0.001038
      0.76515      2.96135      2.38375        -0.002540     -0.000000     -0.001038
      7.53880      2.96135      2.09561         0.003029     -0.000000      0.000166
      4.75607      1.36627      5.73872         0.002807     -0.001476     -0.001923
      3.14315      1.59508      0.63414        -0.002807      0.001476      0.001923
      5.13381      1.58668      2.52628         0.001843      0.001012      0.000101
      2.76540      1.37468      3.84658        -0.001843     -0.001012     -0.000101
      3.14315      4.32763      0.63414        -0.002807     -0.001476      0.001923
      4.75607     -1.36627      5.73872         0.002807      0.001476     -0.001923
      0.00000      1.48156      0.00000         0.000000      0.000348      0.000000
      5.13381     -1.58668      2.52628         0.001843     -0.001012      0.000101
      2.76540      4.54803      3.84658        -0.001843      0.001012     -0.000101
      7.30716     -0.00000      1.45389        -0.000512      0.000000      0.000331
      6.75829      2.96135      4.54203        -0.000448      0.000000      0.002281
      0.59206      2.96135      4.91897         0.000512     -0.000000     -0.000331
      1.14093      0.00000      1.83083         0.000448     -0.000000     -0.002281
      3.75226     -0.00000      4.78092        -0.005200      0.000000      0.002930
      4.14696      2.96135      1.59194         0.005200     -0.000000     -0.002930
 -----------------------------------------------------------------------------------
    total drift:                               -0.000000      0.000000      0.000000
```

The levels, in eV, are:

```
on the mesh  k = 0.0000 0.0000 0.3333  highest filled 0.4007  lowest empty 2.9447
on the mesh  k = 0.4000 0.0000 0.3333  highest filled 0.3290  lowest empty 2.7904
```

The gap is 2.7904 − 0.4007 = 2.3897 eV.

Step 4:

```
point 1
DAV:   9    -0.308273006158E+03   -0.20078E-06   -0.22239E-06  5528   0.223E-02
   1 F= -.30827301E+03 E0= -.30827301E+03  d E =-.991791E-21
  in kB      -1.99560   -41.94991    -1.61792    -0.00000    -0.00000     0.27067
  largest force 16.0 meV/Å
point 2
DAV:   9    -0.308273624409E+03   -0.14776E-06   -0.40785E-07  4960   0.104E-02
   1 F= -.30827362E+03 E0= -.30827362E+03  d E =-.665412E-28
  in kB      -2.11663   -42.09441    -2.41075    -0.00000    -0.00000     0.19738
  largest force 3.9 meV/Å
```

The last point's cell, positions and forces are:

```
  volume of cell :      337.66
      direct lattice vectors                 reciprocal lattice vectors
     0.000000017  6.100384900  0.000000003     0.056161710  0.163924083  0.009251716
    -1.024170590 -0.000000000  6.217135412    -0.002018388 -0.000000000  0.160513285
     8.884459114 -3.050192475  0.111718386     0.112323419 -0.000000000  0.018503432

 POSITION                                       TOTAL-FORCE (eV/Angst)
 -----------------------------------------------------------------------------------
      0.37050      0.00001      4.23443        -0.002782      0.000000      0.002674
      0.00000      4.57271      0.00000        -0.000000     -0.001143     -0.000000
      7.08103      0.00001      3.98123         0.001478     -0.000000      0.002386
      0.77926      3.05020      2.34762        -0.001478      0.000000     -0.002386
      7.48979      3.05020      2.09443         0.002782     -0.000000     -0.002674
      4.74077      1.37295      5.68249         0.002220     -0.000904     -0.001708
      3.11952      1.67725      0.64637        -0.002220      0.000904      0.001708
      5.11227      1.66924      2.52083         0.002619     -0.001022     -0.000670
      2.74802      1.38097      3.80802        -0.002619      0.001022      0.000670
      3.11952      4.42314      0.64637        -0.002220     -0.000904      0.001708
      4.74077     -1.37294      5.68249         0.002220      0.000904     -0.001708
      0.00000      1.52769      0.00000         0.000000      0.001143      0.000000
      5.11227     -1.66922      2.52083         0.002619      0.001022     -0.000670
      2.74802      4.71943      3.80802        -0.002619     -0.001022      0.000670
      7.25583      0.00001      1.46130        -0.000436      0.000000      0.000472
      6.71511      3.05020      4.53467         0.000834     -0.000000     -0.000675
      0.60446      3.05020      4.86755         0.000436     -0.000000     -0.000472
      1.14518      0.00001      1.79419        -0.000834      0.000000      0.000675
      3.73697      0.00001      4.73288        -0.000605      0.000000     -0.001887
      4.12332      3.05020      1.59597         0.000605     -0.000000      0.001887
 -----------------------------------------------------------------------------------
    total drift:                                0.000000     -0.275823      0.000000
```

The levels, in eV, are:

```
on the mesh  k = 0.0000 0.0000 0.3333  highest filled 0.3480  lowest empty 2.8401
on the mesh  k = 0.4000 0.0000 0.3333  highest filled 0.2924  lowest empty 2.7200
```

The gap is 2.7200 − 0.3480 = 2.3720 eV.

Step 5:

```
point 1
DAV:  10    -0.308013859105E+03    0.93332E-07   -0.39389E-06  6592   0.137E-02
   1 F= -.30801386E+03 E0= -.30801386E+03  d E =-.279511E-32
  in kB      -1.35369   -44.20692    -1.73635    -0.00000    -0.00000    -0.21139
  largest force 24.1 meV/Å
point 2
DAV:   8    -0.308014550960E+03    0.70072E-06   -0.72148E-07  4960   0.130E-02
   1 F= -.30801455E+03 E0= -.30801455E+03  d E =-.788805E-22
  in kB      -2.13423   -45.43743    -2.36741     0.00000    -0.00000     0.19204
  largest force 4.5 meV/Å
```

The last point's cell, positions and forces are:

```
  volume of cell :      340.65
      direct lattice vectors                 reciprocal lattice vectors
    -0.000000000  6.283396400  0.000000000     0.056505011  0.159149596  0.009148637
    -0.991972712  0.000000000  6.126752056    -0.002697916 -0.000000000  0.162781802
     8.825091040 -3.141698200  0.146265476     0.113010023 -0.000000000  0.018297274

 POSITION                                       TOTAL-FORCE (eV/Angst)
 -----------------------------------------------------------------------------------
      0.38137      0.00000      4.18722        -0.000489     -0.000000     -0.001735
      0.00000      4.70765      0.00000         0.000000      0.000541      0.000000
      7.03840      0.00000      3.97021         0.000804      0.000000      0.000695
      0.79472      3.14170      2.30281        -0.000804     -0.000000     -0.000695
      7.45175      3.14170      2.08580         0.000489      0.000000      0.001735
      4.73023      1.38168      5.61255         0.002830     -0.001716      0.000049
      3.10289      1.76002      0.66047        -0.002830      0.001716     -0.000049
      5.09901      1.75180      2.50980         0.003446      0.002921      0.000195
      2.73411      1.38990      3.76321        -0.003446     -0.002921     -0.000195
      3.10289      4.52338      0.66047        -0.002830     -0.001716     -0.000049
      4.73023     -1.38168      5.61255         0.002830      0.001716      0.000049
      0.00000      1.57575      0.00000        -0.000000     -0.000541     -0.000000
      5.09901     -1.75180      2.50980         0.003446     -0.002921      0.000195
      2.73411      4.89350      3.76321        -0.003446      0.002921     -0.000195
      7.21271      0.00000      1.46378         0.000537      0.000000      0.002761
      6.68012      3.14170      4.52146         0.000066      0.000000      0.000321
      0.62041      3.14170      4.80924        -0.000537     -0.000000     -0.002761
      1.15300      0.00000      1.75156        -0.000066     -0.000000     -0.000321
      3.72549      0.00000      4.67491         0.000942      0.000000      0.001762
      4.10763      3.14170      1.59811        -0.000942     -0.000000     -0.001762
 -----------------------------------------------------------------------------------
    total drift:                               -0.000002      0.000000     -0.000019
```

The levels, in eV, are:

```
on the mesh  k = 0.0000 0.0000 0.3333  highest filled 0.3069  lowest empty 2.7508
on the mesh  k = 0.4000 0.0000 0.3333  highest filled 0.2679  lowest empty 2.6576
```

The gap is 2.6576 − 0.3069 = 2.3507 eV.

Step 6:

```
point 1
DAV:   8    -0.307735225010E+03    0.37627E-06   -0.65933E-06  7856   0.254E-02
   1 F= -.30773523E+03 E0= -.30773523E+03  d E =-.507473E-14
  in kB      -2.17950   -46.57624    -1.77313     0.00000     0.00000     0.15061
  largest force 15.0 meV/Å
point 2
DAV:   8    -0.307735418923E+03   -0.98754E-06   -0.14641E-06  5152   0.185E-02
   1 F= -.30773542E+03 E0= -.30773542E+03  d E =-.244399E-16
  in kB      -2.22357   -47.01716    -2.40357     0.00000     0.00000     0.17389
  largest force 6.7 meV/Å
```

The last point's cell, positions and forces are:

```
  volume of cell :      343.32
      direct lattice vectors                 reciprocal lattice vectors
    -0.000000018  6.471898300 -0.000000003     0.056781071  0.154514171  0.009021341
    -0.957115731 -0.000000000  6.024166171    -0.003509602  0.000000000  0.165440474
     8.776172043 -3.235949125  0.186174927     0.113562143  0.000000000  0.018042682

 POSITION                                       TOTAL-FORCE (eV/Angst)
 -----------------------------------------------------------------------------------
      0.39423      0.00000      4.13395        -0.001254     -0.000000     -0.000154
     -0.00000      4.84654     -0.00000        -0.000000      0.000631     -0.000000
      7.00724      0.00000      3.95933         0.001806      0.000000     -0.000087
      0.81182      3.23595      2.25101        -0.001806     -0.000000      0.000087
      7.42483      3.23595      2.07639         0.001254      0.000000      0.000154
      4.72810      1.38664      5.53727         0.000470     -0.001138     -0.000916
      3.09096      1.84931      0.67307        -0.000470      0.001138      0.000916
      5.09362      1.84045      2.50272         0.002016     -0.000714     -0.001617
      2.72544      1.39550      3.70762        -0.002016      0.000714      0.001617
      3.09096      4.62259      0.67307        -0.000470     -0.001138      0.000916
      4.72810     -1.38664      5.53727         0.000470      0.001138     -0.000916
     -0.00000      1.62536     -0.00000         0.000000     -0.000631      0.000000
      5.09362     -1.84045      2.50272         0.002016      0.000714     -0.001617
      2.72544      5.07639      3.70762        -0.002016     -0.000714      0.001617
      7.17863      0.00000      1.46610         0.002546      0.000000      0.001172
      6.65442      3.23595      4.50863         0.000787      0.000000      0.000649
      0.64042      3.23595      4.74424        -0.002546     -0.000000     -0.001172
      1.16463      0.00000      1.70171        -0.000787     -0.000000     -0.000649
      3.72096      0.00000      4.60862         0.006632      0.000000     -0.000632
      4.09809      3.23595      1.60172        -0.006632     -0.000000      0.000632
 -----------------------------------------------------------------------------------
    total drift:                                0.000000      0.000000      0.000000
```

The levels, in eV, are:

```
on the mesh  k = 0.0000 0.0000 0.3333  highest filled 0.2747  lowest empty 2.6796
on the mesh  k = 0.4000 0.0000 0.3333  highest filled 0.2512  lowest empty 2.6092
```

The gap is 2.6092 − 0.2747 = 2.3345 eV.

Step 7:

```
point 1
DAV:  10    -0.307350400088E+03    0.20572E-06   -0.44305E-06  6600   0.143E-02
   1 F= -.30735040E+03 E0= -.30735040E+03  d E =-.749592E-74
  in kB     -20.53919   -76.65953   -19.32561     0.00000     0.00000    -8.15027
  largest force 546.4 meV/Å
point 2
DAV:  11    -0.307465608701E+03    0.40915E-06   -0.89549E-07  4912   0.161E-02
   1 F= -.30746561E+03 E0= -.30746561E+03  d E =-.103631E-64
  in kB      -1.94840   -45.77346    -2.66926    -0.00000     0.00000     0.90849
  largest force 53.3 meV/Å
point 3
DAV:  11    -0.307469559804E+03    0.35553E-06   -0.57564E-07  4944   0.917E-03
   1 F= -.30746956E+03 E0= -.30746956E+03  d E =-.128153E-59
  in kB      -1.30090   -41.76380    -1.82757    -0.00000     0.00000     0.57787
  largest force 15.8 meV/Å
point 4
DAV:   6    -0.307469830026E+03    0.98925E-06   -0.75958E-06  8728   0.337E-02
   1 F= -.30746983E+03 E0= -.30746983E+03  d E =-.433066E-57
  in kB      -2.04773   -42.41369    -2.35604    -0.00000     0.00000     0.19107
  largest force 11.5 meV/Å
point 5
DAV:   6    -0.307469863786E+03    0.38085E-06   -0.92226E-06  8856   0.311E-02
   1 F= -.30746986E+03 E0= -.30746986E+03  d E =-.264343E-55
  in kB      -2.68150   -42.97388    -2.86309    -0.00000     0.00000     0.09409
  largest force 7.4 meV/Å
point 6
DAV:   5    -0.307469867724E+03    0.31578E-06   -0.70943E-06  9144   0.212E-02
   1 F= -.30746987E+03 E0= -.30746987E+03  d E =-.347139E-55
  in kB      -2.76316   -42.98130    -2.85589    -0.00000     0.00000     0.20051
  largest force 8.8 meV/Å
point 7
DAV:  10    -0.307461302662E+03   -0.28690E-06   -0.17711E-06  5792   0.103E-02
   1 F= -.30746130E+03 E0= -.30746130E+03  d E =-.216863E-65
  in kB       4.20331   -37.93147     2.58179    -0.00000     0.00000     1.93210
  largest force 85.5 meV/Å
point 8
DAV:   9    -0.307469723945E+03   -0.89347E-06   -0.10297E-06  4992   0.195E-02
   1 F= -.30746972E+03 E0= -.30746972E+03  d E =-.287988E-54
  in kB      -1.79040   -42.34795    -2.17544    -0.00000     0.00000     0.31759
  largest force 16.6 meV/Å
point 9
DAV:   6    -0.307469834066E+03    0.50504E-06   -0.11039E-06  5248   0.186E-02
   1 F= -.30746983E+03 E0= -.30746983E+03  d E =-.147472E-53
  in kB      -2.08154   -42.51173    -2.31877    -0.00000     0.00000     0.25548
  largest force 8.4 meV/Å
```

The last point's cell, positions and forces are:

```
  volume of cell :      346.06
      direct lattice vectors                 reciprocal lattice vectors
    -0.000000000  6.666055200 -0.000000000     0.056756098  0.150013759  0.008808452
    -0.914562299 -0.000000000  5.892861481    -0.004688972  0.000000000  0.168969124
     8.771847237 -3.333027600  0.243422826     0.113512196  0.000000000  0.017616904

 POSITION                                       TOTAL-FORCE (eV/Angst)
 -----------------------------------------------------------------------------------
      0.41054     -0.00000      4.06927         0.001626      0.000000     -0.000692
      0.00000      4.98883     -0.00000         0.000000     -0.000455      0.000000
      7.02373      0.00000      3.95521        -0.003150      0.000000     -0.000587
      0.83355      3.33303      2.18107         0.003150     -0.000000      0.000587
      7.44674      3.33303      2.06702        -0.001626     -0.000000      0.000692
      4.76143      1.38247      5.45406         0.002038      0.000156     -0.000819
      3.09586      1.95056      0.68223        -0.002038     -0.000156      0.000819
      5.12069      1.94935      2.50482        -0.000616     -0.000322      0.000945
      2.73660      1.38367      3.63147         0.000616      0.000322     -0.000945
      3.09586      4.71550      0.68223        -0.002038      0.000156      0.000819
      4.76143     -1.38247      5.45406         0.002038     -0.000156     -0.000819
      0.00000      1.67722     -0.00000         0.000000      0.000455     -0.000000
      5.12069     -1.94935      2.50482        -0.000616      0.000322      0.000945
      2.73660      5.28238      3.63147         0.000616     -0.000322     -0.000945
      7.18780     -0.00000      1.47386        -0.000857     -0.000000      0.000512
      6.67272      3.33303      4.49827        -0.000988     -0.000000      0.000110
      0.66949      3.33303      4.66243         0.000857      0.000000     -0.000512
      1.18457      0.00000      1.63802         0.000988      0.000000     -0.000110
      3.74687     -0.00000      4.52966         0.005712      0.000000     -0.006105
      4.11042      3.33303      1.60663        -0.005712     -0.000000      0.006105
 -----------------------------------------------------------------------------------
    total drift:                                0.000000     -0.000000     -0.000000
```

The levels, in eV, are:

```
on the mesh  k = 0.2000 0.0000 0.3333  highest filled 0.2448  lowest empty 2.6244
on the mesh  k = 0.4000 0.0000 0.3333  highest filled 0.2360  lowest empty 2.5979
```

The gap is 2.5979 − 0.2448 = 2.3531 eV.

The table follows the longest of each kind of bond that the unstrained crystal has, which are the contacts within 1.2 times an atom's nearest distance and under 1 Å longer than the sum of the covalent radii, or else under 1.1 times that sum, counting only a cation's distances to anions. Together, the steps are:

| strain (%) | stress (GPa) | energy (meV/atom) | volume (Å³/atom) | space group | gap on the mesh (eV) | longest Au–F (Å) | longest Ba–F (Å) |
| --- | --- | --- | --- | --- | --- | --- | --- |
| 0.00 | -0.033 | 0.00 | 16.206 | C2/m | 2.209 | 1.943 | 2.953 |
| 3.00 | 1.594 | 2.57 | 16.367 | C2/m | 2.398 | 1.945 | 2.948 |
| 6.09 | 2.739 | 9.35 | 16.539 | C2/m | 2.411 | 1.946 | 2.957 |
| 9.27 | 3.479 | 19.10 | 16.711 | C2/m | 2.390 | 1.947 | 3.039 |
| 12.55 | 3.929 | 30.79 | 16.883 | C2/m | 2.372 | 1.948 | 3.124 |
| 15.93 | 4.265 | 43.74 | 17.032 | C2/m | 2.351 | 1.949 | 3.212 |
| 19.41 | 4.426 | 57.70 | 17.166 | C2/m | 2.334 | 1.949 | 3.302 |
| 22.99 | 3.977 | 70.97 | 17.303 | C2/m | 2.353 | 1.948 | 3.395 |

In the relaxed steps the other five stresses stay within 0.021 GPa of the unstrained cell's. The first step's rise in stress over its strain is 54.3 GPa, where the elastic tensor, calculated separately, gives 64.9 for a very small one. The work of a step is the mean of stress times volume at its two ends, times its logarithmic strain, summed over the components. Up to step 6 that comes to 57.0 meV per atom, against a rise in energy of 57.7.

The highest stress is 4.43 GPa, at step 6, so the peak lies at a strain between 15.9 and 23.0%. If the curve bends downwards, no step rises by more than the one before it, so the peak is at most 2 × 4.265 − 3.929 = 4.60 GPa. The strength is then 4.43 to 4.60 GPa. At step 7 the bond that has stretched most in proportion, which need not be the longest, is Ba–F, from 2.80 Å at rest to 3.40.

### The shear on (−1 0 0) along [0 1 0]

In Cartesian axes the plane's normal is (-0.98, 0.00, -0.17), and the side that it faces slides along (0.00, 1.00, 0.00). Each step adds a strain of 4% to the last cell. At step 6 the stress fell when the relaxation started from the guess, so that run is set aside, and from that step on the listings are of runs without one.

Step 1:

```
point 1
DAV:   9    -0.308859520683E+03    0.21110E-06   -0.25792E-06  6000   0.264E-02
   1 F= -.30885952E+03 E0= -.30885952E+03  d E =-.144884E-29
  in kB      -2.75473    -2.88576    -2.72145     4.36976     0.18595     0.42297
  largest force 24.7 meV/Å
point 2
DAV:  10    -0.308862587173E+03   -0.14278E-06   -0.75645E-06  7912   0.231E-02
   1 F= -.30886259E+03 E0= -.30886259E+03  d E =-.161482E-22
  in kB      -2.53296    -3.24066    -2.78931     6.97416     1.16145    -0.11809
  largest force 30.5 meV/Å
point 3
DAV:  10    -0.308863730053E+03   -0.95581E-07   -0.27005E-06  6296   0.128E-02
   1 F= -.30886373E+03 E0= -.30886373E+03  d E =-.930338E-18
  in kB      -2.30814    -2.39316    -2.62329     6.22022     1.08239     0.26075
  largest force 6.0 meV/Å
```

The last point's cell, positions and forces are:

```
  volume of cell :      323.72
      direct lattice vectors                 reciprocal lattice vectors
     0.002260221  5.406690763 -0.012806817     0.061532591  0.184957002  0.011274766
    -1.144508835 -0.015871134  6.506571461     0.000044513  0.000364049  0.153699491
     9.201210512 -3.061392788  0.004586362     0.108671774 -0.000000151  0.019115413

 POSITION                                       TOTAL-FORCE (eV/Angst)
 -----------------------------------------------------------------------------------
      0.32715     -0.02175      4.39434        -0.000435      0.000188     -0.000512
     -1.13795      4.03979      6.49649        -0.000071      0.000129      0.000343
      7.34518     -0.33149      4.01215         0.000283     -0.000024     -0.000337
      0.71379      2.66091      2.48621        -0.000283      0.000024      0.000337
      7.73181      2.35118      2.10401         0.000435     -0.000188      0.000512
      4.87054      1.07476      5.97280         0.002161      0.001927      0.003415
      3.18842      1.25467      0.52555        -0.002161     -0.001927     -0.003415
      5.18313      1.07546      2.47784         0.004484     -0.002074      0.002076
      2.87583      1.25397      4.02051        -0.004484      0.002074     -0.002076
      3.26348      3.91646      0.67549        -0.002663      0.002575     -0.001731
      4.79548     -1.58703      5.82286         0.002663     -0.002575      0.001731
      9.19691     -1.71037      0.00186         0.000071     -0.000129     -0.000343
      5.26593     -1.65711      2.63890         0.003737      0.003363      0.003177
      2.79303      3.98654      3.85945        -0.003737     -0.003363     -0.003177
      7.48900     -0.34867      1.42402        -0.001179      0.000149     -0.002160
      6.91817      2.35695      4.57647        -0.001637     -0.000596     -0.002483
      0.56996      2.67809      5.07433         0.001179     -0.000149      0.002160
      1.14079     -0.02752      1.92188         0.001637      0.000596      0.002483
      3.82336     -0.17068      4.91220         0.000478     -0.000341      0.000823
      4.23560      2.50011      1.58615        -0.000478      0.000341     -0.000823
 -----------------------------------------------------------------------------------
    total drift:                                0.000000     -0.000000     -0.000000
```

The levels, in eV, are:

```
on the mesh  k = 0.0000 0.5000 0.3333  highest filled 0.8591  lowest empty 3.3412
on the mesh  k = 0.4000 0.0000 0.3333  highest filled 0.4701  lowest empty 3.0606
```

The gap is 3.0606 − 0.8591 = 2.2015 eV.

Step 2:

```
point 1
DAV:  11    -0.308781199367E+03    0.31606E-06   -0.10356E-06  4944   0.128E-02
   1 F= -.30878120E+03 E0= -.30878120E+03  d E =-.100109E-34
  in kB      -3.08904    -3.24579    -2.82003    10.95146     1.85718     0.48637
  largest force 35.4 meV/Å
point 2
DAV:  11    -0.308785722387E+03    0.36028E-06   -0.15517E-06  5300   0.134E-02
   1 F= -.30878572E+03 E0= -.30878572E+03  d E =-.152682E-27
  in kB      -2.50663    -3.02891    -2.87508    12.97507     2.30045    -0.11095
  largest force 32.7 meV/Å
point 3
DAV:   9    -0.308786516888E+03    0.69701E-06   -0.32499E-06  5904   0.163E-02
   1 F= -.30878652E+03 E0= -.30878652E+03  d E =-.593079E-15
  in kB      -2.34242    -2.43298    -2.68633    12.67818     2.21797     0.21930
  largest force 9.7 meV/Å
```

The last point's cell, positions and forces are:

```
  volume of cell :      322.92
      direct lattice vectors                 reciprocal lattice vectors
     0.004127729  5.373365779 -0.023330895     0.068818293  0.186106406  0.012938122
    -1.150942052 -0.028850177  6.536889202     0.000227993  0.000664235  0.153021038
     9.193498807 -3.399639000  0.001059396     0.108770161 -0.000000403  0.019151027

 POSITION                                       TOTAL-FORCE (eV/Angst)
 -----------------------------------------------------------------------------------
      0.32393     -0.04137      4.40783         0.000958     -0.000463      0.000004
     -1.13851      4.00138      6.51666        -0.000822     -0.000193      0.000279
      7.34630     -0.66317      4.01858        -0.001526     -0.000462     -0.000390
      0.70038      2.60805      2.49604         0.001526      0.000462      0.000390
      7.72275      1.98625      2.10679        -0.000958      0.000463     -0.000004
      4.89179      0.82248      6.06838        -0.000073      0.002439      0.002208
      3.15489      1.12240      0.44624         0.000073     -0.002439     -0.002208
      5.11882      0.78817      2.41147         0.000683     -0.001090      0.002355
      2.92787      1.15671      4.10315        -0.000683      0.001090     -0.002355
      3.29815      3.76738      0.72807        -0.001426      0.002279     -0.000900
      4.74853     -1.82250      5.78654         0.001426     -0.002279      0.000900
      9.18520     -2.05650     -0.00205         0.000822      0.000193     -0.000279
      5.27775     -1.92823      2.71166         0.000887      0.002821      0.002187
      2.76893      3.87311      3.80295        -0.000887     -0.002821     -0.002187
      7.47592     -0.69234      1.42180        -0.000670      0.000535     -0.004378
      6.90870      2.00115      4.58137        -0.001882     -0.001029     -0.002728
      0.57076      2.63721      5.09282         0.000670     -0.000535      0.004378
      1.13798     -0.05627      1.93325         0.001882      0.001029      0.002728
      3.82298     -0.33776      4.93598        -0.009068      0.003395     -0.000015
      4.22370      2.28264      1.57864         0.009068     -0.003395      0.000015
 -----------------------------------------------------------------------------------
    total drift:                               -0.000000      0.000000      0.000000
```

The levels, in eV, are:

```
on the mesh  k = 0.0000 0.5000 0.3333  highest filled 0.9291  lowest empty 3.3616
on the mesh  k = 0.4000 0.0000 0.3333  highest filled 0.4789  lowest empty 3.1010
```

The gap is 3.1010 − 0.9291 = 2.1719 eV.

Step 3:

```
point 1
DAV:   9    -0.308654582177E+03    0.10933E-06   -0.27425E-06  6112   0.286E-02
   1 F= -.30865458E+03 E0= -.30865458E+03  d E =-.368836E-25
  in kB      -2.97526    -3.07042    -2.75110    18.63102     3.09239     0.26816
  largest force 32.9 meV/Å
point 2
DAV:  10    -0.308656098285E+03    0.10691E-06   -0.35372E-06  6720   0.149E-02
   1 F= -.30865610E+03 E0= -.30865610E+03  d E =-.955805E-13
  in kB      -2.49812    -2.71509    -2.78451    19.28138     3.37006     0.13476
  largest force 8.7 meV/Å
```

The last point's cell, positions and forces are:

```
  volume of cell :      322.24
      direct lattice vectors                 reciprocal lattice vectors
     0.005216527  5.331103422 -0.029192404     0.075985661  0.187583906  0.014578519
    -1.170621598 -0.035907134  6.563496233     0.000651990  0.000834315  0.152478672
     9.212926446 -3.730456361 -0.018982078     0.108582963 -0.000000203  0.019366135

 POSITION                                       TOTAL-FORCE (eV/Angst)
 -----------------------------------------------------------------------------------
      0.31387     -0.06030      4.41999        -0.002441     -0.001103      0.000101
     -1.15498      3.96231      6.53477         0.000811     -0.001317      0.000175
      7.37025     -0.99347      4.00627         0.001420      0.000680      0.001320
      0.67727      2.55821      2.50905        -0.001420     -0.000680     -0.001320
      7.73365      1.62504      2.09533         0.002441      0.001103     -0.000101
      4.91044      0.59166      6.13650        -0.000435     -0.004264     -0.002073
      3.13708      0.97308      0.37882         0.000435      0.004264      0.002073
      5.07270      0.52475      2.35997        -0.001713      0.002159     -0.003295
      2.97482      1.03999      4.15535         0.001713     -0.002159      0.003295
      3.33280      3.59788      0.75695         0.000431     -0.000666      0.002785
      4.71473     -2.03314      5.75837        -0.000431      0.000666     -0.002785
      9.20250     -2.39757     -0.01945        -0.000811      0.001317     -0.000175
      5.29089     -2.17224      2.75334        -0.002047     -0.008454     -0.000726
      2.75663      3.73698      3.76198         0.002047      0.008454      0.000726
      7.48330     -1.02975      1.39991         0.003401     -0.000743      0.001498
      6.91519      1.64893      4.56773         0.004958     -0.000021      0.000761
      0.56422      2.59449      5.11541        -0.003401      0.000743     -0.001498
      1.13233     -0.08419      1.94759        -0.004958      0.000021     -0.000761
      3.82715     -0.50061      4.95092        -0.003336     -0.004676     -0.001511
      4.22037      2.06535      1.56440         0.003336      0.004676      0.001511
 -----------------------------------------------------------------------------------
    total drift:                               -0.000000      0.000000      0.000000
```

The levels, in eV, are:

```
on the mesh  k = 0.0000 0.5000 0.3333  highest filled 1.0086  lowest empty 3.3849
on the mesh  k = 0.4000 0.0000 0.3333  highest filled 0.4851  lowest empty 3.1442
```

The gap is 3.1442 − 1.0086 = 2.1356 eV.

Step 4:

```
point 1
DAV:   9    -0.308476845785E+03    0.54878E-06   -0.28414E-06  6104   0.291E-02
   1 F= -.30847685E+03 E0= -.30847685E+03  d E =-.182810E-16
  in kB      -2.54950    -3.03174    -2.78466    24.40964     4.20887    -0.00635
  largest force 22.2 meV/Å
point 2
DAV:   9    -0.308476988129E+03    0.47382E-06   -0.13476E-06  4944   0.171E-02
   1 F= -.30847699E+03 E0= -.30847699E+03  d E =-.145311E-80
  in kB      -2.35786    -2.60887    -2.18227    24.84571     4.11542     0.37261
  largest force 26.3 meV/Å
point 3
DAV:   9    -0.308477213632E+03   -0.21361E-06   -0.13261E-06  5008   0.161E-02
   1 F= -.30847721E+03 E0= -.30847721E+03  d E =-.229632E-61
  in kB      -2.19807    -2.18375    -2.84385    24.42389     4.52578     0.10907
  largest force 20.7 meV/Å
point 4
DAV:   8    -0.308477557785E+03    0.58663E-06   -0.47965E-06  7304   0.382E-02
   1 F= -.30847756E+03 E0= -.30847756E+03  d E =-.217837E-54
  in kB      -2.37147    -2.51383    -2.58204    24.53345     4.27057     0.30501
  largest force 16.9 meV/Å
point 5
DAV:   8    -0.308477549611E+03    0.23293E-06   -0.19758E-06  5760   0.246E-02
   1 F= -.30847755E+03 E0= -.30847755E+03  d E =-.136631E-47
  in kB      -2.44322    -2.64912    -2.65293    24.47717     4.27315     0.22041
  largest force 20.7 meV/Å
point 6
DAV:   7    -0.308477596422E+03    0.19207E-06   -0.16754E-06  5544   0.258E-02
   1 F= -.30847760E+03 E0= -.30847760E+03  d E =-.425596E-43
  in kB      -2.44354    -2.61042    -2.72646    24.48325     4.31331     0.21495
  largest force 4.7 meV/Å
```

The last point's cell, positions and forces are:

```
  volume of cell :      322.68
      direct lattice vectors                 reciprocal lattice vectors
     0.005425283  5.286022052 -0.029465926     0.082737223  0.189183703  0.016225448
    -1.209211609 -0.035297191  6.577597509     0.001335699  0.000847492  0.152281293
     9.291736810 -4.058576938 -0.058912999     0.107748023 -0.000000170  0.019808168

 POSITION                                       TOTAL-FORCE (eV/Angst)
 -----------------------------------------------------------------------------------
      0.29134     -0.07116      4.42704         0.000009     -0.000665      0.000538
     -1.19175      3.92842      6.54513         0.000157     -0.000196      0.000086
      7.44590     -1.32592      3.96661        -0.000008      0.000259      0.000020
      0.64206      2.51807      2.52261         0.000008     -0.000259     -0.000020
      7.79661      1.26331      2.06218        -0.000009      0.000665     -0.000538
      4.95708      0.36944      6.16138         0.000703      0.000190      0.000463
      3.13087      0.82271      0.32784        -0.000703     -0.000190     -0.000463
      5.06300      0.27917      2.30767         0.000315     -0.001089      0.000077
      3.02496      0.91298      4.18155        -0.000315      0.001089     -0.000077
      3.38335      3.42145      0.77585        -0.000116     -0.000684     -0.000234
      4.70460     -2.22930      5.71337         0.000116      0.000684      0.000234
      9.27970     -2.73627     -0.05591        -0.000157      0.000196     -0.000086
      5.33842     -2.40311      2.76341        -0.000090     -0.001378      0.000532
      2.74953      3.59525      3.72581         0.000090      0.001378     -0.000532
      7.54285     -1.36760      1.35149         0.000028      0.000084     -0.000137
      6.96674      1.29622      4.52609         0.000339     -0.000163     -0.000215
      0.54511      2.55975      5.13773        -0.000028     -0.000084      0.000137
      1.12121     -0.10407      1.96313        -0.000339      0.000163      0.000215
      3.84645     -0.66048      4.94511         0.001729     -0.004384     -0.000427
      4.24150      1.85263      1.54411        -0.001729      0.004384      0.000427
 -----------------------------------------------------------------------------------
    total drift:                               -0.000000      0.000000      0.000000
```

The levels, in eV, are:

```
on the mesh  k = 0.0000 0.5000 0.3333  highest filled 1.0542  lowest empty 3.3967
on the mesh  k = 0.4000 0.0000 0.3333  highest filled 0.4601  lowest empty 3.1768
```

The gap is 3.1768 − 1.0542 = 2.1226 eV.

Step 5:

```
point 1
DAV:   9    -0.308264704909E+03    0.96365E-06   -0.35675E-06  6200   0.305E-02
   1 F= -.30826470E+03 E0= -.30826470E+03  d E =-.183282E-96
  in kB      -2.19150    -2.72423    -2.53632    26.89390     5.05749    -0.16633
  largest force 22.0 meV/Å
point 2
DAV:   9    -0.308265975421E+03    0.23250E-06   -0.16294E-06  5328   0.129E-02
   1 F= -.30826598E+03 E0= -.30826598E+03  d E =-.287484E-60
  in kB      -2.18631    -2.45413    -2.59069    26.81799     4.70900     0.18331
  largest force 6.9 meV/Å
```

The last point's cell, positions and forces are:

```
  volume of cell :      324.45
      direct lattice vectors                 reciprocal lattice vectors
     0.004644036  5.244482424 -0.023415866     0.088957323  0.190677979  0.017954967
    -1.272266628 -0.025248652  6.571540603     0.002356292  0.000679385  0.152630113
     9.438473509 -4.391467126 -0.126163193     0.106223184 -0.000002241  0.020565064

 POSITION                                       TOTAL-FORCE (eV/Angst)
 -----------------------------------------------------------------------------------
      0.25404     -0.07182      4.42654        -0.003802     -0.000634     -0.000623
     -1.25417      3.90776      6.54175        -0.000064     -0.000333     -0.000403
      7.57268     -1.66601      3.88770         0.002820      0.000573      0.000342
      0.59817      2.49378      2.53426        -0.002820     -0.000573     -0.000342
      7.91681      0.89958      1.99542         0.003802      0.000634      0.000623
      5.03009      0.16685      6.13028         0.002718     -0.006005     -0.002033
      3.14076      0.66091      0.29169        -0.002718      0.006005      0.002033
      5.09750      0.05490      2.25450         0.000344     -0.001860      0.000506
      3.07335      0.77287      4.16746        -0.000344      0.001860     -0.000506
      3.45630      3.23732      0.76881        -0.000914      0.001208      0.002903
      4.71455     -2.40955      5.65315         0.000914     -0.001208     -0.002903
      9.42503     -3.07999     -0.11978         0.000064      0.000333      0.000403
      5.42774     -2.61364      2.72447         0.003000     -0.002871     -0.000557
      2.74312      3.44140      3.69749        -0.003000      0.002871      0.000557
      7.66370     -1.71036      1.26548         0.002525     -0.001082      0.001574
      7.06540      0.93774      4.44253         0.002961      0.000173      0.000666
      0.50715      2.53813      5.15648        -0.002525      0.001082     -0.001574
      1.10545     -0.10998      1.97943        -0.002961     -0.000173     -0.000666
      3.87827     -0.81751      4.91232        -0.000700      0.005051     -0.000017
      4.29258      1.64528      1.50964         0.000700     -0.005051      0.000017
 -----------------------------------------------------------------------------------
    total drift:                                0.000000      0.000000      0.000000
```

The levels, in eV, are:

```
on the mesh  k = 0.0000 0.5000 0.3333  highest filled 1.0496  lowest empty 3.3937
on the mesh  k = 0.4000 0.0000 0.3333  highest filled 0.3996  lowest empty 3.1859
```

The gap is 3.1859 − 1.0496 = 2.1363 eV.

Step 6:

```
point 1
DAV:  10    -0.307939583333E+03    0.93575E-06   -0.31192E-06  6064   0.150E-02
   1 F= -.30793958E+03 E0= -.30793958E+03  d E =-.502107E-75
  in kB       6.68810   -14.16554     3.37314    49.68342    20.58002     4.01667
  largest force 611.0 meV/Å
point 2
DAV:  11    -0.308044699294E+03    0.35333E-06   -0.15218E-06  4976   0.135E-02
   1 F= -.30804470E+03 E0= -.30804470E+03  d E =-.253320E-49
  in kB       1.28893    -1.10123    -1.64959    27.14519     4.70269     0.01250
  largest force 58.2 meV/Å
point 3
DAV:  11    -0.308044135217E+03    0.93659E-06   -0.72497E-06  7488   0.172E-02
   1 F= -.30804414E+03 E0= -.30804414E+03  d E =-.322300E-44
  in kB      -2.37786    -2.95693    -2.99158    22.25690     3.30982    -2.28272
  largest force 135.4 meV/Å
point 4
DAV:  10    -0.308047387675E+03   -0.12774E-06   -0.16800E-06  5400   0.168E-02
   1 F= -.30804739E+03 E0= -.30804739E+03  d E =-.502298E-41
  in kB      -2.69546    -2.43475    -2.88848    23.31203     3.78238     0.30368
  largest force 16.2 meV/Å
point 5
DAV:   9    -0.308047701646E+03   -0.17527E-06   -0.10923E-06  4968   0.125E-02
   1 F= -.30804770E+03 E0= -.30804770E+03  d E =-.524102E-39
  in kB      -2.34570    -2.54229    -2.69054    23.66505     3.92725     0.27568
  largest force 5.0 meV/Å
```

The last point's cell, positions and forces are:

```
  volume of cell :      330.00
      direct lattice vectors                 reciprocal lattice vectors
     0.001476782  5.217393599 -0.002918779     0.094042677  0.191651050  0.019816749
    -1.390117666  0.005808902  6.540785461     0.004132115  0.000084852  0.153764963
     9.724152678 -4.744867284 -0.258698127     0.103413149 -0.000016976  0.021978483

 POSITION                                       TOTAL-FORCE (eV/Angst)
 -----------------------------------------------------------------------------------
      0.18086     -0.04389      4.41986        -0.000515     -0.000664     -0.000160
     -1.36720      3.91885      6.52995        -0.000784      0.000764     -0.000227
      7.80143     -2.02110      3.73082         0.000979      0.001508      0.000488
      0.53409      2.49943      2.54835        -0.000979     -0.001508     -0.000488
      8.15466      0.52222      1.85931         0.000515      0.000664      0.000160
      5.18179     -0.01169      5.99289         0.000765     -0.003930     -0.003058
      3.15372      0.49002      0.28628        -0.000765      0.003930      0.003058
      5.19563     -0.17878      2.17421         0.000857     -0.001162      0.001499
      3.13988      0.65712      4.10496        -0.000857      0.001162     -0.001499
      3.59781      3.04088      0.73260        -0.001635      0.001200     -0.001354
      4.73770     -2.56254      5.54657         0.001635     -0.001200      0.001354
      9.70271     -3.44052     -0.25078         0.000784     -0.000764      0.000227
      5.63327     -2.84836      2.58413        -0.000134     -0.003322     -0.002309
      2.70224      3.32670      3.69504         0.000134      0.003322      0.002309
      7.91081     -2.07344      1.10396         0.000538     -0.001942      0.000384
      7.26285      0.56648      4.27950         0.003805     -0.001662      0.001016
      0.42470      2.55177      5.17521        -0.000538      0.001942     -0.000384
      1.07267     -0.08814      1.99967        -0.003805      0.001662     -0.001016
      3.92992     -0.94752      4.83365        -0.001422      0.002372      0.000694
      4.40559      1.42585      1.44552         0.001422     -0.002372     -0.000694
 -----------------------------------------------------------------------------------
    total drift:                                0.000000     -0.000000     -0.000000
```

The levels, in eV, are:

```
on the mesh  k = 0.0000 0.5000 0.3333  highest filled 0.9173  lowest empty 3.3159
on the mesh  k = 0.4000 0.0000 0.0000  highest filled 0.2374  lowest empty 3.1228
```

The gap is 3.1228 − 0.9173 = 2.2055 eV.

The table follows the longest of each kind of bond that the unstrained crystal has, which are the contacts within 1.2 times an atom's nearest distance and under 1 Å longer than the sum of the covalent radii, or else under 1.1 times that sum, counting only a cation's distances to anions. Together, the steps are:

| strain (%) | stress (GPa) | energy (meV/atom) | volume (Å³/atom) | space group | gap on the mesh (eV) | longest Au–F (Å) | longest Ba–F (Å) |
| --- | --- | --- | --- | --- | --- | --- | --- |
| 0.00 | 0.000 | 0.00 | 16.206 | C2/m | 2.209 | 1.943 | 2.953 |
| 3.99 | 0.631 | 1.28 | 16.186 | P-1 | 2.201 | 1.944 | 3.009 |
| 7.94 | 1.287 | 5.14 | 16.146 | P-1 | 2.172 | 1.945 | 3.063 |
| 11.84 | 1.957 | 11.66 | 16.112 | P-1 | 2.136 | 1.946 | 3.088 |
| 15.70 | 2.486 | 20.59 | 16.134 | P-1 | 2.123 | 1.946 | 3.127 |
| 19.57 | 2.723 | 31.17 | 16.222 | P-1 | 2.136 | 1.945 | 3.268 |
| 23.54 | 2.399 | 42.08 | 16.500 | P-1 | 2.205 | 1.946 | 3.511 |

In the relaxed steps the other five stresses stay within 0.023 GPa of the unstrained cell's. The first step's rise in stress over its strain is 15.8 GPa, where the elastic tensor, calculated separately, gives 14.9 for a very small one. The work of a step is the mean of stress times volume at its two ends, times its logarithmic strain, summed over the components. Up to step 5 that comes to 30.9 meV per atom, against a rise in energy of 31.2.

The highest stress is 2.72 GPa, at step 5, so the peak lies at a strain between 15.7 and 23.5%. If the curve bends downwards, no step rises by more than the one before it, so the peak is at most 2 × 2.486 − 1.957 = 3.01 GPa. The strength is then 2.72 to 3.01 GPa. At step 6 the bond that has stretched most in proportion, which need not be the longest, is Ba–F, from 2.82 Å at rest to 3.51.

### All the loads

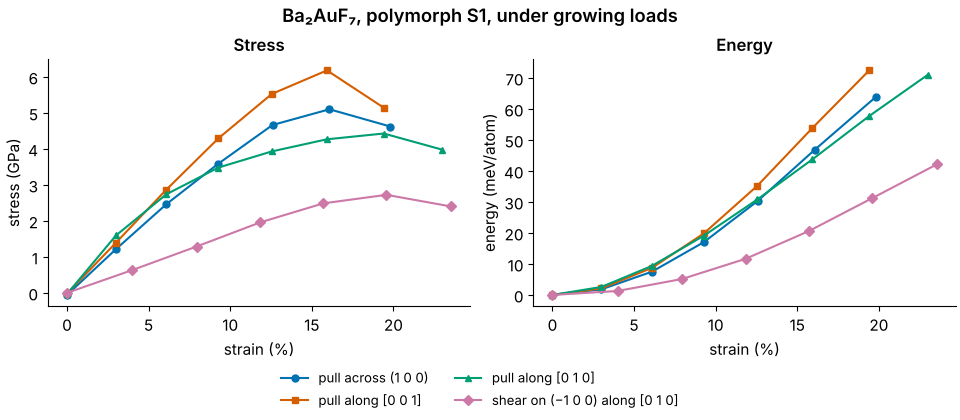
The stress (left) and the energy (right) of polymorph S1 along each load, with the other strains and the atoms relaxed at every step. A curve's peak, which lies near its highest point, is its ideal strength.

These strengths are for a perfect crystal at 0 K, with its symmetry kept, and along these loads alone. The weakest direction may be another, and vibrations and flaws would lower them all. Their ranges come from the steps' size alone, and leave out the k-mesh and the functional's error.

## Vibrations at the zone centre, in DFT: polymorph S1 of Ba2AuF7

### The relaxed cell

Frequencies are curvatures of the energy at its minimum, and a low one moves a lot with a small error in the structure. So the cell and the atoms were relaxed again with the settings that give the forces: r²SCAN+rVV10 in our DFT code, with projector-augmented waves up to 500 eV and a mesh of 5×4×3 k-points through Γ. All the runs here are without spin polarisation or spin–orbit coupling. Our DFT code's steps follow, between which the energy can also shift slightly as the basis follows the cell. The aim was forces under 0.004 eV/Å and stresses under 0.01 GPa.

| Step | Energy above the lowest (meV/atom) | Largest force component (eV/Å) | Pressure (GPa) |
| --- | --- | --- | --- |
| 1 | 0.047 | 0.0459 | -0.183 |
| 2 | 0.000 | 0.0141 | 0.023 |
| 3 | 0.008 | 0.0168 | 0.021 |
| 4 | 0.005 | 0.0056 | -0.001 |
| 5 | 0.003 | 0.0007 | 0.000 |
| 6 | 0.012 | 0.0007 | 0.001 |

The volume went from 16.206 to 16.192 Å³ per atom. The total energy at rest is -3076.0947 eV per atom, which compares only with runs of the same build and settings. The space group is C2/m and the point group 2/m. The gap on this mesh is 2.29 eV. The primitive cell that it returned, averaged over that symmetry, has these vectors, as rows in Å. They fix the Cartesian axes x, y and z of every tensor below:

```
 0.0000   5.4157   0.0000
-1.1432   0.0000   6.4907
 9.2122  -2.7078   0.0008
```

The conventional cell, to whose axes a, b and c the modes' labels refer, is:

```
18.4244   0.0000   0.0017
 0.0000   5.4157   0.0000
-1.1432   0.0000   6.4907
```

| Atom | Fractional coordinates in the primitive cell |
| --- | --- |
| F1 | 0.05968 0.67583 0.11936 |
| F2 | 0.75017 0.00000 0.00000 |
| F3 | 0.43736 0.61714 0.87472 |
| F4 | 0.56264 0.38286 0.12528 |
| F5 | 0.94032 0.32417 0.88064 |
| F6 | 0.56492 0.90578 0.63810 |
| F7 | 0.43508 0.09422 0.36190 |
| F8 | 0.56180 0.39326 0.61757 |
| F9 | 0.43820 0.60674 0.38243 |
| F10 | 0.92682 0.09422 0.36190 |
| F11 | 0.07318 0.90578 0.63810 |
| F12 | 0.24983 0.00000 0.00000 |
| F13 | 0.05576 0.39326 0.61757 |
| F14 | 0.94424 0.60674 0.38243 |
| Ba1 | 0.42068 0.21904 0.84136 |
| Ba2 | 0.91968 0.70460 0.83937 |
| Ba3 | 0.57932 0.78096 0.15864 |
| Ba4 | 0.08032 0.29540 0.16063 |
| Au1 | 0.25453 0.75478 0.50905 |
| Au2 | 0.74547 0.24522 0.49095 |

### Displaced cells and force constants

Each atom that symmetry doesn't relate to an earlier one was moved by 0.015 Å, in as many directions as its site's symmetry needs, and in both senses unless symmetry turns one into the other. That takes 35 cells, where there would be 120 without symmetry. Our DFT code returned these energies in eV (at zero smearing) and forces along x, y and z in eV/Å, with the shifts in Å:

```
at rest; energy -61521.893416
F1 0.00045 0.00000 -0.00033
F2 0.00000 0.00042 0.00000
F3 -0.00032 0.00000 -0.00005
F4 0.00032 0.00000 0.00005
F5 -0.00045 0.00000 0.00033
F6 -0.00013 -0.00032 -0.00005
F7 0.00013 0.00032 0.00005
F8 -0.00022 0.00004 -0.00039
F9 0.00022 -0.00004 0.00039
F10 0.00012 -0.00032 0.00005
F11 -0.00012 0.00032 -0.00005
F12 0.00000 -0.00042 0.00000
F13 -0.00023 -0.00004 -0.00039
F14 0.00023 0.00004 0.00039
Ba1 -0.00002 0.00000 -0.00011
Ba2 -0.00004 0.00000 0.00005
Ba3 0.00002 0.00000 0.00011
Ba4 0.00004 0.00000 -0.00005
Au1 -0.00043 0.00000 -0.00068
Au2 0.00043 0.00000 0.00068

F1 moved by 0.01439 -0.00423 0.00000; energy -61521.892973
F1 -0.05949 0.00789 0.01416
F2 -0.00398 0.00281 -0.00566
F3 -0.00092 -0.00094 0.00045
F4 -0.00309 -0.00171 -0.00122
F5 0.00051 0.00077 0.00884
F6 0.00475 0.00342 0.00069
F7 0.00176 0.00199 0.00134
F8 0.00252 -0.00044 0.00136
F9 0.00835 0.00233 0.00029
F10 0.00162 -0.00215 0.00133
F11 0.00449 -0.00310 0.00064
F12 -0.00281 -0.00381 -0.00792
F13 0.00249 0.00040 0.00124
F14 0.01135 -0.00276 0.00020
Ba1 -0.00082 0.00052 -0.00174
Ba2 0.02305 -0.00142 0.00089
Ba3 0.01485 -0.00137 -0.00073
Ba4 0.01420 -0.00159 -0.00343
Au1 -0.01389 -0.00106 -0.00839
Au2 -0.00493 0.00020 -0.00233

F1 moved by -0.01439 0.00423 0.00000; energy -61521.892951
F1 0.06231 -0.00769 -0.01477
F2 0.00415 -0.00199 0.00568
F3 0.00035 0.00098 -0.00056
F4 0.00374 0.00170 0.00136
F5 -0.00136 -0.00081 -0.00830
F6 -0.00504 -0.00410 -0.00075
F7 -0.00157 -0.00138 -0.00126
F8 -0.00298 0.00052 -0.00217
F9 -0.00782 -0.00227 0.00043
F10 -0.00143 0.00153 -0.00126
F11 -0.00476 0.00377 -0.00070
F12 0.00288 0.00304 0.00806
F13 -0.00297 -0.00048 -0.00206
F14 -0.01058 0.00264 0.00050
Ba1 0.00067 -0.00054 0.00149
Ba2 -0.02555 0.00137 -0.00065
Ba3 -0.01484 0.00128 0.00101
Ba4 -0.01412 0.00161 0.00315
Au1 0.01304 0.00101 0.00704
Au2 0.00589 -0.00019 0.00378

F1 moved by -0.00260 0.00000 0.01477; energy -61521.892941
F1 0.02610 0.00000 -0.05902
F2 -0.00454 -0.00276 0.01151
F3 -0.00022 0.00000 -0.00210
F4 0.00087 0.00000 -0.00033
F5 0.00809 0.00000 0.00521
F6 -0.00099 -0.00111 0.00003
F7 -0.00064 -0.00037 0.00195
F8 -0.00029 -0.00018 -0.00093
F9 -0.00264 -0.00119 -0.00167
F10 -0.00064 0.00037 0.00194
F11 -0.00098 0.00111 0.00004
F12 -0.00455 0.00276 0.01151
F13 -0.00030 0.00018 -0.00093
F14 -0.00263 0.00119 -0.00166
Ba1 -0.00117 0.00000 -0.00352
Ba2 -0.00354 0.00000 0.00708
Ba3 -0.00220 0.00000 0.01056
Ba4 -0.01137 0.00000 0.01758
Au1 0.00110 0.00000 0.00211
Au2 0.00053 0.00000 0.00065

F1 moved by 0.00260 0.00000 -0.01477; energy -61521.892941
F1 -0.02564 0.00000 0.06066
F2 0.00434 0.00340 -0.01148
F3 -0.00039 0.00000 0.00203
F4 -0.00025 0.00000 0.00051
F5 -0.00916 0.00000 -0.00457
F6 0.00074 0.00048 -0.00016
F7 0.00095 0.00108 -0.00186
F8 -0.00014 0.00024 0.00019
F9 0.00305 0.00112 0.00249
F10 0.00094 -0.00107 -0.00187
F11 0.00075 -0.00048 -0.00015
F12 0.00434 -0.00340 -0.01148
F13 -0.00014 -0.00024 0.00018
F14 0.00305 -0.00112 0.00250
Ba1 0.00119 0.00000 0.00325
Ba2 0.00334 0.00000 -0.00695
Ba3 0.00222 0.00000 -0.01023
Ba4 0.01243 0.00000 -0.02024
Au1 -0.00192 0.00000 -0.00345
Au2 0.00028 0.00000 0.00065

F2 moved by 0.01439 -0.00423 0.00000; energy -61521.893005
F1 -0.00389 0.00155 -0.00454
F2 -0.05013 0.02397 0.00563
F3 -0.00604 0.00011 -0.00163
F4 -0.00427 -0.00101 0.00006
F5 -0.00303 -0.00257 -0.00529
F6 0.00534 0.00219 0.00231
F7 0.00324 0.00148 0.00197
F8 0.00279 -0.00157 0.00114
F9 0.00440 -0.00243 0.00140
F10 0.00566 -0.00227 0.00280
F11 0.00309 -0.00135 0.00146
F12 -0.01238 -0.01203 -0.00037
F13 0.00381 0.00154 0.00139
F14 0.00325 0.00216 0.00154
Ba1 0.01557 0.00502 -0.00415
Ba2 0.01524 -0.00710 0.01027
Ba3 0.02151 -0.01042 -0.00812
Ba4 0.01195 0.00271 0.00572
Au1 -0.00833 -0.00097 -0.00641
Au2 -0.00780 0.00100 -0.00516

F2 moved by -0.01439 0.00423 0.00000; energy -61521.893011
F1 0.00473 -0.00157 0.00387
F2 0.04978 -0.02253 -0.00467
F3 0.00540 -0.00005 0.00162
F4 0.00486 0.00105 -0.00007
F5 0.00217 0.00259 0.00604
F6 -0.00566 -0.00286 -0.00244
F7 -0.00300 -0.00085 -0.00185
F8 -0.00322 0.00163 -0.00190
F9 -0.00395 0.00233 -0.00066
F10 -0.00534 0.00162 -0.00267
F11 -0.00331 0.00199 -0.00154
F12 0.01237 0.01118 0.00039
F13 -0.00425 -0.00161 -0.00217
F14 -0.00281 -0.00208 -0.00078
Ba1 -0.01600 -0.00539 0.00431
Ba2 -0.01563 0.00751 -0.01087
Ba3 -0.02044 0.00961 0.00743
Ba4 -0.01181 -0.00260 -0.00560
Au1 0.00746 0.00100 0.00506
Au2 0.00865 -0.00097 0.00650

F2 moved by -0.00260 0.00000 0.01477; energy -61521.892841
F1 -0.00588 -0.00436 0.01076
F2 0.01432 0.00043 -0.07543
F3 0.00205 0.00410 0.01226
F4 0.00277 -0.00421 0.01249
F5 -0.00690 0.00449 0.01154
F6 0.00032 0.00035 -0.00174
F7 0.00048 0.00116 -0.00179
F8 -0.00069 0.00081 0.00087
F9 -0.00062 0.00151 0.00279
F10 0.00054 -0.00098 -0.00165
F11 0.00023 -0.00052 -0.00188
F12 0.00185 -0.00042 -0.01046
F13 -0.00110 -0.00160 0.00201
F14 -0.00023 -0.00073 0.00165
Ba1 -0.00982 -0.00757 0.00865
Ba2 0.00551 -0.00652 0.01021
Ba3 -0.00895 0.00698 0.00828
Ba4 0.00616 0.00710 0.01092
Au1 -0.00047 0.00006 -0.00045
Au2 0.00042 -0.00007 0.00095

F3 moved by 0.01439 -0.00423 0.00000; energy -61521.893089
F1 -0.00021 -0.00098 -0.00037
F2 -0.00538 0.00189 0.00019
F3 -0.04316 0.00794 -0.00964
F4 0.00678 0.00065 -0.00685
F5 -0.00388 -0.00171 0.00028
F6 0.00174 -0.00003 -0.00081
F7 0.00412 0.00142 0.00336
F8 0.00390 -0.00457 0.00361
F9 0.00336 -0.00194 0.00073
F10 0.00438 -0.00173 0.00368
F11 0.00175 -0.00007 -0.00071
F12 -0.00506 -0.00284 0.00266
F13 0.00251 0.00327 0.00248
F14 0.00343 0.00201 0.00074
Ba1 0.01035 -0.00151 0.00025
Ba2 0.01438 -0.00161 0.00191
Ba3 0.01911 -0.00137 0.00437
Ba4 -0.00267 0.00049 0.00187
Au1 -0.00894 -0.00031 -0.00300
Au2 -0.00651 0.00100 -0.00478

F3 moved by -0.01439 0.00423 0.00000; energy -61521.893105
F1 0.00105 0.00094 -0.00031
F2 0.00524 -0.00109 -0.00026
F3 0.04099 -0.00818 0.00890
F4 -0.00604 -0.00062 0.00676
F5 0.00295 0.00169 0.00040
F6 -0.00196 -0.00058 0.00076
F7 -0.00386 -0.00081 -0.00323
F8 -0.00439 0.00472 -0.00446
F9 -0.00290 0.00185 0.00003
F10 -0.00415 0.00114 -0.00357
F11 -0.00193 0.00068 0.00066
F12 0.00491 0.00203 -0.00265
F13 -0.00292 -0.00335 -0.00326
F14 -0.00296 -0.00191 0.00003
Ba1 -0.01040 0.00152 -0.00039
Ba2 -0.01448 0.00178 -0.00175
Ba3 -0.01737 0.00141 -0.00341
Ba4 0.00287 -0.00048 -0.00193
Au1 0.00804 0.00033 0.00157
Au2 0.00731 -0.00104 0.00608

F3 moved by -0.00260 0.00000 0.01477; energy -61521.892933
F1 0.00106 0.00000 -0.00230
F2 0.00023 0.00312 0.01201
F3 -0.00241 0.00000 -0.06549
F4 -0.00775 0.00000 0.00063
F5 -0.00116 0.00000 -0.00027
F6 -0.00081 -0.00085 0.00278
F7 0.00091 0.00089 0.00143
F8 0.00212 -0.00214 -0.00039
F9 0.00050 -0.00009 -0.00027
F10 0.00091 -0.00089 0.00142
F11 -0.00080 0.00084 0.00279
F12 0.00022 -0.00312 0.01202
F13 0.00211 0.00214 -0.00040
F14 0.00050 0.00009 -0.00026
Ba1 0.00400 0.00000 0.02329
Ba2 -0.00207 0.00000 0.01038
Ba3 -0.00002 0.00000 0.00732
Ba4 0.00223 0.00000 -0.00235
Au1 0.00180 0.00000 -0.00051
Au2 -0.00158 0.00000 -0.00183

F3 moved by 0.00260 0.00000 -0.01477; energy -61521.892920
F1 -0.00021 0.00000 0.00164
F2 -0.00003 -0.00210 -0.01194
F3 0.00138 0.00000 0.06791
F4 0.00853 0.00000 -0.00048
F5 0.00026 0.00000 0.00102
F6 0.00048 0.00025 -0.00294
F7 -0.00066 -0.00023 -0.00134
F8 -0.00258 0.00222 -0.00034
F9 -0.00007 0.00003 0.00104
F10 -0.00067 0.00023 -0.00135
F11 0.00049 -0.00025 -0.00294
F12 -0.00004 0.00210 -0.01194
F13 -0.00258 -0.00223 -0.00035
F14 -0.00006 -0.00003 0.00104
Ba1 -0.00400 0.00000 -0.02642
Ba2 0.00196 0.00000 -0.01017
Ba3 0.00014 0.00000 -0.00702
Ba4 -0.00219 0.00000 0.00218
Au1 -0.00260 0.00000 -0.00077
Au2 0.00245 0.00000 0.00319

F6 moved by 0.00000 0.01500 0.00000; energy -61521.892077
F1 0.00420 -0.00057 -0.00048
F2 0.00232 -0.00062 0.00109
F3 0.00000 0.00017 -0.00054
F4 0.00164 0.00055 0.00084
F5 0.00139 0.00027 -0.00008
F6 -0.09200 -0.17709 -0.08019
F7 -0.00083 -0.00075 -0.00022
F8 -0.00110 -0.00065 -0.00028
F9 -0.00144 -0.00828 -0.00136
F10 -0.00044 0.00094 -0.00096
F11 0.00000 0.02033 0.00118
F12 0.00147 0.00048 0.00112
F13 -0.00105 0.00107 0.00034
F14 0.01037 -0.00385 0.00981
Ba1 -0.00519 0.00582 -0.00684
Ba2 0.00049 0.00173 -0.00145
Ba3 -0.00379 -0.00108 0.00250
Ba4 -0.00312 0.00091 -0.00299
Au1 0.08358 0.16261 0.07910
Au2 0.00348 -0.00199 -0.00060

F6 moved by 0.00000 -0.01500 0.00000; energy -61521.892053
F1 -0.00330 0.00058 -0.00018
F2 -0.00234 0.00143 -0.00109
F3 -0.00068 -0.00017 0.00045
F4 -0.00101 -0.00057 -0.00076
F5 -0.00228 -0.00026 0.00074
F6 0.09791 0.18326 0.08625
F7 0.00111 0.00137 0.00030
F8 0.00067 0.00070 -0.00048
F9 0.00189 0.00841 0.00215
F10 0.00069 -0.00158 0.00106
F11 -0.00039 -0.01976 -0.00142
F12 -0.00149 -0.00130 -0.00111
F13 0.00060 -0.00114 -0.00113
F14 -0.01042 0.00386 -0.00952
Ba1 0.00533 -0.00587 0.00684
Ba2 -0.00040 -0.00163 0.00145
Ba3 0.00387 0.00110 -0.00230
Ba4 0.00322 -0.00092 0.00292
Au1 -0.09036 -0.16957 -0.08614
Au2 -0.00263 0.00205 0.00198

F6 moved by -0.00260 0.00000 0.01477; energy -61521.892814
F1 0.00031 -0.00001 -0.00011
F2 0.00163 0.00105 -0.00149
F3 -0.00141 0.00017 0.00275
F4 0.00315 0.00050 0.00180
F5 0.00060 0.00002 0.00258
F6 -0.04893 -0.06470 -0.09011
F7 -0.00278 0.00023 0.00023
F8 -0.00097 0.00021 0.00375
F9 0.00129 0.00116 0.00218
F10 -0.00070 0.00059 -0.00089
F11 -0.00457 -0.00091 -0.00658
F12 0.00118 -0.00115 -0.00170
F13 -0.00055 0.00064 0.00169
F14 0.01089 0.00726 -0.00968
Ba1 -0.00026 -0.00221 0.00268
Ba2 -0.00649 -0.00535 0.00547
Ba3 -0.00212 -0.00062 0.00221
Ba4 -0.00182 0.00055 -0.00275
Au1 0.04965 0.06495 0.08944
Au2 0.00188 -0.00239 -0.00148

F6 moved by 0.00260 0.00000 -0.01477; energy -61521.892815
F1 0.00061 0.00001 -0.00055
F2 -0.00162 -0.00022 0.00147
F3 0.00077 -0.00017 -0.00282
F4 -0.00246 -0.00049 -0.00169
F5 -0.00148 -0.00003 -0.00188
F6 0.05037 0.06619 0.09026
F7 0.00295 0.00041 -0.00013
F8 0.00050 -0.00013 -0.00445
F9 -0.00088 -0.00132 -0.00141
F10 0.00093 -0.00120 0.00096
F11 0.00438 0.00158 0.00645
F12 -0.00118 0.00031 0.00169
F13 0.00009 -0.00070 -0.00244
F14 -0.01074 -0.00751 0.01060
Ba1 0.00039 0.00205 -0.00269
Ba2 0.00675 0.00557 -0.00550
Ba3 0.00212 0.00062 -0.00197
Ba4 0.00188 -0.00055 0.00262
Au1 -0.05235 -0.06678 -0.09141
Au2 -0.00100 0.00237 0.00289

F6 moved by 0.01439 -0.00423 0.00000; energy -61521.892912
F1 0.00417 -0.00030 -0.00029
F2 0.00489 0.00071 0.00110
F3 0.00145 -0.00006 -0.00022
F4 0.00410 0.00031 0.00132
F5 0.00063 -0.00032 -0.00005
F6 -0.08200 -0.04004 -0.04380
F7 0.00358 -0.00032 -0.00206
F8 -0.00273 0.00084 -0.00121
F9 0.00299 0.00380 0.00232
F10 0.00089 -0.00013 -0.00036
F11 -0.00980 -0.00555 -0.00643
F12 0.00275 -0.00054 0.00059
F13 -0.00270 -0.00103 -0.00110
F14 -0.00792 0.01095 0.00750
Ba1 0.00466 -0.00263 0.00273
Ba2 0.00631 0.00249 -0.00193
Ba3 -0.00807 -0.00009 0.00054
Ba4 -0.00619 0.00010 -0.00287
Au1 0.07871 0.03164 0.04212
Au2 0.00427 0.00016 0.00210

F6 moved by -0.01439 0.00423 0.00000; energy -61521.892916
F1 -0.00324 0.00030 -0.00037
F2 -0.00480 0.00013 -0.00108
F3 -0.00205 0.00006 0.00011
F4 -0.00341 -0.00031 -0.00122
F5 -0.00152 0.00031 0.00071
F6 0.08138 0.04046 0.04423
F7 -0.00345 0.00095 0.00224
F8 0.00227 -0.00077 0.00044
F9 -0.00261 -0.00403 -0.00167
F10 -0.00063 -0.00050 0.00044
F11 0.00950 0.00612 0.00640
F12 -0.00273 -0.00030 -0.00058
F13 0.00223 0.00096 0.00032
F14 0.00849 -0.01121 -0.00689
Ba1 -0.00451 0.00246 -0.00267
Ba2 -0.00617 -0.00229 0.00189
Ba3 0.00803 0.00009 -0.00030
Ba4 0.00622 -0.00009 0.00273
Au1 -0.07954 -0.03218 -0.04404
Au2 -0.00345 -0.00015 -0.00070

F8 moved by 0.00000 0.01500 0.00000; energy -61521.891973
F1 -0.00004 0.00007 -0.00063
F2 -0.00195 -0.00050 0.00044
F3 -0.00444 0.00235 -0.00297
F4 -0.00168 -0.00013 -0.00037
F5 0.00215 0.00068 -0.00038
F6 0.00051 -0.00098 0.00024
F7 0.00176 -0.00813 0.00160
F8 0.10356 -0.19377 0.09890
F9 0.00180 -0.00176 0.00009
F10 -0.01056 -0.00414 -0.00955
F11 0.00059 0.00142 -0.00061
F12 -0.00207 0.00100 0.00120
F13 -0.00071 0.01855 -0.00195
F14 0.00102 0.00147 0.00140
Ba1 0.00153 0.00010 -0.00022
Ba2 0.00396 0.00394 0.00424
Ba3 0.00280 0.00119 0.00285
Ba4 0.00268 -0.00133 -0.00173
Au1 -0.00334 -0.00210 0.00036
Au2 -0.09757 0.18203 -0.09289

F8 moved by 0.00000 -0.01500 0.00000; energy -61521.892009
F1 0.00092 -0.00006 -0.00004
F2 0.00193 0.00134 -0.00045
F3 0.00385 -0.00238 0.00292
F4 0.00233 0.00012 0.00047
F5 -0.00307 -0.00073 0.00104
F6 -0.00076 0.00037 -0.00032
F7 -0.00150 0.00856 -0.00148
F8 -0.09732 0.18641 -0.09297
F9 -0.00130 0.00173 0.00063
F10 0.01027 0.00358 0.00913
F11 -0.00083 -0.00079 0.00051
F12 0.00205 -0.00186 -0.00122
F13 0.00012 -0.01860 0.00103
F14 -0.00056 -0.00139 -0.00062
Ba1 -0.00142 -0.00018 -0.00006
Ba2 -0.00389 -0.00388 -0.00395
Ba3 -0.00274 -0.00117 -0.00258
Ba4 -0.00253 0.00130 0.00160
Au1 0.00246 0.00202 -0.00169
Au2 0.09197 -0.17439 0.08808

F8 moved by -0.00260 0.00000 0.01477; energy -61521.892794
F1 0.00171 -0.00019 -0.00066
F2 0.00083 -0.00022 0.00150
F3 0.00263 -0.00161 0.00004
F4 0.00012 -0.00002 -0.00070
F5 -0.00230 -0.00103 -0.00157
F6 -0.00044 -0.00006 0.00413
F7 0.00123 -0.00108 0.00185
F8 -0.04787 0.07593 -0.09243
F9 -0.00687 -0.00058 0.00340
F10 0.01110 -0.00786 -0.00998
F11 -0.00015 -0.00056 0.00209
F12 0.00070 0.00094 0.00269
F13 -0.00493 0.00135 -0.00693
F14 -0.00056 -0.00084 -0.00034
Ba1 -0.00473 0.00316 0.00352
Ba2 -0.00181 0.00037 0.00088
Ba3 -0.00138 -0.00078 -0.00221
Ba4 -0.00151 0.00072 0.00193
Au1 -0.00054 0.00245 -0.00374
Au2 0.05476 -0.07009 0.09653

F8 moved by 0.00260 0.00000 -0.01477; energy -61521.892805
F1 -0.00080 0.00020 -0.00001
F2 -0.00082 0.00105 -0.00148
F3 -0.00322 0.00158 -0.00012
F4 0.00054 0.00001 0.00078
F5 0.00137 0.00101 0.00224
F6 0.00019 -0.00058 -0.00423
F7 -0.00101 0.00180 -0.00175
F8 0.04949 -0.07808 0.09176
F9 0.00708 0.00049 -0.00257
F10 -0.01117 0.00756 0.01018
F11 -0.00009 0.00118 -0.00215
F12 -0.00070 -0.00175 -0.00266
F13 0.00453 -0.00144 0.00612
F14 0.00099 0.00089 0.00109
Ba1 0.00491 -0.00328 -0.00379
Ba2 0.00182 -0.00028 -0.00064
Ba3 0.00140 0.00077 0.00241
Ba4 0.00158 -0.00072 -0.00201
Au1 -0.00034 -0.00244 0.00244
Au2 -0.05575 0.07203 -0.09562

F8 moved by 0.01439 -0.00423 0.00000; energy -61521.892035
F1 0.00332 -0.00004 0.00016
F2 0.00357 0.00073 -0.00006
F3 0.00432 -0.00313 0.00373
F4 0.00407 0.00014 0.00101
F5 0.00841 0.00476 -0.00057
F6 -0.00308 -0.00098 -0.00134
F7 0.00200 0.00107 0.00108
F8 -0.14783 0.14580 -0.09276
F9 0.00596 0.00194 -0.00515
F10 -0.00223 -0.00891 0.01199
F11 -0.00303 0.00081 -0.00069
F12 0.00471 -0.00107 -0.00048
F13 -0.00880 -0.00493 -0.00604
F14 0.00001 -0.00112 -0.00066
Ba1 0.00387 -0.00166 -0.00086
Ba2 0.00024 -0.00127 -0.00285
Ba3 -0.00701 -0.00101 -0.00304
Ba4 -0.00910 0.00112 0.00054
Au1 0.00632 0.00065 0.00065
Au2 0.13427 -0.13288 0.09532

F8 moved by -0.01439 0.00423 0.00000; energy -61521.892009
F1 -0.00242 0.00005 -0.00082
F2 -0.00355 0.00012 0.00003
F3 -0.00488 0.00305 -0.00371
F4 -0.00339 -0.00015 -0.00089
F5 -0.00916 -0.00464 0.00121
F6 0.00279 0.00034 0.00121
F7 -0.00175 -0.00044 -0.00099
F8 0.15167 -0.15415 0.09906
F9 -0.00572 -0.00202 0.00608
F10 0.00245 0.00887 -0.01249
F11 0.00276 -0.00016 0.00057
F12 -0.00466 0.00020 0.00043
F13 0.00841 0.00474 0.00541
F14 0.00048 0.00120 0.00143
Ba1 -0.00333 0.00130 0.00034
Ba2 -0.00020 0.00131 0.00304
Ba3 0.00702 0.00103 0.00330
Ba4 0.00913 -0.00114 -0.00070
Au1 -0.00721 -0.00070 -0.00194
Au2 -0.13843 0.14119 -0.10057

Ba1 moved by 0.01439 -0.00423 0.00000; energy -61521.892533
F1 -0.00026 0.00054 -0.00162
F2 0.01639 0.00704 -0.00442
F3 0.01006 -0.00152 0.00570
F4 0.01951 -0.00136 0.00358
F5 0.01441 -0.00142 0.00083
F6 0.00310 -0.00690 0.00064
F7 -0.00889 -0.00306 -0.00342
F8 0.00390 0.00160 -0.00504
F9 -0.00583 0.00231 -0.00184
F10 -0.00913 0.00366 -0.00382
F11 0.00265 0.00368 -0.00055
F12 0.02122 -0.01210 -0.00812
F13 0.00320 -0.00161 -0.00346
F14 -0.00623 -0.00297 -0.00234
Ba1 -0.11712 0.02063 0.00448
Ba2 -0.02073 -0.00484 -0.01451
Ba3 0.01494 0.00149 0.00217
Ba4 0.02394 -0.00470 0.00773
Au1 0.01403 0.00246 0.01160
Au2 0.02085 -0.00292 0.01239

Ba1 moved by -0.01439 0.00423 0.00000; energy -61521.892544
F1 0.00123 -0.00052 0.00094
F2 -0.01590 -0.00579 0.00401
F3 -0.01068 0.00151 -0.00575
F4 -0.01697 0.00142 -0.00271
F5 -0.01528 0.00123 -0.00010
F6 -0.00362 0.00649 -0.00113
F7 0.00913 0.00367 0.00353
F8 -0.00498 -0.00115 0.00463
F9 0.00623 -0.00234 0.00256
F10 0.00936 -0.00430 0.00392
F11 -0.00302 -0.00311 0.00030
F12 -0.02002 0.01035 0.00707
F13 -0.00398 0.00131 0.00282
F14 0.00664 0.00301 0.00308
Ba1 0.11488 -0.02019 -0.00402
Ba2 0.02067 0.00483 0.01453
Ba3 -0.01499 -0.00145 -0.00199
Ba4 -0.02386 0.00451 -0.00777
Au1 -0.01481 -0.00252 -0.01293
Au2 -0.02004 0.00306 -0.01100

Ba1 moved by -0.00260 0.00000 0.01477; energy -61521.892528
F1 -0.00111 0.00000 -0.00375
F2 -0.00907 -0.00707 0.00813
F3 -0.00198 0.00000 0.02539
F4 0.00109 0.00000 0.00742
F5 -0.00401 0.00000 0.01056
F6 -0.00002 -0.00603 0.00257
F7 0.00290 0.00336 0.00299
F8 -0.00170 -0.00023 0.00394
F9 -0.00112 0.00216 -0.00191
F10 0.00289 -0.00335 0.00299
F11 -0.00002 0.00603 0.00257
F12 -0.00908 0.00707 0.00814
F13 -0.00170 0.00022 0.00394
F14 -0.00112 -0.00216 -0.00191
Ba1 0.02499 0.00000 -0.11603
Ba2 -0.00230 0.00000 0.03746
Ba3 -0.00038 0.00000 0.01757
Ba4 -0.00073 0.00000 -0.01299
Au1 0.01012 0.00000 0.01256
Au2 -0.00766 0.00000 -0.00966

Ba1 moved by 0.00260 0.00000 -0.01477; energy -61521.892540
F1 0.00194 0.00000 0.00313
F2 0.00991 0.00849 -0.00876
F3 0.00112 0.00000 -0.02237
F4 -0.00028 0.00000 -0.00719
F5 0.00315 0.00000 -0.00975
F6 -0.00049 0.00562 -0.00300
F7 -0.00265 -0.00271 -0.00292
F8 0.00103 0.00044 -0.00459
F9 0.00156 -0.00223 0.00270
F10 -0.00266 0.00271 -0.00293
F11 -0.00048 -0.00563 -0.00300
F12 0.00990 -0.00849 -0.00875
F13 0.00102 -0.00045 -0.00459
F14 0.00156 0.00223 0.00270
Ba1 -0.02571 0.00000 0.11402
Ba2 0.00218 0.00000 -0.03738
Ba3 0.00076 0.00000 -0.01731
Ba4 0.00065 0.00000 0.01291
Au1 -0.01108 0.00000 -0.01396
Au2 0.00858 0.00000 0.01104

Ba2 moved by 0.01439 -0.00423 0.00000; energy -61521.892526
F1 0.02609 -0.00135 0.00052
F2 0.01533 -0.00820 0.01069
F3 0.01410 -0.00183 0.00051
F4 -0.00242 0.00049 0.00175
F5 0.01375 -0.00159 -0.00893
F6 0.00522 -0.00050 -0.00386
F7 -0.00708 -0.00299 -0.00319
F8 0.00110 0.00268 -0.00206
F9 -0.00838 0.00284 -0.00284
F10 -0.00689 0.00248 -0.00285
F11 0.00673 -0.00035 -0.00654
F12 0.01225 0.00338 0.00598
F13 0.00094 -0.00483 -0.00196
F14 -0.00794 -0.00211 -0.00235
Ba1 -0.02071 -0.00483 -0.00590
Ba2 -0.11774 0.02134 -0.00312
Ba3 0.02389 -0.00470 0.00370
Ba4 0.01670 0.00143 -0.00204
Au1 0.01962 -0.00347 0.00951
Au2 0.01541 0.00212 0.01298

Ba2 moved by -0.01439 0.00423 0.00000; energy -61521.892536
F1 -0.02252 0.00143 -0.00132
F2 -0.01491 0.00855 -0.00990
F3 -0.01475 0.00156 -0.00066
F4 0.00312 -0.00048 -0.00159
F5 -0.01457 0.00161 0.00924
F6 -0.00583 -0.00041 0.00396
F7 0.00732 0.00361 0.00326
F8 -0.00165 -0.00264 0.00118
F9 0.00882 -0.00290 0.00361
F10 0.00710 -0.00308 0.00290
F11 -0.00769 0.00146 0.00695
F12 -0.01214 -0.00407 -0.00578
F13 -0.00160 0.00491 0.00093
F14 0.00837 0.00215 0.00312
Ba1 0.02070 0.00483 0.00575
Ba2 0.11586 -0.02107 0.00243
Ba3 -0.02391 0.00451 -0.00338
Ba4 -0.01670 -0.00140 0.00173
Au1 -0.02051 0.00361 -0.01081
Au2 -0.01451 -0.00218 -0.01162

Ba2 moved by -0.00260 0.00000 0.01477; energy -61521.892580
F1 -0.00307 0.00000 0.00662
F2 0.00614 -0.00735 0.01100
F3 -0.00101 0.00000 0.01039
F4 0.00275 0.00000 -0.00220
F5 -0.00596 0.00000 0.01889
F6 -0.00385 -0.00196 0.00608
F7 -0.00232 -0.00204 -0.00273
F8 -0.00234 0.00333 0.00022
F9 0.00189 -0.00213 0.00291
F10 -0.00233 0.00204 -0.00274
F11 -0.00384 0.00196 0.00609
F12 0.00614 0.00735 0.01100
F13 -0.00235 -0.00333 0.00021
F14 0.00190 0.00213 0.00291
Ba1 -0.01120 0.00000 0.03573
Ba2 0.01758 0.00000 -0.10995
Ba3 0.00358 0.00000 -0.01212
Ba4 -0.00474 0.00000 0.01612
Au1 -0.00922 0.00000 -0.01118
Au2 0.01226 0.00000 0.01274

Ba2 moved by 0.00260 0.00000 -0.01477; energy -61521.892570
F1 0.00413 0.00000 -0.00736
F2 -0.00558 0.00760 -0.01015
F3 0.00045 0.00000 -0.01061
F4 -0.00215 0.00000 0.00224
F5 0.00593 0.00000 -0.02103
F6 0.00322 0.00106 -0.00598
F7 0.00257 0.00268 0.00286
F8 0.00180 -0.00338 -0.00121
F9 -0.00145 0.00206 -0.00217
F10 0.00257 -0.00267 0.00285
F11 0.00323 -0.00106 -0.00597
F12 -0.00559 -0.00760 -0.01014
F13 0.00180 0.00338 -0.00121
F14 -0.00144 -0.00206 -0.00216
Ba1 0.01113 0.00000 -0.03597
Ba2 -0.01897 0.00000 0.11149
Ba3 -0.00369 0.00000 0.01226
Ba4 0.00516 0.00000 -0.01615
Au1 0.00838 0.00000 0.00983
Au2 -0.01151 0.00000 -0.01142

Au1 moved by 0.01439 -0.00423 0.00000; energy -61521.889760
F1 -0.01298 -0.00103 -0.00124
F2 -0.00776 -0.00014 -0.00142
F3 -0.00881 -0.00032 0.00061
F4 -0.00662 0.00102 -0.00315
F5 -0.00585 0.00019 -0.00049
F6 0.08053 0.03720 0.04571
F7 0.00495 0.00383 0.00301
F8 0.00570 -0.00218 -0.00012
F9 0.13292 -0.13658 0.09458
F10 0.00472 -0.00268 0.00157
F11 0.12909 -0.13436 0.09464
F12 -0.00835 0.00014 -0.00148
F13 0.00577 0.00332 0.00124
F14 0.08428 0.03972 0.04799
Ba1 0.01439 0.00250 0.01275
Ba2 0.02000 -0.00356 -0.00496
Ba3 0.02048 -0.00297 -0.00422
Ba4 0.01501 0.00215 0.01414
Au1 -0.44896 0.19978 -0.29857
Au2 -0.01850 -0.00604 -0.00059

Au1 moved by -0.01439 0.00423 0.00000; energy -61521.889773
F1 0.01396 0.00104 0.00057
F2 0.00778 0.00097 0.00140
F3 0.00818 0.00031 -0.00068
F4 0.00719 -0.00103 0.00322
F5 0.00498 -0.00020 0.00118
F6 -0.08044 -0.03594 -0.04430
F7 -0.00474 -0.00318 -0.00287
F8 -0.00614 0.00223 -0.00062
F9 -0.13731 0.14579 -0.10150
F10 -0.00448 0.00206 -0.00150
F11 -0.12450 0.12622 -0.08725
F12 0.00835 -0.00097 0.00147
F13 -0.00618 -0.00341 -0.00207
F14 -0.08395 -0.04153 -0.04861
Ba1 -0.01446 -0.00249 -0.01299
Ba2 -0.02014 0.00352 0.00511
Ba3 -0.02041 0.00301 0.00440
Ba4 -0.01492 -0.00215 -0.01429
Au1 0.44783 -0.20032 0.29732
Au2 0.01939 0.00604 0.00199

Au1 moved by -0.00260 0.00000 0.01477; energy -61521.890843
F1 -0.00505 0.00000 0.00122
F2 -0.00446 0.00035 -0.00053
F3 -0.00115 0.00000 -0.00046
F4 -0.00403 0.00000 -0.00290
F5 -0.00260 0.00000 -0.00006
F6 0.05069 0.06740 0.09045
F7 0.00031 -0.00146 -0.00231
F8 0.00036 0.00157 -0.00342
F9 0.05326 -0.07114 0.09604
F10 0.00031 0.00147 -0.00231
F11 0.05070 -0.06740 0.09046
F12 -0.00447 -0.00035 -0.00052
F13 0.00036 -0.00157 -0.00342
F14 0.05327 0.07114 0.09605
Ba1 0.01000 0.00000 0.01298
Ba2 0.00672 0.00000 -0.00763
Ba3 0.00837 0.00000 -0.00740
Ba4 0.00993 0.00000 0.01173
Au1 -0.22502 0.00000 -0.38743
Au2 0.00252 0.00000 0.01945

Au1 moved by 0.00260 0.00000 -0.01477; energy -61521.890862
F1 0.00592 0.00000 -0.00188
F2 0.00449 0.00049 0.00054
F3 0.00047 0.00000 0.00034
F4 0.00462 0.00000 0.00294
F5 0.00171 0.00000 0.00074
F6 -0.04808 -0.06508 -0.08981
F7 -0.00010 0.00213 0.00250
F8 -0.00074 -0.00145 0.00253
F9 -0.05570 0.07412 -0.09581
F10 -0.00011 -0.00213 0.00249
F11 -0.04807 0.06508 -0.08980
F12 0.00449 -0.00049 0.00054
F13 -0.00075 0.00145 0.00253
F14 -0.05569 -0.07412 -0.09581
Ba1 -0.00996 0.00000 -0.01332
Ba2 -0.00689 0.00000 0.00789
Ba3 -0.00825 0.00000 0.00750
Ba4 -0.00992 0.00000 -0.01174
Au1 0.22422 0.00000 0.38575
Au2 -0.00167 0.00000 -0.01811
```

The force constants are Φ(iα, jβ) = −ΔF(jβ)/Δu(iα), with the forces at rest taken off. In the first cell the force on F1 changes by -0.05973 eV/Å along its shift, so its spring that way is 0.05973/0.015 = 3.982 eV/Å² from this one sense. The two senses are averaged, and symmetry supplies the other atoms.

An exact Φ is symmetric, and each row sums to zero over the atoms, since moving the whole crystal costs nothing. The raw one is asymmetric by 0.00079 eV/Å² in root mean square and 0.0076 at most, and its sums miss zero by up to 0.00083. Both faults were taken out. That repair, weighted by the masses and applied to a mode's eigenvector, measures the mode's noise, which is taken as no less than the root-mean-square asymmetry divided by the mode's mean mass, weighted by the squared displacements. For the lowest mode its size is 0.000107 eV/Å²/amu, which is worth 521.47 × √0.000107 = 5.4 cm⁻¹. A mode whose frequency is under its own noise can't be told from zero.

Each site's own block of Φ gives the springs that hold it when all other atoms stand still, and the frequencies at which it would rattle alone:

| Site | Atoms | Principal springs (eV/Å²) | Lone frequencies (cm⁻¹) |
| --- | --- | --- | --- |
| F1 | 2 | 1.84 3.03 5.07 | 162 208 270 |
| F2 | 2 | 3.39 5.12 5.50 | 220 271 280 |
| F3 | 2 | 1.91 2.71 4.84 | 165 197 263 |
| F6 | 4 | 2.50 3.60 20.38 | 189 227 540 |
| F8 | 4 | 2.76 3.54 21.88 | 199 225 560 |
| Ba1 | 2 | 4.82 7.56 8.24 | 98 122 128 |
| Ba2 | 2 | 5.01 7.47 8.17 | 100 122 127 |
| Au1 | 2 | 9.78 47.29 51.19 | 116 256 266 |

### The modes

Dividing Φ by the square roots of the two masses gives the dynamical matrix, whose eigenvalues are the squared frequencies. Three are the crystal's rigid translations, which leaves 57 optical modes. The matrix was first split by the point group's representations, so that each mode has a label however close two frequencies lie. By symmetry the optical modes are 17Ag + 13Bg, allowed in Raman spectra alone; 11Au + 16Bu, allowed in infrared spectra alone.

For the highest mode the eigenvalue is 1.3692 eV/Å²/amu, and 521.47 × √1.3692 = 610.2 cm⁻¹. These are transverse frequencies, without the field of a long polar wave. The number of atoms that take part is the inverse of the sum of the squares of their shares of the kinetic energy.

| Mode | cm⁻¹ | THz | Symmetry | Allowed in | Atoms taking part | Kinetic energy and motion |
| --- | --- | --- | --- | --- | --- | --- |
| 1 | 52.7 | 1.58 | Bg | Raman | 4.1 | Au 68%, F 27%; shifts AuF₄ groups |
| 2 | 58.6 | 1.76 | Ag | Raman | 4.6 | Au 64%, F 22%; shifts AuF₄ groups |
| 3 | 61.1 | 1.83 | Au | infrared | 8.5 | Au 40%, Ba 37%, F 23% |
| 4 | 62.1 | 1.86 | Bu | infrared | 7.6 | Au 44%, Ba 36%, F 20% |
| 5 | 71.0 | 2.13 | Bg | Raman | 9.5 | Ba 59%, F 39% |
| 6 | 75.2 | 2.25 | Ag | Raman | 3.5 | Au 74%, F 18%; shifts AuF₄ groups |
| 7 | 86.8 | 2.60 | Bg | Raman | 4.8 | Ba 90% |
| 8 | 86.8 | 2.60 | Ag | Raman | 4.9 | Ba 90% |
| 9 | 91.9 | 2.76 | Bu | infrared | 7.4 | Au 43%, Ba 41%, F 17% |
| 10 | 94.1 | 2.82 | Au | infrared | 9.9 | F 92%; turns AuF₄ groups |
| 11 | 97.6 | 2.92 | Ag | Raman | 6.3 | Ba 75%, Au 18% |
| 12 | 104.0 | 3.12 | Bu | infrared | 5.2 | Ba 87% |
| 13 | 105.2 | 3.15 | Au | infrared | 11.2 | F 80%, Ba 18%; turns AuF₄ groups |
| 14 | 107.2 | 3.22 | Bg | Raman | 13.1 | F 63%, Ba 37%; turns AuF₄ groups |
| 15 | 117.3 | 3.52 | Bu | infrared | 5.1 | Ba 88% |
| 16 | 126.3 | 3.79 | Au | infrared | 6.4 | Ba 76%, F 23% |
| 17 | 132.8 | 3.98 | Bu | infrared | 13.3 | F 89%; turns AuF₄ groups |
| 18 | 135.2 | 4.05 | Bg | Raman | 5.3 | F 100% |
| 19 | 138.4 | 4.15 | Ag | Raman | 6.9 | Ba 74%, F 24% |
| 20 | 147.1 | 4.41 | Au | infrared | 5.7 | F 90% |
| 21 | 155.3 | 4.66 | Ag | Raman | 4.2 | Ba 97% |
| 22 | 156.2 | 4.68 | Bg | Raman | 7.0 | F 98% |
| 23 | 159.7 | 4.79 | Bu | infrared | 5.2 | F 96% |
| 24 | 168.4 | 5.05 | Bg | Raman | 10.3 | F 99%; turns AuF₄ groups |
| 25 | 179.6 | 5.39 | Ag | Raman | 12.0 | F 72%, Ba 27%; turns AuF₄ groups |
| 26 | 180.1 | 5.40 | Bu | infrared | 7.4 | F 85% |
| 27 | 193.5 | 5.80 | Au | infrared | 4.8 | F 99% |
| 28 | 197.8 | 5.93 | Bg | Raman | 2.7 | F 95% |
| 29 | 204.8 | 6.14 | Au | infrared | 2.3 | F 96% |
| 30 | 218.1 | 6.54 | Ag | Raman | 3.2 | F 94% |
| 31 | 225.3 | 6.76 | Au | infrared | 9.4 | F 99%; bends AuF₄ groups |
| 32 | 226.2 | 6.78 | Bu | infrared | 9.6 | F 87% |
| 33 | 233.4 | 7.00 | Ag | Raman | 3.4 | F 97% |
| 34 | 234.2 | 7.02 | Bg | Raman | 8.7 | F 96%; bends AuF₄ groups |
| 35 | 234.3 | 7.02 | Bu | infrared | 13.3 | F 83%; bends AuF₄ groups |
| 36 | 244.3 | 7.33 | Ag | Raman | 12.4 | F 94% |
| 37 | 247.7 | 7.43 | Au | infrared | 9.4 | F 92%; bends AuF₄ groups |
| 38 | 248.3 | 7.44 | Bu | infrared | 10.9 | F 98%; bends AuF₄ groups |
| 39 | 255.8 | 7.67 | Ag | Raman | 9.6 | F 95% |
| 40 | 256.4 | 7.69 | Bg | Raman | 8.3 | F 96%; bends AuF₄ groups |
| 41 | 258.6 | 7.75 | Ag | Raman | 4.1 | F 98% |
| 42 | 259.4 | 7.78 | Bg | Raman | 2.6 | F 98% |
| 43 | 264.0 | 7.91 | Bu | infrared | 6.2 | F 92% |
| 44 | 274.6 | 8.23 | Bu | infrared | 11.6 | F 90%; bends AuF₄ groups |
| 45 | 284.4 | 8.53 | Ag | Raman | 11.9 | F 92%; bends AuF₄ groups |
| 46 | 289.3 | 8.67 | Ag | Raman | 10.7 | F 94%; bends AuF₄ groups |
| 47 | 303.8 | 9.11 | Bu | infrared | 14.2 | F 94% |
| 48 | 341.9 | 10.25 | Bu | infrared | 5.5 | F 99% |
| 49 | 348.8 | 10.46 | Ag | Raman | 2.3 | F 99% |
| 50 | 541.5 | 16.23 | Au | infrared | 6.4 | F 98%; stretches Au–F out of phase |
| 51 | 541.7 | 16.24 | Bg | Raman | 6.7 | F 99%; stretches Au–F out of phase |
| 52 | 572.0 | 17.15 | Ag | Raman | 5.9 | F 98%; stretches Au–F |
| 53 | 578.1 | 17.33 | Bu | infrared | 6.3 | F 98%; stretches Au–F symmetrically |
| 54 | 580.0 | 17.39 | Au | infrared | 7.4 | F 85%, Au 15%; stretches Au–F out of phase |
| 55 | 583.2 | 17.48 | Bg | Raman | 7.8 | F 83%, Au 16%; stretches Au–F out of phase |
| 56 | 598.2 | 17.93 | Ag | Raman | 6.6 | F 85%; stretches Au–F out of phase |
| 57 | 610.2 | 18.29 | Bu | infrared | 7.2 | F 85%; stretches Au–F out of phase |

The eigenvectors of the lowest and highest modes follow, weighted by mass and of unit length, with one partner of any degenerate set:

| Atom | 53 cm⁻¹ (Bg) | 59 cm⁻¹ (Ag) | 61 cm⁻¹ (Au) | 598 cm⁻¹ (Ag) | 610 cm⁻¹ (Bu) |
| --- | --- | --- | --- | --- | --- |
| F1 | 0.000 0.051 0.000 | 0.051 0.000 0.043 | 0.000 -0.098 0.000 | 0.007 0.000 -0.005 | 0.034 0.000 -0.003 |
| F2 | -0.024 0.000 -0.001 | 0.000 -0.017 0.000 | 0.000 -0.114 0.000 | 0.000 -0.003 0.000 | 0.041 0.000 0.005 |
| F3 | 0.000 -0.007 0.000 | 0.084 0.000 -0.020 | 0.000 -0.090 0.000 | -0.013 0.000 -0.013 | 0.037 0.000 0.019 |
| F4 | 0.000 0.007 0.000 | -0.084 0.000 0.020 | 0.000 -0.090 0.000 | 0.013 0.000 0.013 | 0.037 0.000 0.019 |
| F5 | 0.000 -0.051 0.000 | -0.051 0.000 -0.043 | 0.000 -0.098 0.000 | -0.007 0.000 0.005 | 0.034 0.000 -0.003 |
| F6 | 0.009 0.138 0.054 | -0.028 -0.009 -0.156 | -0.040 0.108 0.085 | -0.084 -0.114 -0.087 | -0.107 -0.125 -0.092 |
| F7 | -0.009 -0.138 -0.054 | 0.028 0.009 0.156 | -0.040 0.108 0.085 | 0.084 0.114 0.087 | -0.107 -0.125 -0.092 |
| F8 | -0.007 -0.208 -0.027 | 0.039 -0.005 0.151 | -0.037 0.139 0.044 | 0.226 -0.300 0.210 | -0.226 0.289 -0.201 |
| F9 | 0.007 0.208 0.027 | -0.039 0.005 -0.151 | -0.037 0.139 0.044 | -0.226 0.300 -0.210 | -0.226 0.289 -0.201 |
| F10 | 0.009 -0.138 0.054 | 0.028 -0.009 0.156 | 0.040 0.108 -0.085 | 0.084 -0.114 0.087 | -0.107 0.125 -0.092 |
| F11 | -0.009 0.138 -0.054 | -0.028 0.009 -0.156 | 0.040 0.108 -0.085 | -0.084 0.114 -0.087 | -0.107 0.125 -0.092 |
| F12 | 0.024 0.000 0.001 | 0.000 0.017 0.000 | 0.000 -0.114 0.000 | 0.000 0.003 0.000 | 0.041 0.000 0.005 |
| F13 | 0.007 -0.208 0.027 | 0.039 0.005 0.151 | 0.037 0.139 -0.044 | 0.226 0.300 0.210 | -0.226 -0.289 -0.201 |
| F14 | -0.007 0.208 -0.027 | -0.039 -0.005 -0.151 | 0.037 0.139 -0.044 | -0.226 -0.300 -0.210 | -0.226 -0.289 -0.201 |
| Ba1 | 0.000 -0.132 0.000 | -0.163 0.000 -0.103 | 0.000 -0.296 0.000 | -0.002 0.000 -0.010 | -0.017 0.000 -0.003 |
| Ba2 | 0.000 0.073 0.000 | 0.175 0.000 0.007 | 0.000 -0.310 0.000 | -0.002 0.000 0.010 | -0.018 0.000 -0.005 |
| Ba3 | 0.000 0.132 0.000 | 0.163 0.000 0.103 | 0.000 -0.296 0.000 | 0.002 0.000 0.010 | -0.017 0.000 -0.003 |
| Ba4 | 0.000 -0.073 0.000 | -0.175 0.000 -0.007 | 0.000 -0.310 0.000 | 0.002 0.000 -0.010 | -0.018 0.000 -0.005 |
| Au1 | 0.000 0.585 0.000 | -0.057 0.000 -0.564 | 0.000 0.446 0.000 | 0.190 0.000 0.192 | 0.201 0.000 0.183 |
| Au2 | 0.000 -0.585 0.000 | 0.057 0.000 0.564 | 0.000 0.446 0.000 | -0.190 0.000 -0.192 | 0.201 0.000 0.183 |

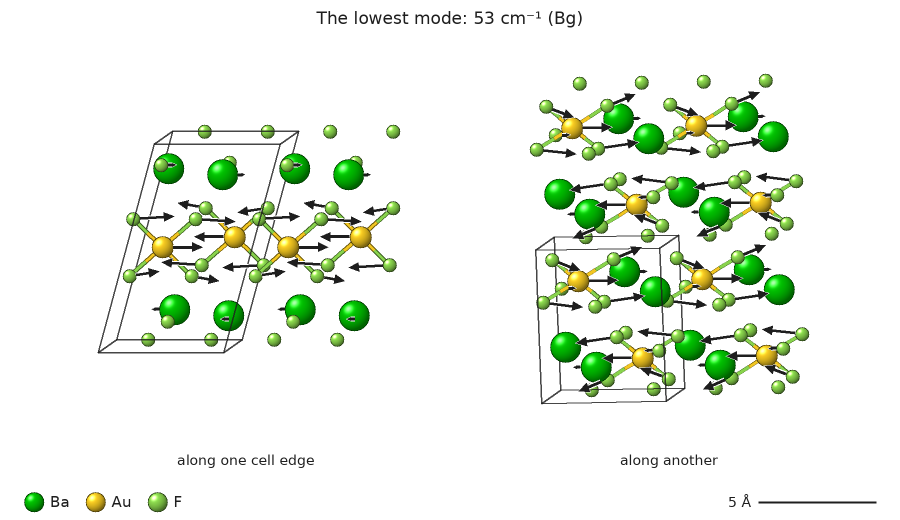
The lowest mode of polymorph S1 of Ba2AuF7, at 53 cm⁻¹ (Bg). Its kinetic energy and motion: Au 68%, F 27%; shifts AuF₄ groups. The arrows give the atoms' displacements, much enlarged and seen along two edges of the cell. Those under 15% of the largest are left out.

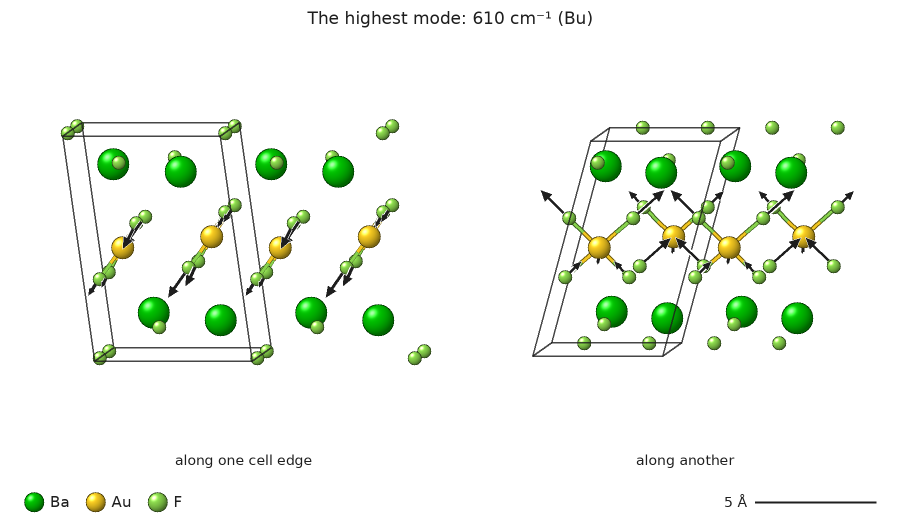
The highest mode of polymorph S1 of Ba2AuF7, at 610 cm⁻¹ (Bu). Its kinetic energy and motion: F 85%; stretches Au–F out of phase. The arrows give the atoms' displacements, much enlarged and seen along two edges of the cell. Those under 15% of the largest are left out.

### Convergence and error bars

To test the settings, a mode was frozen in, by 0.03 Å for the atom that moves most, in both senses. The table has its normal coordinate Q in Å √amu, and the returned forces projected on it, in eV/(Å √amu). The frequency is 521.47 times the root of (F₋ − F₊)/2Q.

| Mode | k-mesh | Cutoff (eV) | Q | F₊ | F₋ | cm⁻¹ |
| --- | --- | --- | --- | --- | --- | --- |
| 147 cm⁻¹ (Au) | 5×4×3 | 500 | 0.28682 | -0.022946 | 0.022946 | 147.50 |
| 147 cm⁻¹ (Au) | 7×5×4 | 500 | 0.28682 | -0.022946 | 0.022946 | 147.50 |
| 147 cm⁻¹ (Au) | 5×4×3 | 650 | 0.28682 | -0.022785 | 0.022785 | 146.98 |
| 610 cm⁻¹ (Bu) | 5×4×3 | 500 | 0.31273 | -0.429872 | 0.429872 | 611.38 |
| 610 cm⁻¹ (Bu) | 7×5×4 | 500 | 0.31273 | -0.429871 | 0.429871 | 611.38 |
| 610 cm⁻¹ (Bu) | 5×4×3 | 650 | 0.31273 | -0.429088 | 0.429088 | 610.83 |

So the mode at 147 cm⁻¹ (Au) moves by 0.00 for the finer mesh, 0.52 for the higher cutoff, 0.36 for freezing the mode in place of single atoms and 0.05 for the noise in the force constants, which add in quadrature to ±0.7 cm⁻¹.

So the mode at 610 cm⁻¹ (Bu) moves by 0.00 for the finer mesh, 0.56 for the higher cutoff, 1.21 for freezing the mode in place of single atoms and 0.03 for the noise in the force constants, which add in quadrature to ±1.4 cm⁻¹.

The error bars are numerical, and rounded up. They leave out the functional's own error, which is usually the larger, and all effects of temperature.

### Against the learned potential

The search for structures calculated the same modes in its learned interatomic potential, which is neither PET-MAD nor PET-OMat, and returned the frequencies in the last column.

| Place | DFT (cm⁻¹) | Potential (cm⁻¹) |
| --- | --- | --- |
| 1 | 53 | 50 |
| 2 | 59 | 58 |
| 3 | 61 | 59 |
| 4 | 62 | 59 |
| 5 | 71 | 74 |
| 6 | 75 | 74 |
| 7 | 87 | 88 |
| 8 | 87 | 88 |
| 9 | 92 | 89 |
| 10 | 94 | 91 |
| 11 | 98 | 98 |
| 12 | 104 | 100 |
| 13 | 105 | 103 |
| 14 | 107 | 108 |
| 15 | 117 | 120 |
| 16 | 126 | 124 |
| 17 | 133 | 131 |
| 18 | 135 | 133 |
| 19 | 138 | 139 |
| 20 | 147 | 143 |
| 21 | 155 | 153 |
| 22 | 156 | 157 |
| 23 | 160 | 165 |
| 24 | 168 | 166 |
| 25 | 180 | 176 |
| 26 | 180 | 186 |
| 27 | 194 | 198 |
| 28 | 198 | 200 |
| 29 | 205 | 208 |
| 30 | 218 | 226 |
| 31 | 225 | 227 |
| 32 | 226 | 231 |
| 33 | 233 | 232 |
| 34 | 234 | 237 |
| 35 | 234 | 242 |
| 36 | 244 | 252 |
| 37 | 248 | 252 |
| 38 | 248 | 257 |
| 39 | 256 | 257 |
| 40 | 256 | 263 |
| 41 | 259 | 264 |
| 42 | 259 | 265 |
| 43 | 264 | 269 |
| 44 | 275 | 281 |
| 45 | 284 | 288 |
| 46 | 289 | 295 |
| 47 | 304 | 310 |
| 48 | 342 | 348 |
| 49 | 349 | 355 |
| 50 | 541 | 559 |
| 51 | 542 | 560 |
| 52 | 572 | 595 |
| 53 | 578 | 598 |
| 54 | 580 | 599 |
| 55 | 583 | 603 |
| 56 | 598 | 618 |
| 57 | 610 | 631 |

Paired in order of frequency, the learned potential's 57 optical modes differ from DFT's by 8 cm⁻¹ in root mean square, and by 23 at most. Above 100 cm⁻¹ the potential is 1.9% higher at the median. Its lowest is 50 cm⁻¹ and its highest 631. Each method is on its own relaxed cell.

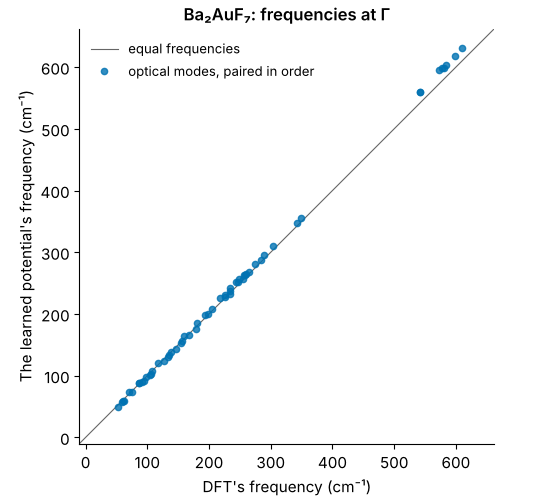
The optical frequencies at Γ of polymorph S1 of Ba2AuF7, in the learned potential against DFT, paired in order of frequency and not by symmetry. An imaginary frequency is drawn as negative.


```
Our DFT code, r²SCAN+rVV10, a relaxation of the cell and the atoms: 20 atoms (C2/m at rest), 5×4×3 k-points, 500 eV, 82 s on 16 CPU threads (Intel(R) Xeon(R) Processor @ 2.30GHz)
Our DFT code, r²SCAN+rVV10, the forces and stress at rest: 20 atoms (C2/m at rest), 5×4×3 k-points, 500 eV, 17 s on 16 CPU threads (Intel(R) Xeon(R) Processor @ 2.30GHz)
Our DFT code, r²SCAN+rVV10, the forces of a displaced cell: 20 atoms (C2/m at rest), 5×4×3 k-points, 500 eV, 28 s (median of 26 runs) on 16 CPU threads (Intel(R) Xeon(R) Processor @ 2.30GHz)
Our DFT code, r²SCAN+rVV10, the forces of a displaced cell: 20 atoms (C2/m at rest), 5×4×3 k-points, 500 eV, 27 s (median of 9 runs) on 16 CPU threads (Intel(R) Xeon(R) Processor)
Our DFT code, r²SCAN+rVV10, the forces of a frozen mode: 20 atoms (C2/m at rest), 5×4×3 k-points, 500 eV, 26 s (median of 4 runs) on 16 CPU threads (Intel(R) Xeon(R) Processor @ 2.30GHz)
Our DFT code, r²SCAN+rVV10, the forces of a frozen mode: 20 atoms (C2/m at rest), 7×5×4 k-points, 500 eV, 43 s (median of 4 runs) on 16 CPU threads (Intel(R) Xeon(R) Processor @ 2.30GHz)
Our DFT code, r²SCAN+rVV10, the forces of a frozen mode: 20 atoms (C2/m at rest), 5×4×3 k-points, 650 eV, 43 s (median of 4 runs) on 16 CPU threads (Intel(R) Xeon(R) Processor @ 2.30GHz)
```

### Limits

Only Γ was calculated, so these modes say nothing of distortions that enlarge the cell. They are harmonic, at 0 K.

## The vibrations under pressure: polymorph S1 of Ba2AuF7

The modes are from r²SCAN+rVV10, in our DFT code.

Pressure shortens bonds and usually raises their frequencies, and a mode that falls instead may point to a coming distortion. The elastic constants and the atoms' shifts under strain, from strained cells, gave the cell and the atoms for a small pressure of each sign. Each of those cells then had its force constants calculated as the relaxed one had, by displacements of 0.015 Å in r²SCAN+rVV10, in our DFT code.

### The squeezed cell

Its vectors, as rows in Å, are:

```
 0.0000   5.3994   0.0000
-1.1312   0.0000   6.4670
 9.1616  -2.6997   0.0090
```

It returned this stress in GPa, positive in tension:

```
-0.5848   0.0000  -0.0017
 0.0000  -0.5875   0.0000
-0.0017   0.0000  -0.5839
```

So its pressure is +0.5842 GPa from the relaxed cell's 0.0012, at a volume -1.20% from it. The largest force left on an atom is 2.0 meV/Å. Its displaced cells returned these forces in eV/Å, with the shifts in Å:

```
at rest
F1 0.00029 0.00000 -0.00032
F2 0.00000 0.00052 0.00000
F3 -0.00026 0.00000 0.00018
F4 0.00026 0.00000 -0.00018
F5 -0.00029 0.00000 0.00032
F6 -0.00016 -0.00117 -0.00115
F7 0.00016 0.00117 0.00115
F8 -0.00088 0.00107 -0.00143
F9 0.00088 -0.00107 0.00143
F10 0.00016 -0.00117 0.00114
F11 -0.00016 0.00117 -0.00114
F12 0.00000 -0.00052 0.00000
F13 -0.00089 -0.00107 -0.00143
F14 0.00089 0.00107 0.00143
Ba1 0.00141 0.00000 0.00028
Ba2 0.00074 0.00000 -0.00009
Ba3 -0.00141 0.00000 -0.00028
Ba4 -0.00074 0.00000 0.00009
Au1 -0.00025 0.00000 -0.00137
Au2 0.00025 0.00000 0.00137

F1 moved by 0.01439 -0.00424 0.00001
F1 -0.06035 0.00841 0.01489
F2 -0.00397 0.00297 -0.00571
F3 -0.00081 -0.00092 0.00067
F4 -0.00313 -0.00168 -0.00142
F5 0.00072 0.00077 0.00876
F6 0.00473 0.00258 -0.00042
F7 0.00180 0.00286 0.00245
F8 0.00187 0.00061 0.00032
F9 0.00914 0.00147 0.00126
F10 0.00164 -0.00302 0.00244
F11 0.00447 -0.00226 -0.00048
F12 -0.00275 -0.00400 -0.00802
F13 0.00185 -0.00065 0.00020
F14 0.01224 -0.00195 0.00115
Ba1 0.00053 0.00053 -0.00135
Ba2 0.02405 -0.00140 0.00077
Ba3 0.01338 -0.00186 -0.00112
Ba4 0.01346 -0.00157 -0.00362
Au1 -0.01378 -0.00108 -0.00915
Au2 -0.00510 0.00020 -0.00164

F1 moved by -0.01439 0.00424 -0.00001
F1 0.06285 -0.00821 -0.01548
F2 0.00413 -0.00194 0.00573
F3 0.00036 0.00096 -0.00032
F4 0.00365 0.00167 0.00110
F5 -0.00125 -0.00080 -0.00825
F6 -0.00509 -0.00497 -0.00183
F7 -0.00154 -0.00054 -0.00019
F8 -0.00365 0.00153 -0.00322
F9 -0.00729 -0.00347 0.00153
F10 -0.00139 0.00069 -0.00017
F11 -0.00481 0.00464 -0.00178
F12 0.00284 0.00303 0.00817
F13 -0.00364 -0.00149 -0.00310
F14 -0.01015 0.00389 0.00162
Ba1 0.00218 -0.00054 0.00189
Ba2 -0.02499 0.00135 -0.00081
Ba3 -0.01623 0.00176 0.00060
Ba4 -0.01495 0.00159 0.00362
Au1 0.01329 0.00103 0.00642
Au2 0.00570 -0.00019 0.00446

F1 moved by -0.00258 0.00000 0.01478
F1 0.02679 0.00000 -0.06016
F2 -0.00466 -0.00276 0.01165
F3 -0.00016 0.00000 -0.00183
F4 0.00079 0.00000 -0.00057
F5 0.00816 0.00000 0.00515
F6 -0.00101 -0.00195 -0.00106
F7 -0.00062 0.00048 0.00309
F8 -0.00096 0.00085 -0.00196
F9 -0.00206 -0.00230 -0.00065
F10 -0.00062 -0.00047 0.00308
F11 -0.00100 0.00195 -0.00105
F12 -0.00466 0.00276 0.01165
F13 -0.00096 -0.00085 -0.00197
F14 -0.00206 0.00230 -0.00064
Ba1 0.00027 0.00000 -0.00313
Ba2 -0.00277 0.00000 0.00689
Ba3 -0.00360 0.00000 0.01015
Ba4 -0.01247 0.00000 0.01858
Au1 0.00125 0.00000 0.00148
Au2 0.00035 0.00000 0.00132

F1 moved by 0.00258 0.00000 -0.01478
F1 -0.02665 0.00000 0.06187
F2 0.00444 0.00360 -0.01162
F3 -0.00032 0.00000 0.00223
F4 -0.00029 0.00000 0.00029
F5 -0.00893 0.00000 -0.00453
F6 0.00069 -0.00038 -0.00126
F7 0.00100 0.00194 -0.00081
F8 -0.00080 0.00128 -0.00086
F9 0.00380 0.00016 0.00355
F10 0.00100 -0.00194 -0.00082
F11 0.00070 0.00038 -0.00125
F12 0.00445 -0.00360 -0.01162
F13 -0.00080 -0.00128 -0.00086
F14 0.00380 -0.00016 0.00356
Ba1 0.00260 0.00000 0.00365
Ba2 0.00415 0.00000 -0.00704
Ba3 0.00077 0.00000 -0.01061
Ba4 0.01197 0.00000 -0.02102
Au1 -0.00171 0.00000 -0.00420
Au2 0.00010 0.00000 0.00136

F2 moved by 0.01439 -0.00424 0.00001
F1 -0.00404 0.00158 -0.00459
F2 -0.05191 0.02473 0.00579
F3 -0.00598 0.00014 -0.00131
F4 -0.00430 -0.00108 -0.00002
F5 -0.00282 -0.00263 -0.00542
F6 0.00535 0.00134 0.00122
F7 0.00332 0.00234 0.00309
F8 0.00215 -0.00053 0.00010
F9 0.00516 -0.00350 0.00244
F10 0.00574 -0.00311 0.00392
F11 0.00309 -0.00051 0.00038
F12 -0.01252 -0.01235 -0.00038
F13 0.00325 0.00051 0.00038
F14 0.00393 0.00320 0.00257
Ba1 0.01739 0.00546 -0.00425
Ba2 0.01635 -0.00753 0.01082
Ba3 0.02080 -0.01107 -0.00930
Ba4 0.01130 0.00299 0.00625
Au1 -0.00821 -0.00094 -0.00716
Au2 -0.00805 0.00097 -0.00455

F2 moved by -0.01439 0.00424 -0.00001
F1 0.00457 -0.00160 0.00394
F2 0.05154 -0.02307 -0.00479
F3 0.00547 -0.00008 0.00176
F4 0.00477 0.00111 -0.00045
F5 0.00227 0.00266 0.00614
F6 -0.00574 -0.00371 -0.00354
F7 -0.00301 0.00000 -0.00078
F8 -0.00389 0.00265 -0.00294
F9 -0.00339 0.00134 0.00038
F10 -0.00534 0.00076 -0.00159
F11 -0.00339 0.00286 -0.00265
F12 0.01251 0.01129 0.00040
F13 -0.00500 -0.00264 -0.00324
F14 -0.00217 -0.00105 0.00026
Ba1 -0.01497 -0.00583 0.00521
Ba2 -0.01519 0.00795 -0.01172
Ba3 -0.02256 0.01022 0.00779
Ba4 -0.01272 -0.00287 -0.00586
Au1 0.00770 0.00097 0.00444
Au2 0.00854 -0.00095 0.00726

F2 moved by -0.00258 0.00000 0.01478
F1 -0.00613 -0.00445 0.01092
F2 0.01480 0.00053 -0.07798
F3 0.00219 0.00419 0.01263
F4 0.00279 -0.00431 0.01241
F5 -0.00685 0.00459 0.01168
F6 0.00028 -0.00048 -0.00287
F7 0.00051 0.00204 -0.00074
F8 -0.00137 0.00187 -0.00014
F9 -0.00001 0.00055 0.00393
F10 0.00057 -0.00185 -0.00059
F11 0.00019 0.00031 -0.00302
F12 0.00185 -0.00052 -0.01054
F13 -0.00180 -0.00270 0.00106
F14 0.00041 0.00027 0.00272
Ba1 -0.00902 -0.00812 0.00948
Ba2 0.00674 -0.00697 0.01060
Ba3 -0.01098 0.00751 0.00832
Ba4 0.00584 0.00756 0.01159
Au1 -0.00028 0.00007 -0.00112
Au2 0.00025 -0.00007 0.00166

F3 moved by 0.01439 -0.00424 0.00001
F1 -0.00032 -0.00096 -0.00035
F2 -0.00538 0.00204 0.00026
F3 -0.04337 0.00846 -0.01009
F4 0.00657 0.00063 -0.00692
F5 -0.00370 -0.00169 0.00026
F6 0.00165 -0.00091 -0.00193
F7 0.00419 0.00226 0.00451
F8 0.00332 -0.00367 0.00272
F9 0.00404 -0.00299 0.00175
F10 0.00446 -0.00257 0.00484
F11 0.00168 0.00081 -0.00184
F12 -0.00503 -0.00303 0.00279
F13 0.00189 0.00232 0.00153
F14 0.00411 0.00306 0.00176
Ba1 0.01172 -0.00149 0.00066
Ba2 0.01512 -0.00212 0.00171
Ba3 0.01797 -0.00136 0.00414
Ba4 -0.00354 0.00049 0.00197
Au1 -0.00877 -0.00031 -0.00365
Au2 -0.00661 0.00103 -0.00413

F3 moved by -0.01439 0.00424 -0.00001
F1 0.00085 0.00092 -0.00030
F2 0.00523 -0.00104 -0.00033
F3 0.04131 -0.00872 0.00980
F4 -0.00595 -0.00060 0.00638
F5 0.00308 0.00167 0.00040
F6 -0.00194 -0.00140 -0.00031
F7 -0.00386 0.00006 -0.00219
F8 -0.00514 0.00589 -0.00564
F9 -0.00227 0.00083 0.00109
F10 -0.00415 0.00027 -0.00254
F11 -0.00193 0.00150 -0.00040
F12 0.00488 0.00201 -0.00279
F13 -0.00361 -0.00446 -0.00438
F14 -0.00233 -0.00090 0.00109
Ba1 -0.00892 0.00150 0.00000
Ba2 -0.01365 0.00230 -0.00182
Ba3 -0.01906 0.00139 -0.00397
Ba4 0.00217 -0.00048 -0.00175
Au1 0.00823 0.00033 0.00084
Au2 0.00706 -0.00107 0.00681

F3 moved by -0.00258 0.00000 0.01478
F1 0.00088 0.00000 -0.00225
F2 0.00033 0.00331 0.01216
F3 -0.00298 0.00000 -0.06647
F4 -0.00763 0.00000 0.00038
F5 -0.00098 0.00000 -0.00028
F6 -0.00083 -0.00171 0.00174
F7 0.00094 0.00176 0.00254
F8 0.00153 -0.00119 -0.00139
F9 0.00116 -0.00112 0.00076
F10 0.00093 -0.00175 0.00253
F11 -0.00082 0.00170 0.00174
F12 0.00033 -0.00331 0.01217
F13 0.00153 0.00119 -0.00140
F14 0.00116 0.00112 0.00076
Ba1 0.00542 0.00000 0.02453
Ba2 -0.00133 0.00000 0.01022
Ba3 -0.00136 0.00000 0.00688
Ba4 0.00142 0.00000 -0.00222
Au1 0.00203 0.00000 -0.00120
Au2 -0.00174 0.00000 -0.00119

F3 moved by 0.00258 0.00000 -0.01478
F1 -0.00034 0.00000 0.00162
F2 -0.00014 -0.00208 -0.01209
F3 0.00208 0.00000 0.06940
F4 0.00828 0.00000 -0.00069
F5 0.00039 0.00000 0.00101
F6 0.00043 -0.00060 -0.00409
F7 -0.00062 0.00061 -0.00026
F8 -0.00332 0.00334 -0.00142
F9 0.00059 -0.00100 0.00209
F10 -0.00063 -0.00061 -0.00027
F11 0.00044 0.00060 -0.00408
F12 -0.00014 0.00208 -0.01208
F13 -0.00332 -0.00334 -0.00143
F14 0.00059 0.00100 0.00209
Ba1 -0.00255 0.00000 -0.02691
Ba2 0.00279 0.00000 -0.01029
Ba3 -0.00138 0.00000 -0.00738
Ba4 -0.00295 0.00000 0.00232
Au1 -0.00247 0.00000 -0.00146
Au2 0.00225 0.00000 0.00393

F6 moved by 0.00000 0.01500 0.00000
F1 0.00406 -0.00058 -0.00045
F2 0.00231 -0.00053 0.00110
F3 0.00003 0.00018 -0.00033
F4 0.00157 0.00056 0.00062
F5 0.00156 0.00028 -0.00010
F6 -0.09154 -0.17932 -0.08196
F7 -0.00086 -0.00001 0.00086
F8 -0.00174 0.00032 -0.00126
F9 -0.00079 -0.00933 -0.00037
F10 -0.00039 0.00012 0.00009
F11 -0.00011 0.02165 0.00001
F12 0.00148 0.00040 0.00114
F13 -0.00172 0.00008 -0.00065
F14 0.01090 -0.00287 0.01086
Ba1 -0.00412 0.00607 -0.00687
Ba2 0.00172 0.00196 -0.00189
Ba3 -0.00520 -0.00110 0.00216
Ba4 -0.00387 0.00091 -0.00286
Au1 0.08346 0.16312 0.07977
Au2 0.00323 -0.00193 0.00011

F6 moved by 0.00000 -0.01500 0.00000
F1 -0.00347 0.00058 -0.00018
F2 -0.00234 0.00155 -0.00110
F3 -0.00059 -0.00018 0.00069
F4 -0.00106 -0.00058 -0.00100
F5 -0.00214 -0.00027 0.00074
F6 0.09732 0.18377 0.08592
F7 0.00121 0.00233 0.00141
F8 -0.00001 0.00179 -0.00158
F9 0.00257 0.00740 0.00323
F10 0.00071 -0.00246 0.00220
F11 -0.00035 -0.01933 -0.00245
F12 -0.00149 -0.00142 -0.00113
F13 -0.00005 -0.00221 -0.00222
F14 -0.00964 0.00494 -0.00851
Ba1 0.00712 -0.00611 0.00767
Ba2 -0.00006 -0.00186 0.00161
Ba3 0.00243 0.00111 -0.00275
Ba4 0.00240 -0.00093 0.00307
Au1 -0.08985 -0.17010 -0.08826
Au2 -0.00274 0.00199 0.00265

F6 moved by -0.00258 0.00000 0.01478
F1 0.00014 -0.00001 -0.00010
F2 0.00164 0.00117 -0.00152
F3 -0.00137 0.00016 0.00302
F4 0.00315 0.00052 0.00159
F5 0.00078 0.00002 0.00261
F6 -0.04876 -0.06642 -0.09373
F7 -0.00316 0.00108 0.00138
F8 -0.00162 0.00121 0.00282
F9 0.00199 0.00016 0.00329
F10 -0.00068 -0.00022 0.00015
F11 -0.00467 -0.00001 -0.00781
F12 0.00121 -0.00127 -0.00174
F13 -0.00122 -0.00034 0.00074
F14 0.01155 0.00838 -0.00849
Ba1 0.00156 -0.00255 0.00351
Ba2 -0.00628 -0.00577 0.00565
Ba3 -0.00358 -0.00064 0.00189
Ba4 -0.00259 0.00057 -0.00268
Au1 0.05039 0.06629 0.09011
Au2 0.00154 -0.00233 -0.00068

F6 moved by 0.00258 0.00000 -0.01478
F1 0.00047 0.00000 -0.00054
F2 -0.00164 -0.00013 0.00150
F3 0.00085 -0.00016 -0.00264
F4 -0.00258 -0.00051 -0.00194
F5 -0.00135 -0.00002 -0.00194
F6 0.05018 0.06631 0.09176
F7 0.00339 0.00127 0.00091
F8 -0.00017 0.00093 -0.00559
F9 -0.00025 -0.00238 -0.00045
F10 0.00098 -0.00210 0.00211
F11 0.00441 0.00238 0.00549
F12 -0.00119 0.00023 0.00173
F13 -0.00056 -0.00178 -0.00357
F14 -0.01009 -0.00658 0.01148
Ba1 0.00144 0.00238 -0.00272
Ba2 0.00812 0.00600 -0.00596
Ba3 0.00073 0.00063 -0.00244
Ba4 0.00109 -0.00057 0.00282
Au1 -0.05279 -0.06821 -0.09352
Au2 -0.00103 0.00231 0.00348

F6 moved by 0.01439 -0.00424 0.00001
F1 0.00402 -0.00030 -0.00027
F2 0.00493 0.00082 0.00108
F3 0.00147 -0.00004 0.00002
F4 0.00408 0.00031 0.00108
F5 0.00078 -0.00034 -0.00007
F6 -0.08240 -0.03997 -0.04448
F7 0.00417 0.00051 -0.00126
F8 -0.00342 0.00189 -0.00227
F9 0.00367 0.00280 0.00340
F10 0.00094 -0.00100 0.00073
F11 -0.00975 -0.00477 -0.00755
F12 0.00280 -0.00064 0.00058
F13 -0.00340 -0.00211 -0.00217
F14 -0.00745 0.01186 0.00844
Ba1 0.00651 -0.00303 0.00374
Ba2 0.00762 0.00288 -0.00244
Ba3 -0.00954 -0.00008 0.00013
Ba4 -0.00702 0.00008 -0.00271
Au1 0.07767 0.03101 0.04131
Au2 0.00431 0.00012 0.00269

F6 moved by -0.01439 0.00424 -0.00001
F1 -0.00340 0.00030 -0.00036
F2 -0.00485 0.00023 -0.00106
F3 -0.00195 0.00003 0.00032
F4 -0.00351 -0.00031 -0.00144
F5 -0.00136 0.00034 0.00071
F6 0.08167 0.03862 0.04264
F7 -0.00399 0.00183 0.00364
F8 0.00164 0.00024 -0.00058
F9 -0.00196 -0.00508 -0.00068
F10 -0.00062 -0.00133 0.00154
F11 0.00938 0.00704 0.00533
F12 -0.00277 -0.00040 -0.00057
F13 0.00161 -0.00003 -0.00067
F14 0.00933 -0.01005 -0.00577
Ba1 -0.00350 0.00285 -0.00286
Ba2 -0.00591 -0.00267 0.00211
Ba3 0.00664 0.00007 -0.00068
Ba4 0.00548 -0.00007 0.00284
Au1 -0.07810 -0.03148 -0.04455
Au2 -0.00385 -0.00011 0.00009

F8 moved by 0.00000 0.01500 0.00000
F1 -0.00017 0.00007 -0.00062
F2 -0.00194 -0.00043 0.00047
F3 -0.00448 0.00244 -0.00284
F4 -0.00176 -0.00013 -0.00059
F5 0.00251 0.00078 -0.00044
F6 0.00049 -0.00189 -0.00088
F7 0.00180 -0.00730 0.00273
F8 0.10258 -0.19437 0.09904
F9 0.00250 -0.00292 0.00110
F10 -0.01037 -0.00503 -0.00851
F11 0.00059 0.00232 -0.00175
F12 -0.00209 0.00097 0.00128
F13 -0.00132 0.01796 -0.00295
F14 0.00166 0.00250 0.00246
Ba1 0.00247 0.00032 0.00038
Ba2 0.00497 0.00410 0.00438
Ba3 0.00136 0.00120 0.00243
Ba4 0.00184 -0.00133 -0.00160
Au1 -0.00310 -0.00206 -0.00034
Au2 -0.09752 0.18280 -0.09373

F8 moved by 0.00000 -0.01500 0.00000
F1 0.00074 -0.00007 -0.00002
F2 0.00192 0.00147 -0.00048
F3 0.00403 -0.00247 0.00325
F4 0.00229 0.00012 0.00023
F5 -0.00311 -0.00082 0.00108
F6 -0.00080 -0.00042 -0.00139
F7 -0.00147 0.00943 -0.00043
F8 -0.09773 0.18908 -0.09509
F9 -0.00067 0.00082 0.00169
F10 0.01016 0.00277 0.01027
F11 -0.00090 0.00002 -0.00054
F12 0.00207 -0.00202 -0.00130
F13 -0.00059 -0.02011 -0.00005
F14 0.00012 -0.00037 0.00040
Ba1 0.00050 -0.00040 0.00011
Ba2 -0.00332 -0.00404 -0.00436
Ba3 -0.00415 -0.00118 -0.00295
Ba4 -0.00326 0.00131 0.00174
Au1 0.00258 0.00198 -0.00237
Au2 0.09159 -0.17511 0.09020

F8 moved by -0.00258 0.00000 0.01478
F1 0.00156 -0.00021 -0.00064
F2 0.00083 -0.00014 0.00152
F3 0.00280 -0.00170 0.00031
F4 0.00004 -0.00002 -0.00094
F5 -0.00224 -0.00108 -0.00160
F6 -0.00048 -0.00086 0.00313
F7 0.00129 -0.00027 0.00302
F8 -0.04802 0.07821 -0.09615
F9 -0.00691 -0.00164 0.00473
F10 0.01110 -0.00877 -0.00874
F11 -0.00021 0.00024 0.00108
F12 0.00071 0.00090 0.00280
F13 -0.00564 0.00029 -0.00811
F14 0.00011 0.00018 0.00068
Ba1 -0.00388 0.00354 0.00413
Ba2 -0.00072 0.00060 0.00098
Ba3 -0.00280 -0.00080 -0.00264
Ba4 -0.00230 0.00073 0.00210
Au1 -0.00052 0.00239 -0.00440
Au2 0.05530 -0.07159 0.09875

F8 moved by 0.00258 0.00000 -0.01478
F1 -0.00096 0.00020 0.00000
F2 -0.00083 0.00117 -0.00151
F3 -0.00327 0.00167 0.00007
F4 0.00050 0.00002 0.00057
F5 0.00162 0.00107 0.00225
F6 0.00016 -0.00148 -0.00542
F7 -0.00101 0.00270 -0.00073
F8 0.04840 -0.07841 0.09346
F9 0.00842 -0.00051 -0.00182
F10 -0.01111 0.00677 0.01113
F11 -0.00010 0.00208 -0.00333
F12 -0.00070 -0.00192 -0.00276
F13 0.00393 -0.00244 0.00523
F14 0.00165 0.00193 0.00215
Ba1 0.00693 -0.00367 -0.00362
Ba2 0.00231 -0.00050 -0.00100
Ba3 -0.00002 0.00080 0.00205
Ba4 0.00080 -0.00073 -0.00192
Au1 0.00000 -0.00238 0.00174
Au2 -0.05672 0.07364 -0.09654

F8 moved by 0.01439 -0.00424 0.00001
F1 0.00318 -0.00004 0.00017
F2 0.00359 0.00084 -0.00008
F3 0.00448 -0.00325 0.00407
F4 0.00404 0.00015 0.00078
F5 0.00869 0.00489 -0.00063
F6 -0.00314 -0.00180 -0.00242
F7 0.00204 0.00192 0.00219
F8 -0.14939 0.14726 -0.09379
F9 0.00738 0.00097 -0.00463
F10 -0.00243 -0.00963 0.01306
F11 -0.00312 0.00165 -0.00179
F12 0.00482 -0.00121 -0.00053
F13 -0.00941 -0.00615 -0.00713
F14 0.00070 -0.00007 0.00039
Ba1 0.00625 -0.00222 -0.00094
Ba2 0.00122 -0.00109 -0.00274
Ba3 -0.00848 -0.00101 -0.00335
Ba4 -0.00989 0.00112 0.00062
Au1 0.00657 0.00060 -0.00012
Au2 0.13291 -0.13292 0.09685

F8 moved by -0.01439 0.00424 -0.00001
F1 -0.00259 0.00004 -0.00081
F2 -0.00358 0.00021 0.00006
F3 -0.00491 0.00316 -0.00359
F4 -0.00348 -0.00015 -0.00113
F5 -0.00913 -0.00475 0.00125
F6 0.00278 -0.00055 0.00010
F7 -0.00172 0.00041 0.00008
F8 0.15175 -0.15344 0.09800
F9 -0.00584 -0.00312 0.00766
F10 0.00273 0.00789 -0.01138
F11 0.00278 0.00070 -0.00053
F12 -0.00476 0.00014 0.00048
F13 0.00769 0.00390 0.00442
F14 0.00110 0.00221 0.00246
Ba1 -0.00282 0.00184 0.00119
Ba2 0.00039 0.00113 0.00266
Ba3 0.00563 0.00102 0.00282
Ba4 0.00836 -0.00114 -0.00050
Au1 -0.00711 -0.00065 -0.00254
Au2 -0.13728 0.14113 -0.10071

Ba1 moved by 0.01439 -0.00424 0.00001
F1 -0.00049 0.00054 -0.00161
F2 0.01677 0.00754 -0.00480
F3 0.01006 -0.00150 0.00591
F4 0.01974 -0.00134 0.00347
F5 0.01452 -0.00191 0.00082
F6 0.00347 -0.00817 0.00008
F7 -0.00890 -0.00218 -0.00235
F8 0.00416 0.00211 -0.00659
F9 -0.00522 0.00126 -0.00079
F10 -0.00913 0.00280 -0.00275
F11 0.00284 0.00481 -0.00134
F12 0.02195 -0.01281 -0.00878
F13 0.00319 -0.00224 -0.00483
F14 -0.00561 -0.00193 -0.00131
Ba1 -0.11961 0.02171 0.00579
Ba2 -0.02019 -0.00495 -0.01480
Ba3 0.01382 0.00151 0.00172
Ba4 0.02354 -0.00475 0.00795
Au1 0.01427 0.00250 0.01111
Au2 0.02082 -0.00301 0.01312

Ba1 moved by -0.01439 0.00424 -0.00001
F1 0.00115 -0.00053 0.00095
F2 -0.01628 -0.00609 0.00439
F3 -0.01056 0.00149 -0.00551
F4 -0.01730 0.00140 -0.00305
F5 -0.01509 0.00171 -0.00012
F6 -0.00407 0.00607 -0.00278
F7 0.00920 0.00450 0.00465
F8 -0.00661 0.00043 0.00413
F9 0.00694 -0.00336 0.00359
F10 0.00944 -0.00514 0.00505
F11 -0.00327 -0.00254 -0.00112
F12 -0.02072 0.01083 0.00771
F13 -0.00530 -0.00014 0.00214
F14 0.00734 0.00403 0.00413
Ba1 0.12025 -0.02128 -0.00451
Ba2 0.02170 0.00494 0.01455
Ba3 -0.01672 -0.00147 -0.00232
Ba4 -0.02504 0.00455 -0.00772
Au1 -0.01469 -0.00256 -0.01381
Au2 -0.02037 0.00315 -0.01035

Ba1 moved by -0.00258 0.00000 0.01478
F1 -0.00125 0.00000 -0.00375
F2 -0.00980 -0.00750 0.00854
F3 -0.00191 0.00000 0.02652
F4 0.00117 0.00000 0.00716
F5 -0.00382 0.00000 0.01053
F6 0.00037 -0.00724 0.00190
F7 0.00293 0.00425 0.00416
F8 -0.00292 0.00111 0.00313
F9 -0.00038 0.00111 -0.00089
F10 0.00293 -0.00425 0.00415
F11 0.00037 0.00724 0.00191
F12 -0.00980 0.00750 0.00855
F13 -0.00292 -0.00111 0.00312
F14 -0.00038 -0.00111 -0.00089
Ba1 0.02802 0.00000 -0.11918
Ba2 -0.00142 0.00000 0.03782
Ba3 -0.00192 0.00000 0.01725
Ba4 -0.00166 0.00000 -0.01292
Au1 0.01029 0.00000 0.01215
Au2 -0.00788 0.00000 -0.00927

Ba1 moved by 0.00258 0.00000 -0.01478
F1 0.00177 0.00000 0.00315
F2 0.01065 0.00914 -0.00917
F3 0.00116 0.00000 -0.02299
F4 -0.00048 0.00000 -0.00740
F5 0.00328 0.00000 -0.00975
F6 -0.00096 0.00515 -0.00454
F7 -0.00261 -0.00189 -0.00189
F8 0.00091 0.00118 -0.00585
F9 0.00214 -0.00324 0.00375
F10 -0.00262 0.00190 -0.00190
F11 -0.00096 -0.00515 -0.00454
F12 0.01065 -0.00914 -0.00917
F13 0.00091 -0.00118 -0.00585
F14 0.00214 0.00324 0.00376
Ba1 -0.02586 0.00000 0.11795
Ba2 0.00287 0.00000 -0.03801
Ba3 -0.00055 0.00000 -0.01777
Ba4 0.00001 0.00000 0.01311
Au1 -0.01089 0.00000 -0.01491
Au2 0.00844 0.00000 0.01203

Ba2 moved by 0.01439 -0.00424 0.00001
F1 0.02616 -0.00134 0.00053
F2 0.01567 -0.00853 0.01134
F3 0.01412 -0.00235 0.00067
F4 -0.00256 0.00050 0.00148
F5 0.01396 -0.00157 -0.00925
F6 0.00570 -0.00100 -0.00530
F7 -0.00709 -0.00211 -0.00209
F8 0.00064 0.00388 -0.00284
F9 -0.00775 0.00176 -0.00180
F10 -0.00690 0.00160 -0.00174
F11 0.00747 0.00002 -0.00818
F12 0.01238 0.00354 0.00630
F13 0.00061 -0.00612 -0.00260
F14 -0.00730 -0.00102 -0.00130
Ba1 -0.01953 -0.00494 -0.00540
Ba2 -0.11967 0.02237 -0.00383
Ba3 0.02286 -0.00475 0.00319
Ba4 0.01611 0.00145 -0.00173
Au1 0.01989 -0.00354 0.00877
Au2 0.01523 0.00216 0.01378

Ba2 moved by -0.01439 0.00424 -0.00001
F1 -0.02289 0.00141 -0.00130
F2 -0.01525 0.00906 -0.01052
F3 -0.01465 0.00207 -0.00037
F4 0.00315 -0.00048 -0.00177
F5 -0.01447 0.00160 0.00953
F6 -0.00638 -0.00163 0.00322
F7 0.00739 0.00444 0.00436
F8 -0.00251 -0.00179 -0.00013
F9 0.00950 -0.00388 0.00465
F10 0.00718 -0.00391 0.00398
F11 -0.00853 0.00281 0.00643
F12 -0.01226 -0.00443 -0.00611
F13 -0.00259 0.00415 -0.00053
F14 0.00906 0.00312 0.00415
Ba1 0.02238 0.00494 0.00604
Ba2 0.11939 -0.02210 0.00281
Ba3 -0.02573 0.00456 -0.00366
Ba4 -0.01768 -0.00142 0.00170
Au1 -0.02043 0.00369 -0.01144
Au2 -0.01468 -0.00222 -0.01104

Ba2 moved by -0.00258 0.00000 0.01478
F1 -0.00321 0.00000 0.00659
F2 0.00668 -0.00771 0.01155
F3 -0.00100 0.00000 0.01060
F4 0.00266 0.00000 -0.00244
F5 -0.00615 0.00000 0.01972
F6 -0.00447 -0.00319 0.00530
F7 -0.00227 -0.00121 -0.00170
F8 -0.00273 0.00459 -0.00059
F9 0.00248 -0.00315 0.00397
F10 -0.00227 0.00121 -0.00170
F11 -0.00447 0.00319 0.00531
F12 0.00668 0.00771 0.01155
F13 -0.00273 -0.00459 -0.00060
F14 0.00248 0.00315 0.00397
Ba1 -0.00995 0.00000 0.03659
Ba2 0.01827 0.00000 -0.11370
Ba3 0.00221 0.00000 -0.01255
Ba4 -0.00539 0.00000 0.01633
Au1 -0.00903 0.00000 -0.01204
Au2 0.01219 0.00000 0.01385

Ba2 moved by 0.00258 0.00000 -0.01478
F1 0.00397 0.00000 -0.00730
F2 -0.00611 0.00816 -0.01068
F3 0.00056 0.00000 -0.01036
F4 -0.00219 0.00000 0.00202
F5 0.00645 0.00000 -0.02194
F6 0.00375 0.00056 -0.00738
F7 0.00259 0.00355 0.00401
F8 0.00085 -0.00259 -0.00248
F9 -0.00072 0.00102 -0.00115
F10 0.00258 -0.00355 0.00401
F11 0.00376 -0.00056 -0.00738
F12 -0.00611 -0.00816 -0.01068
F13 0.00085 0.00259 -0.00249
F14 -0.00072 -0.00101 -0.00115
Ba1 0.01273 0.00000 -0.03603
Ba2 -0.01807 0.00000 0.11499
Ba3 -0.00518 0.00000 0.01190
Ba4 0.00423 0.00000 -0.01608
Au1 0.00855 0.00000 0.00932
Au2 -0.01180 0.00000 -0.01115

Au1 moved by 0.01439 -0.00424 0.00001
F1 -0.01321 -0.00105 -0.00125
F2 -0.00784 -0.00005 -0.00142
F3 -0.00875 -0.00032 0.00090
F4 -0.00662 0.00105 -0.00334
F5 -0.00568 0.00020 -0.00049
F6 0.07928 0.03581 0.04449
F7 0.00519 0.00460 0.00397
F8 0.00514 -0.00110 -0.00129
F9 0.13235 -0.13783 0.09651
F10 0.00495 -0.00347 0.00256
F11 0.12763 -0.13348 0.09421
F12 -0.00841 0.00005 -0.00147
F13 0.00519 0.00222 0.00004
F14 0.08377 0.04031 0.04905
Ba1 0.01588 0.00254 0.01313
Ba2 0.02089 -0.00364 -0.00510
Ba3 0.01922 -0.00306 -0.00465
Ba4 0.01422 0.00219 0.01437
Au1 -0.44433 0.20125 -0.30035
Au2 -0.01885 -0.00622 0.00014

Au1 moved by -0.01439 0.00424 -0.00001
F1 0.01387 0.00106 0.00061
F2 0.00785 0.00108 0.00139
F3 0.00825 0.00032 -0.00051
F4 0.00706 -0.00105 0.00295
F5 0.00512 -0.00020 0.00116
F6 -0.07930 -0.03632 -0.04530
F7 -0.00491 -0.00223 -0.00163
F8 -0.00691 0.00321 -0.00152
F9 -0.13526 0.14490 -0.10135
F10 -0.00464 0.00115 -0.00029
F11 -0.12325 0.12712 -0.08903
F12 0.00842 -0.00109 0.00146
F13 -0.00692 -0.00437 -0.00295
F14 -0.08207 -0.03999 -0.04755
Ba1 -0.01309 -0.00252 -0.01258
Ba2 -0.01947 0.00360 0.00498
Ba3 -0.02201 0.00310 0.00405
Ba4 -0.01569 -0.00219 -0.01424
Au1 0.44354 -0.20178 0.29772
Au2 0.01938 0.00622 0.00264

Au1 moved by -0.00258 0.00000 0.01478
F1 -0.00528 0.00000 0.00129
F2 -0.00454 0.00044 -0.00051
F3 -0.00106 0.00000 -0.00023
F4 -0.00416 0.00000 -0.00319
F5 -0.00245 0.00000 -0.00010
F6 0.05130 0.06816 0.09079
F7 0.00022 -0.00058 -0.00109
F8 -0.00039 0.00258 -0.00443
F9 0.05455 -0.07373 0.09860
F10 0.00021 0.00058 -0.00110
F11 0.05131 -0.06816 0.09079
F12 -0.00454 -0.00044 -0.00051
F13 -0.00039 -0.00258 -0.00444
F14 0.05455 0.07373 0.09860
Ba1 0.01163 0.00000 0.01368
Ba2 0.00746 0.00000 -0.00797
Ba3 0.00699 0.00000 -0.00811
Ba4 0.00927 0.00000 0.01229
Au1 -0.22706 0.00000 -0.39559
Au2 0.00238 0.00000 0.02123

Au1 moved by 0.00258 0.00000 -0.01478
F1 0.00585 0.00000 -0.00192
F2 0.00456 0.00059 0.00053
F3 0.00050 0.00000 0.00057
F4 0.00462 0.00000 0.00277
F5 0.00187 0.00000 0.00075
F6 -0.04868 -0.06743 -0.09226
F7 0.00005 0.00296 0.00348
F8 -0.00131 -0.00039 0.00146
F9 -0.05574 0.07478 -0.09637
F10 0.00004 -0.00296 0.00348
F11 -0.04867 0.06742 -0.09226
F12 0.00456 -0.00059 0.00053
F13 -0.00131 0.00039 0.00145
F14 -0.05574 -0.07478 -0.09637
Ba1 -0.00874 0.00000 -0.01324
Ba2 -0.00606 0.00000 0.00796
Ba3 -0.00972 0.00000 0.00742
Ba4 -0.01083 0.00000 -0.01203
Au1 0.22664 0.00000 0.39254
Au2 -0.00189 0.00000 -0.01851
```

### The stretched cell

Its vectors, as rows in Å, are:

```
 0.0000   5.4320   0.0000
-1.1553   0.0000   6.5144
 9.2628  -2.7160  -0.0074
```

It returned this stress in GPa, positive in tension:

```
 0.5502   0.0000  -0.0019
 0.0000   0.5465   0.0000
-0.0019   0.0000   0.5505
```

So its pressure is -0.5503 GPa from the relaxed cell's 0.0012, at a volume +1.20% from it. The largest force left on an atom is 2.0 meV/Å. Its displaced cells returned these forces in eV/Å, with the shifts in Å:

```
at rest
F1 0.00035 0.00000 -0.00032
F2 0.00000 0.00052 0.00000
F3 -0.00030 0.00000 0.00018
F4 0.00030 0.00000 -0.00018
F5 -0.00035 0.00000 0.00032
F6 -0.00028 -0.00120 -0.00104
F7 0.00028 0.00120 0.00104
F8 -0.00098 0.00109 -0.00135
F9 0.00098 -0.00109 0.00135
F10 0.00029 -0.00120 0.00104
F11 -0.00029 0.00120 -0.00104
F12 0.00000 -0.00052 0.00000
F13 -0.00097 -0.00109 -0.00134
F14 0.00097 0.00109 0.00134
Ba1 0.00130 0.00000 0.00013
Ba2 0.00055 0.00000 -0.00002
Ba3 -0.00130 0.00000 -0.00013
Ba4 -0.00055 0.00000 0.00002
Au1 -0.00030 0.00000 -0.00126
Au2 0.00030 0.00000 0.00126

F1 moved by 0.01439 -0.00422 -0.00001
F1 -0.05892 0.00739 0.01347
F2 -0.00400 0.00286 -0.00561
F3 -0.00094 -0.00096 0.00069
F4 -0.00314 -0.00173 -0.00148
F5 0.00057 0.00078 0.00889
F6 0.00458 0.00253 -0.00028
F7 0.00190 0.00286 0.00231
F8 0.00175 0.00060 0.00039
F9 0.00897 0.00112 0.00131
F10 0.00179 -0.00301 0.00231
F11 0.00431 -0.00220 -0.00035
F12 -0.00285 -0.00382 -0.00782
F13 0.00173 -0.00063 0.00028
F14 0.01186 -0.00150 0.00123
Ba1 0.00058 0.00052 -0.00149
Ba2 0.02343 -0.00144 0.00080
Ba3 0.01357 -0.00091 -0.00099
Ba4 0.01355 -0.00161 -0.00303
Au1 -0.01369 -0.00104 -0.00889
Au2 -0.00507 0.00020 -0.00175

F1 moved by -0.01439 0.00422 0.00001
F1 0.06152 -0.00721 -0.01406
F2 0.00415 -0.00184 0.00563
F3 0.00042 0.00100 -0.00034
F4 0.00373 0.00172 0.00117
F5 -0.00120 -0.00081 -0.00838
F6 -0.00517 -0.00496 -0.00176
F7 -0.00141 -0.00049 -0.00026
F8 -0.00372 0.00158 -0.00312
F9 -0.00694 -0.00317 0.00133
F10 -0.00128 0.00064 -0.00024
F11 -0.00491 0.00464 -0.00172
F12 0.00293 0.00285 0.00795
F13 -0.00370 -0.00155 -0.00301
F14 -0.00962 0.00349 0.00138
Ba1 0.00192 -0.00053 0.00173
Ba2 -0.02473 0.00139 -0.00070
Ba3 -0.01620 0.00082 0.00079
Ba4 -0.01466 0.00163 0.00289
Au1 0.01310 0.00100 0.00639
Au2 0.00576 -0.00019 0.00435

F1 moved by -0.00262 0.00000 0.01477
F1 0.02517 0.00000 -0.05788
F2 -0.00444 -0.00256 0.01137
F3 -0.00019 0.00000 -0.00190
F4 0.00086 0.00000 -0.00054
F5 0.00827 0.00000 0.00524
F6 -0.00115 -0.00200 -0.00096
F7 -0.00047 0.00052 0.00289
F8 -0.00105 0.00088 -0.00189
F9 -0.00179 -0.00217 -0.00069
F10 -0.00046 -0.00052 0.00289
F11 -0.00116 0.00200 -0.00096
F12 -0.00444 0.00256 0.01136
F13 -0.00104 -0.00088 -0.00189
F14 -0.00180 0.00217 -0.00069
Ba1 0.00014 0.00000 -0.00327
Ba2 -0.00292 0.00000 0.00706
Ba3 -0.00354 0.00000 0.01032
Ba4 -0.01165 0.00000 0.01680
Au1 0.00125 0.00000 0.00148
Au2 0.00040 0.00000 0.00126

F1 moved by 0.00262 0.00000 -0.01477
F1 -0.02491 0.00000 0.05950
F2 0.00424 0.00340 -0.01134
F3 -0.00037 0.00000 0.00229
F4 -0.00029 0.00000 0.00027
F5 -0.00914 0.00000 -0.00462
F6 0.00060 -0.00039 -0.00115
F7 0.00108 0.00194 -0.00083
F8 -0.00089 0.00128 -0.00077
F9 0.00372 -0.00001 0.00343
F10 0.00109 -0.00194 -0.00082
F11 0.00060 0.00039 -0.00115
F12 0.00424 -0.00340 -0.01134
F13 -0.00089 -0.00128 -0.00077
F14 0.00371 0.00001 0.00343
Ba1 0.00253 0.00000 0.00348
Ba2 0.00391 0.00000 -0.00708
Ba3 0.00093 0.00000 -0.01048
Ba4 0.01150 0.00000 -0.01927
Au1 -0.00181 0.00000 -0.00398
Au2 0.00015 0.00000 0.00120

F2 moved by 0.01439 -0.00422 -0.00001
F1 -0.00399 0.00152 -0.00447
F2 -0.04842 0.02342 0.00548
F3 -0.00601 0.00008 -0.00149
F4 -0.00433 -0.00095 -0.00031
F5 -0.00297 -0.00251 -0.00520
F6 0.00515 0.00131 0.00131
F7 0.00335 0.00235 0.00293
F8 0.00202 -0.00054 0.00017
F9 0.00505 -0.00344 0.00236
F10 0.00579 -0.00316 0.00378
F11 0.00288 -0.00045 0.00045
F12 -0.01225 -0.01191 -0.00035
F13 0.00298 0.00049 0.00040
F14 0.00398 0.00320 0.00249
Ba1 0.01651 0.00460 -0.00343
Ba2 0.01552 -0.00669 0.00953
Ba3 0.01949 -0.00980 -0.00761
Ba4 0.01123 0.00245 0.00540
Au1 -0.00814 -0.00099 -0.00691
Au2 -0.00786 0.00102 -0.00451

F2 moved by -0.01439 0.00422 0.00001
F1 0.00463 -0.00155 0.00382
F2 0.04807 -0.02179 -0.00455
F3 0.00542 -0.00003 0.00193
F4 0.00487 0.00099 -0.00015
F5 0.00232 0.00253 0.00591
F6 -0.00577 -0.00374 -0.00341
F7 -0.00281 0.00004 -0.00083
F8 -0.00396 0.00270 -0.00285
F9 -0.00309 0.00124 0.00030
F10 -0.00515 0.00076 -0.00165
F11 -0.00343 0.00285 -0.00253
F12 0.01224 0.01086 0.00037
F13 -0.00491 -0.00265 -0.00308
F14 -0.00204 -0.00103 0.00017
Ba1 -0.01429 -0.00496 0.00407
Ba2 -0.01471 0.00708 -0.01024
Ba3 -0.02109 0.00901 0.00646
Ba4 -0.01228 -0.00234 -0.00515
Au1 0.00753 0.00102 0.00441
Au2 0.00845 -0.00099 0.00700

F2 moved by -0.00262 0.00000 0.01477
F1 -0.00588 -0.00428 0.01063
F2 0.01386 0.00052 -0.07293
F3 0.00199 0.00401 0.01235
F4 0.00266 -0.00412 0.01213
F5 -0.00669 0.00440 0.01138
F6 0.00018 -0.00054 -0.00269
F7 0.00063 0.00202 -0.00076
F8 -0.00142 0.00184 -0.00011
F9 0.00018 0.00039 0.00366
F10 0.00071 -0.00184 -0.00062
F11 0.00007 0.00038 -0.00284
F12 0.00185 -0.00052 -0.01039
F13 -0.00180 -0.00257 0.00096
F14 0.00053 0.00035 0.00258
Ba1 -0.00788 -0.00704 0.00846
Ba2 0.00567 -0.00608 0.00962
Ba3 -0.00968 0.00647 0.00762
Ba4 0.00511 0.00664 0.01047
Au1 -0.00035 0.00006 -0.00104
Au2 0.00028 -0.00007 0.00151

F3 moved by 0.01439 -0.00422 -0.00001
F1 -0.00037 -0.00100 -0.00035
F2 -0.00538 0.00194 0.00013
F3 -0.04287 0.00744 -0.00876
F4 0.00691 0.00066 -0.00723
F5 -0.00379 -0.00174 0.00028
F6 0.00164 -0.00088 -0.00177
F7 0.00423 0.00232 0.00430
F8 0.00306 -0.00339 0.00252
F9 0.00409 -0.00297 0.00171
F10 0.00451 -0.00261 0.00462
F11 0.00163 0.00079 -0.00168
F12 -0.00507 -0.00286 0.00253
F13 0.00173 0.00215 0.00145
F14 0.00415 0.00304 0.00171
Ba1 0.01172 -0.00153 0.00047
Ba2 0.01500 -0.00113 0.00190
Ba3 0.01749 -0.00139 0.00396
Ba4 -0.00318 0.00049 0.00198
Au1 -0.00880 -0.00030 -0.00361
Au2 -0.00671 0.00098 -0.00415

F3 moved by -0.01439 0.00422 0.00001
F1 0.00100 0.00096 -0.00030
F2 0.00524 -0.00094 -0.00019
F3 0.04076 -0.00767 0.00847
F4 -0.00621 -0.00064 0.00669
F5 0.00307 0.00171 0.00037
F6 -0.00217 -0.00149 -0.00025
F7 -0.00367 0.00006 -0.00219
F8 -0.00506 0.00564 -0.00528
F9 -0.00212 0.00078 0.00097
F10 -0.00394 0.00026 -0.00251
F11 -0.00214 0.00158 -0.00037
F12 0.00493 0.00185 -0.00253
F13 -0.00364 -0.00432 -0.00413
F14 -0.00219 -0.00085 0.00097
Ba1 -0.00913 0.00153 -0.00013
Ba2 -0.01391 0.00128 -0.00188
Ba3 -0.01842 0.00143 -0.00348
Ba4 0.00219 -0.00048 -0.00189
Au1 0.00817 0.00032 0.00103
Au2 0.00725 -0.00102 0.00662

F3 moved by -0.00262 0.00000 0.01477
F1 0.00097 0.00000 -0.00231
F2 0.00012 0.00313 0.01187
F3 -0.00176 0.00000 -0.06407
F4 -0.00797 0.00000 0.00042
F5 -0.00108 0.00000 -0.00028
F6 -0.00098 -0.00172 0.00174
F7 0.00107 0.00176 0.00241
F8 0.00129 -0.00101 -0.00139
F9 0.00125 -0.00115 0.00070
F10 0.00108 -0.00175 0.00241
F11 -0.00098 0.00172 0.00174
F12 0.00012 -0.00313 0.01187
F13 0.00130 0.00101 -0.00139
F14 0.00124 0.00114 0.00070
Ba1 0.00534 0.00000 0.02271
Ba2 -0.00142 0.00000 0.01032
Ba3 -0.00142 0.00000 0.00711
Ba4 0.00167 0.00000 -0.00227
Au1 0.00188 0.00000 -0.00109
Au2 -0.00173 0.00000 -0.00121

F3 moved by 0.00262 0.00000 -0.01477
F1 -0.00033 0.00000 0.00168
F2 0.00006 -0.00191 -0.01180
F3 0.00079 0.00000 0.06688
F4 0.00870 0.00000 -0.00072
F5 0.00039 0.00000 0.00100
F6 0.00035 -0.00064 -0.00388
F7 -0.00052 0.00066 -0.00034
F8 -0.00326 0.00319 -0.00127
F9 0.00069 -0.00101 0.00199
F10 -0.00051 -0.00066 -0.00034
F11 0.00034 0.00064 -0.00389
F12 0.00006 0.00191 -0.01180
F13 -0.00326 -0.00319 -0.00126
F14 0.00068 0.00101 0.00198
Ba1 -0.00270 0.00000 -0.02532
Ba2 0.00250 0.00000 -0.01025
Ba3 -0.00109 0.00000 -0.00729
Ba4 -0.00282 0.00000 0.00224
Au1 -0.00242 0.00000 -0.00135
Au2 0.00234 0.00000 0.00373

F6 moved by 0.00000 0.01500 0.00000
F1 0.00408 -0.00057 -0.00047
F2 0.00232 -0.00050 0.00107
F3 0.00005 0.00016 -0.00030
F4 0.00163 0.00054 0.00061
F5 0.00148 0.00026 -0.00009
F6 -0.09255 -0.17657 -0.08043
F7 -0.00062 0.00022 0.00078
F8 -0.00188 0.00045 -0.00129
F9 -0.00066 -0.00930 -0.00036
F10 -0.00028 0.00003 0.00008
F11 -0.00009 0.02079 0.00024
F12 0.00146 0.00036 0.00110
F13 -0.00179 -0.00002 -0.00066
F14 0.01123 -0.00277 0.01073
Ba1 -0.00353 0.00559 -0.00620
Ba2 0.00066 0.00150 -0.00124
Ba3 -0.00513 -0.00107 0.00221
Ba4 -0.00374 0.00090 -0.00290
Au1 0.08394 0.16202 0.07713
Au2 0.00342 -0.00204 -0.00002

F6 moved by 0.00000 -0.01500 0.00000
F1 -0.00338 0.00058 -0.00016
F2 -0.00235 0.00151 -0.00107
F3 -0.00068 -0.00016 0.00066
F4 -0.00105 -0.00055 -0.00098
F5 -0.00216 -0.00025 0.00072
F6 0.09821 0.18098 0.08444
F7 0.00120 0.00216 0.00127
F8 -0.00006 0.00169 -0.00139
F9 0.00263 0.00734 0.00307
F10 0.00086 -0.00243 0.00201
F11 -0.00063 -0.01849 -0.00248
F12 -0.00147 -0.00138 -0.00109
F13 -0.00015 -0.00215 -0.00204
F14 -0.00979 0.00488 -0.00852
Ba1 0.00631 -0.00564 0.00667
Ba2 0.00061 -0.00140 0.00110
Ba3 0.00257 0.00109 -0.00250
Ba4 0.00265 -0.00092 0.00298
Au1 -0.09048 -0.16894 -0.08524
Au2 -0.00283 0.00210 0.00255

F6 moved by -0.00262 0.00000 0.01477
F1 0.00022 -0.00002 -0.00009
F2 0.00162 0.00113 -0.00146
F3 -0.00137 0.00018 0.00293
F4 0.00307 0.00048 0.00155
F5 0.00069 0.00003 0.00251
F6 -0.04914 -0.06465 -0.08862
F7 -0.00227 0.00112 0.00117
F8 -0.00173 0.00129 0.00270
F9 0.00202 0.00007 0.00307
F10 -0.00051 -0.00034 0.00016
F11 -0.00467 -0.00007 -0.00745
F12 0.00117 -0.00123 -0.00166
F13 -0.00129 -0.00045 0.00065
F14 0.01162 0.00821 -0.00888
Ba1 0.00069 -0.00189 0.00251
Ba2 -0.00534 -0.00495 0.00510
Ba3 -0.00341 -0.00060 0.00190
Ba4 -0.00242 0.00053 -0.00261
Au1 0.04918 0.06359 0.08750
Au2 0.00189 -0.00243 -0.00099

F6 moved by 0.00262 0.00000 -0.01477
F1 0.00049 0.00001 -0.00054
F2 -0.00161 -0.00010 0.00144
F3 0.00077 -0.00018 -0.00256
F4 -0.00243 -0.00048 -0.00189
F5 -0.00136 -0.00003 -0.00185
F6 0.05022 0.06428 0.08674
F7 0.00275 0.00128 0.00091
F8 -0.00025 0.00090 -0.00533
F9 -0.00009 -0.00233 -0.00038
F10 0.00107 -0.00204 0.00191
F11 0.00415 0.00251 0.00532
F12 -0.00115 0.00020 0.00165
F13 -0.00066 -0.00171 -0.00331
F14 -0.00997 -0.00636 0.01171
Ba1 0.00206 0.00174 -0.00204
Ba2 0.00678 0.00515 -0.00527
Ba3 0.00076 0.00060 -0.00215
Ba4 0.00128 -0.00053 0.00263
Au1 -0.05154 -0.06531 -0.09055
Au2 -0.00126 0.00239 0.00354

F6 moved by 0.01439 -0.00422 -0.00001
F1 0.00406 -0.00030 -0.00029
F2 0.00485 0.00081 0.00111
F3 0.00151 -0.00008 -0.00001
F4 0.00403 0.00031 0.00110
F5 0.00074 -0.00029 -0.00005
F6 -0.08188 -0.04175 -0.04510
F7 0.00326 0.00059 -0.00082
F8 -0.00346 0.00187 -0.00215
F9 0.00373 0.00273 0.00324
F10 0.00103 -0.00100 0.00065
F11 -0.01004 -0.00462 -0.00740
F12 0.00272 -0.00063 0.00059
F13 -0.00340 -0.00203 -0.00201
F14 -0.00699 0.01211 0.00853
Ba1 0.00558 -0.00225 0.00240
Ba2 0.00640 0.00211 -0.00165
Ba3 -0.00935 -0.00010 0.00031
Ba4 -0.00674 0.00011 -0.00283
Au1 0.08002 0.03223 0.04162
Au2 0.00394 0.00019 0.00274

F6 moved by -0.01439 0.00422 0.00001
F1 -0.00333 0.00029 -0.00035
F2 -0.00476 0.00023 -0.00109
F3 -0.00207 0.00008 0.00035
F4 -0.00339 -0.00030 -0.00145
F5 -0.00142 0.00028 0.00068
F6 0.08101 0.04047 0.04363
F7 -0.00280 0.00180 0.00296
F8 0.00149 0.00030 -0.00054
F9 -0.00184 -0.00505 -0.00067
F10 -0.00044 -0.00139 0.00144
F11 0.00942 0.00694 0.00538
F12 -0.00269 -0.00040 -0.00059
F13 0.00144 -0.00014 -0.00067
F14 0.00905 -0.01027 -0.00602
Ba1 -0.00280 0.00209 -0.00187
Ba2 -0.00507 -0.00192 0.00147
Ba3 0.00666 0.00010 -0.00055
Ba4 0.00557 -0.00010 0.00283
Au1 -0.08064 -0.03284 -0.04474
Au2 -0.00338 -0.00018 -0.00020

F8 moved by 0.00000 0.01500 0.00000
F1 -0.00016 0.00007 -0.00061
F2 -0.00195 -0.00037 0.00041
F3 -0.00431 0.00226 -0.00265
F4 -0.00169 -0.00013 -0.00060
F5 0.00206 0.00060 -0.00035
F6 0.00036 -0.00180 -0.00072
F7 0.00190 -0.00723 0.00255
F8 0.10304 -0.19104 0.09667
F9 0.00252 -0.00270 0.00107
F10 -0.01053 -0.00498 -0.00848
F11 0.00039 0.00226 -0.00156
F12 -0.00205 0.00084 0.00113
F13 -0.00152 0.01710 -0.00294
F14 0.00178 0.00251 0.00234
Ba1 0.00331 -0.00011 -0.00018
Ba2 0.00434 0.00380 0.00391
Ba3 0.00149 0.00118 0.00262
Ba4 0.00214 -0.00132 -0.00166
Au1 -0.00327 -0.00213 -0.00022
Au2 -0.09785 0.18118 -0.09074

F8 moved by 0.00000 -0.01500 0.00000
F1 0.00083 -0.00007 -0.00003
F2 0.00194 0.00141 -0.00042
F3 0.00377 -0.00229 0.00305
F4 0.00229 0.00012 0.00024
F5 -0.00277 -0.00063 0.00099
F6 -0.00091 -0.00056 -0.00134
F7 -0.00133 0.00941 -0.00046
F8 -0.09827 0.18580 -0.09276
F9 -0.00051 0.00056 0.00156
F10 0.01057 0.00266 0.01007
F11 -0.00096 0.00013 -0.00053
F12 0.00203 -0.00189 -0.00115
F13 -0.00057 -0.01921 0.00011
F14 0.00017 -0.00034 0.00034
Ba1 -0.00057 0.00002 0.00038
Ba2 -0.00308 -0.00374 -0.00377
Ba3 -0.00407 -0.00116 -0.00285
Ba4 -0.00319 0.00129 0.00167
Au1 0.00265 0.00205 -0.00227
Au2 0.09196 -0.17358 0.08717

F8 moved by -0.00262 0.00000 0.01477
F1 0.00160 -0.00019 -0.00064
F2 0.00083 -0.00010 0.00147
F3 0.00254 -0.00153 0.00022
F4 0.00011 -0.00001 -0.00091
F5 -0.00210 -0.00098 -0.00156
F6 -0.00059 -0.00099 0.00305
F7 0.00135 -0.00016 0.00277
F8 -0.04897 0.07567 -0.09078
F9 -0.00549 -0.00160 0.00409
F10 0.01129 -0.00867 -0.00913
F11 -0.00029 0.00037 0.00101
F12 0.00069 0.00078 0.00259
F13 -0.00561 0.00032 -0.00775
F14 0.00018 0.00023 0.00064
Ba1 -0.00286 0.00280 0.00355
Ba2 -0.00150 0.00016 0.00058
Ba3 -0.00270 -0.00075 -0.00242
Ba4 -0.00210 0.00071 0.00196
Au1 -0.00025 0.00251 -0.00433
Au2 0.05385 -0.06856 0.09557

F8 moved by 0.00262 0.00000 -0.01477
F1 -0.00090 0.00018 0.00000
F2 -0.00082 0.00113 -0.00145
F3 -0.00309 0.00150 0.00015
F4 0.00050 0.00001 0.00054
F5 0.00138 0.00097 0.00220
F6 0.00003 -0.00141 -0.00513
F7 -0.00083 0.00264 -0.00069
F8 0.04900 -0.07561 0.08812
F9 0.00723 -0.00059 -0.00135
F10 -0.01103 0.00661 0.01133
F11 -0.00028 0.00201 -0.00307
F12 -0.00069 -0.00179 -0.00256
F13 0.00372 -0.00251 0.00503
F14 0.00174 0.00192 0.00202
Ba1 0.00567 -0.00292 -0.00335
Ba2 0.00269 -0.00008 -0.00049
Ba3 0.00008 0.00075 0.00214
Ba4 0.00097 -0.00071 -0.00190
Au1 -0.00035 -0.00248 0.00187
Au2 -0.05504 0.07039 -0.09342

F8 moved by 0.01439 -0.00422 -0.00001
F1 0.00321 -0.00005 0.00017
F2 0.00355 0.00081 -0.00003
F3 0.00425 -0.00302 0.00385
F4 0.00402 0.00014 0.00078
F5 0.00839 0.00464 -0.00053
F6 -0.00320 -0.00189 -0.00234
F7 0.00214 0.00195 0.00205
F8 -0.14776 0.14635 -0.09357
F9 0.00605 0.00082 -0.00373
F10 -0.00182 -0.00990 0.01299
F11 -0.00314 0.00169 -0.00169
F12 0.00461 -0.00113 -0.00043
F13 -0.00960 -0.00580 -0.00694
F14 0.00072 -0.00009 0.00029
Ba1 0.00429 -0.00112 -0.00018
Ba2 0.00065 -0.00144 -0.00315
Ba3 -0.00829 -0.00102 -0.00336
Ba4 -0.00968 0.00112 0.00067
Au1 0.00638 0.00069 0.00016
Au2 0.13524 -0.13276 0.09498

F8 moved by -0.01439 0.00422 0.00001
F1 -0.00252 0.00005 -0.00081
F2 -0.00354 0.00023 0.00001
F3 -0.00477 0.00295 -0.00339
F4 -0.00338 -0.00015 -0.00112
F5 -0.00894 -0.00452 0.00115
F6 0.00261 -0.00050 0.00024
F7 -0.00160 0.00043 0.00002
F8 0.15025 -0.15271 0.09795
F9 -0.00427 -0.00300 0.00655
F10 0.00237 0.00810 -0.01149
F11 0.00255 0.00071 -0.00042
F12 -0.00456 0.00007 0.00038
F13 0.00772 0.00351 0.00441
F14 0.00126 0.00226 0.00239
Ba1 -0.00114 0.00079 0.00018
Ba2 0.00059 0.00148 0.00319
Ba3 0.00566 0.00104 0.00313
Ba4 0.00852 -0.00115 -0.00068
Au1 -0.00701 -0.00075 -0.00260
Au2 -0.13980 0.14115 -0.09909

Ba1 moved by 0.01439 -0.00422 -0.00001
F1 -0.00029 0.00053 -0.00160
F2 0.01601 0.00674 -0.00404
F3 0.01015 -0.00153 0.00595
F4 0.01919 -0.00138 0.00324
F5 0.01455 -0.00096 0.00080
F6 0.00257 -0.00739 -0.00085
F7 -0.00870 -0.00220 -0.00241
F8 0.00227 0.00313 -0.00554
F9 -0.00503 0.00127 -0.00088
F10 -0.00892 0.00280 -0.00279
F11 0.00228 0.00430 -0.00185
F12 0.02051 -0.01161 -0.00747
F13 0.00184 -0.00303 -0.00409
F14 -0.00545 -0.00192 -0.00138
Ba1 -0.11202 0.01959 0.00387
Ba2 -0.01990 -0.00473 -0.01443
Ba3 0.01331 0.00147 0.00199
Ba4 0.02296 -0.00465 0.00772
Au1 0.01410 0.00242 0.01082
Au2 0.02057 -0.00284 0.01293

Ba1 moved by -0.01439 0.00422 0.00001
F1 0.00105 -0.00052 0.00095
F2 -0.01553 -0.00531 0.00364
F3 -0.01072 0.00153 -0.00555
F4 -0.01672 0.00143 -0.00281
F5 -0.01522 0.00077 -0.00010
F6 -0.00338 0.00520 -0.00160
F7 0.00924 0.00458 0.00449
F8 -0.00482 -0.00061 0.00318
F9 0.00694 -0.00340 0.00352
F10 0.00949 -0.00519 0.00489
F11 -0.00297 -0.00197 -0.00040
F12 -0.01934 0.00969 0.00646
F13 -0.00410 0.00065 0.00154
F14 0.00735 0.00406 0.00402
Ba1 0.11242 -0.01916 -0.00296
Ba2 0.02103 0.00472 0.01431
Ba3 -0.01601 -0.00142 -0.00229
Ba4 -0.02408 0.00446 -0.00761
Au1 -0.01461 -0.00248 -0.01331
Au2 -0.02003 0.00297 -0.01038

Ba1 moved by -0.00262 0.00000 0.01477
F1 -0.00122 0.00000 -0.00373
F2 -0.00837 -0.00645 0.00774
F3 -0.00197 0.00000 0.02473
F4 0.00093 0.00000 0.00722
F5 -0.00393 0.00000 0.01055
F6 -0.00057 -0.00656 0.00116
F7 0.00305 0.00419 0.00391
F8 -0.00193 0.00054 0.00278
F9 -0.00044 0.00112 -0.00093
F10 0.00306 -0.00419 0.00392
F11 -0.00058 0.00656 0.00116
F12 -0.00837 0.00645 0.00774
F13 -0.00193 -0.00054 0.00278
F14 -0.00045 -0.00112 -0.00094
Ba1 0.02478 0.00000 -0.11233
Ba2 -0.00180 0.00000 0.03690
Ba3 -0.00159 0.00000 0.01726
Ba4 -0.00118 0.00000 -0.01286
Au1 0.01026 0.00000 0.01172
Au2 -0.00776 0.00000 -0.00878

Ba1 moved by 0.00262 0.00000 -0.01477
F1 0.00185 0.00000 0.00314
F2 0.00918 0.00806 -0.00835
F3 0.00117 0.00000 -0.02132
F4 -0.00017 0.00000 -0.00744
F5 0.00329 0.00000 -0.00976
F6 -0.00022 0.00439 -0.00356
F7 -0.00250 -0.00179 -0.00186
F8 -0.00023 0.00177 -0.00534
F9 0.00239 -0.00329 0.00364
F10 -0.00250 0.00179 -0.00186
F11 -0.00023 -0.00439 -0.00357
F12 0.00917 -0.00806 -0.00835
F13 -0.00023 -0.00177 -0.00534
F14 0.00238 0.00329 0.00363
Ba1 -0.02288 0.00000 0.11080
Ba2 0.00287 0.00000 -0.03696
Ba3 -0.00068 0.00000 -0.01748
Ba4 -0.00009 0.00000 0.01292
Au1 -0.01096 0.00000 -0.01427
Au2 0.00840 0.00000 0.01131

Ba2 moved by 0.01439 -0.00422 -0.00001
F1 0.02576 -0.00137 0.00054
F2 0.01500 -0.00768 0.01007
F3 0.01416 -0.00134 0.00079
F4 -0.00235 0.00049 0.00157
F5 0.01380 -0.00161 -0.00864
F6 0.00458 -0.00171 -0.00452
F7 -0.00689 -0.00213 -0.00219
F8 0.00016 0.00357 -0.00326
F9 -0.00761 0.00184 -0.00188
F10 -0.00668 0.00163 -0.00186
F11 0.00582 0.00099 -0.00702
F12 0.01213 0.00302 0.00566
F13 -0.00011 -0.00563 -0.00329
F14 -0.00717 -0.00112 -0.00140
Ba1 -0.01914 -0.00473 -0.00577
Ba2 -0.11450 0.02034 -0.00265
Ba3 0.02218 -0.00465 0.00356
Ba4 0.01592 0.00142 -0.00213
Au1 0.01966 -0.00340 0.00898
Au2 0.01529 0.00208 0.01344

Ba2 moved by -0.01439 0.00422 0.00001
F1 -0.02241 0.00145 -0.00132
F2 -0.01459 0.00825 -0.00930
F3 -0.01475 0.00107 -0.00049
F4 0.00302 -0.00048 -0.00186
F5 -0.01441 0.00163 0.00893
F6 -0.00547 -0.00094 0.00263
F7 0.00743 0.00451 0.00425
F8 -0.00222 -0.00143 0.00047
F9 0.00955 -0.00400 0.00457
F10 0.00722 -0.00399 0.00391
F11 -0.00708 0.00185 0.00541
F12 -0.01202 -0.00392 -0.00547
F13 -0.00202 0.00361 0.00038
F14 0.00909 0.00325 0.00408
Ba1 0.02178 0.00472 0.00609
Ba2 0.11378 -0.02007 0.00186
Ba3 -0.02485 0.00447 -0.00374
Ba4 -0.01711 -0.00138 0.00197
Au1 -0.02029 0.00354 -0.01143
Au2 -0.01465 -0.00214 -0.01093

Ba2 moved by -0.00262 0.00000 0.01477
F1 -0.00317 0.00000 0.00668
F2 0.00561 -0.00679 0.01046
F3 -0.00094 0.00000 0.01062
F4 0.00275 0.00000 -0.00242
F5 -0.00551 0.00000 0.01804
F6 -0.00344 -0.00248 0.00479
F7 -0.00219 -0.00114 -0.00168
F8 -0.00336 0.00416 -0.00095
F9 0.00271 -0.00319 0.00384
F10 -0.00218 0.00114 -0.00168
F11 -0.00344 0.00248 0.00479
F12 0.00561 0.00679 0.01046
F13 -0.00336 -0.00416 -0.00095
F14 0.00271 0.00319 0.00384
Ba1 -0.00970 0.00000 0.03552
Ba2 0.01827 0.00000 -0.10651
Ba3 0.00220 0.00000 -0.01233
Ba4 -0.00548 0.00000 0.01613
Au1 -0.00910 0.00000 -0.01158
Au2 0.01202 0.00000 0.01292

Ba2 moved by 0.00262 0.00000 -0.01477
F1 0.00403 0.00000 -0.00740
F2 -0.00507 0.00726 -0.00962
F3 0.00043 0.00000 -0.01040
F4 -0.00220 0.00000 0.00200
F5 0.00568 0.00000 -0.02016
F6 0.00253 -0.00017 -0.00668
F7 0.00274 0.00353 0.00378
F8 0.00132 -0.00211 -0.00194
F9 -0.00076 0.00102 -0.00118
F10 0.00275 -0.00353 0.00379
F11 0.00252 0.00017 -0.00668
F12 -0.00508 -0.00726 -0.00962
F13 0.00132 0.00211 -0.00194
F14 -0.00077 -0.00102 -0.00119
Ba1 0.01228 0.00000 -0.03527
Ba2 -0.01847 0.00000 0.10788
Ba3 -0.00495 0.00000 0.01199
Ba4 0.00470 0.00000 -0.01600
Au1 0.00852 0.00000 0.00909
Au2 -0.01152 0.00000 -0.01044

Au1 moved by 0.01439 -0.00422 -0.00001
F1 -0.01300 -0.00102 -0.00120
F2 -0.00769 -0.00003 -0.00143
F3 -0.00878 -0.00031 0.00078
F4 -0.00671 0.00100 -0.00341
F5 -0.00575 0.00019 -0.00051
F6 0.08156 0.03680 0.04480
F7 0.00491 0.00479 0.00411
F8 0.00485 -0.00118 -0.00096
F9 0.13483 -0.13732 0.09458
F10 0.00471 -0.00361 0.00267
F11 0.13028 -0.13342 0.09289
F12 -0.00829 0.00003 -0.00149
F13 0.00495 0.00234 0.00045
F14 0.08616 0.04116 0.04888
Ba1 0.01565 0.00245 0.01300
Ba2 0.02049 -0.00349 -0.00504
Ba3 0.01900 -0.00288 -0.00442
Ba4 0.01442 0.00211 0.01412
Au1 -0.45311 0.19825 -0.29776
Au2 -0.01847 -0.00586 -0.00007

Au1 moved by -0.01439 0.00422 0.00001
F1 0.01377 0.00103 0.00057
F2 0.00771 0.00106 0.00141
F3 0.00819 0.00031 -0.00040
F4 0.00724 -0.00100 0.00303
F5 0.00509 -0.00019 0.00117
F6 -0.08171 -0.03725 -0.04534
F7 -0.00440 -0.00238 -0.00199
F8 -0.00680 0.00333 -0.00170
F9 -0.13786 0.14451 -0.09958
F10 -0.00414 0.00123 -0.00060
F11 -0.12587 0.12697 -0.08751
F12 0.00829 -0.00106 0.00148
F13 -0.00686 -0.00452 -0.00318
F14 -0.08439 -0.04093 -0.04764
Ba1 -0.01307 -0.00245 -0.01275
Ba2 -0.01944 0.00345 0.00504
Ba3 -0.02158 0.00292 0.00412
Ba4 -0.01552 -0.00211 -0.01412
Au1 0.45225 -0.19878 0.29536
Au2 0.01910 0.00587 0.00263

Au1 moved by -0.00262 0.00000 0.01477
F1 -0.00506 0.00000 0.00118
F2 -0.00439 0.00045 -0.00053
F3 -0.00115 0.00000 -0.00023
F4 -0.00399 0.00000 -0.00306
F5 -0.00249 0.00000 -0.00005
F6 0.04985 0.06489 0.08802
F7 0.00057 -0.00060 -0.00141
F8 -0.00031 0.00263 -0.00439
F9 0.05333 -0.07059 0.09548
F10 0.00058 0.00060 -0.00141
F11 0.04984 -0.06489 0.08801
F12 -0.00439 -0.00045 -0.00053
F13 -0.00030 -0.00263 -0.00439
F14 0.05333 0.07059 0.09547
Ba1 0.01112 0.00000 0.01292
Ba2 0.00735 0.00000 -0.00751
Ba3 0.00700 0.00000 -0.00734
Ba4 0.00920 0.00000 0.01139
Au1 -0.22239 0.00000 -0.38061
Au2 0.00234 0.00000 0.01900

Au1 moved by 0.00262 0.00000 -0.01477
F1 0.00573 0.00000 -0.00181
F2 0.00442 0.00058 0.00055
F3 0.00052 0.00000 0.00057
F4 0.00453 0.00000 0.00266
F5 0.00180 0.00000 0.00070
F6 -0.04761 -0.06445 -0.08943
F7 -0.00005 0.00302 0.00357
F8 -0.00159 -0.00042 0.00160
F9 -0.05418 0.07135 -0.09325
F10 -0.00004 -0.00302 0.00357
F11 -0.04761 0.06444 -0.08944
F12 0.00441 -0.00058 0.00055
F13 -0.00158 0.00042 0.00160
F14 -0.05418 -0.07135 -0.09325
Ba1 -0.00844 0.00000 -0.01277
Ba2 -0.00632 0.00000 0.00762
Ba3 -0.00952 0.00000 0.00696
Ba4 -0.01038 0.00000 -0.01127
Au1 0.22183 0.00000 0.37777
Au2 -0.00176 0.00000 -0.01651
```

### The modes' shifts

Each relaxed mode's eigenvector was applied to the two cells' dynamical matrices, which gives its frequency in each to first order and keeps the modes paired. The bulk modulus from the two cells is 1.1345/0.02400 = 47.3 GPa. For the highest mode the slope is (611.87 − 608.35)/1.1345 = 3.10 cm⁻¹ per GPa, and its Grüneisen parameter, the modulus times the slope over the frequency, is 47.3 × 3.10/610.2 = 0.24. An error bar is half the difference between the slopes from squeezing and from stretching, so it holds both the noise and the curvature.

| cm⁻¹ | Symmetry | Squeezed | Stretched | Slope (cm⁻¹ per GPa) | Grüneisen parameter | Kinetic energy and motion |
| --- | --- | --- | --- | --- | --- | --- |
| 52.71 | Bg | 54.31 | 51.18 | 2.76 ± 0.04 | 2.47 | Au 68%, F 27%; shifts AuF₄ groups |
| 58.58 | Ag | 59.75 | 57.50 | 1.98 ± 0.02 | 1.60 | Au 64%, F 22%; shifts AuF₄ groups |
| 61.08 | Au | 63.06 | 59.18 | 3.42 ± 0.04 | 2.65 | Au 40%, Ba 37%, F 23% |
| 62.09 | Bu | 64.14 | 60.08 | 3.58 ± 0.07 | 2.73 | Au 44%, Ba 36%, F 20% |
| 70.98 | Bg | 71.23 | 70.75 | 0.42 ± 0.01 | 0.28 | Ba 59%, F 39% |
| 75.21 | Ag | 77.66 | 72.97 | 4.14 ± 0.07 | 2.60 | Au 74%, F 18%; shifts AuF₄ groups |
| 86.80 | Bg | 88.36 | 85.30 | 2.70 ± 0.04 | 1.47 | Ba 90% |
| 86.83 | Ag | 88.37 | 85.34 | 2.67 ± 0.04 | 1.46 | Ba 90% |
| 91.91 | Bu | 94.26 | 89.62 | 4.10 ± 0.08 | 2.11 | Au 43%, Ba 41%, F 17% |
| 94.13 | Au | 97.09 | 91.33 | 5.07 ± 0.02 | 2.55 | F 92%; turns AuF₄ groups |
| 97.55 | Ag | 99.42 | 95.77 | 3.22 ± 0.03 | 1.56 | Ba 75%, Au 18% |
| 104.01 | Bu | 104.62 | 103.42 | 1.06 ± 0.01 | 0.48 | Ba 87% |
| 105.19 | Au | 109.48 | 101.12 | 7.37 ± 0.03 | 3.31 | F 80%, Ba 18%; turns AuF₄ groups |
| 107.24 | Bg | 111.00 | 103.63 | 6.49 ± 0.07 | 2.86 | F 63%, Ba 37%; turns AuF₄ groups |
| 117.30 | Bu | 118.47 | 116.15 | 2.04 ± 0.05 | 0.82 | Ba 88% |
| 126.32 | Au | 129.96 | 122.79 | 6.32 ± 0.10 | 2.36 | Ba 76%, F 23% |
| 132.83 | Bu | 136.31 | 129.66 | 5.86 ± 0.10 | 2.09 | F 89%; turns AuF₄ groups |
| 135.18 | Bg | 141.18 | 129.23 | 10.54 ± 0.29 | 3.68 | F 100% |
| 138.43 | Ag | 140.82 | 136.26 | 4.02 ± 0.07 | 1.37 | Ba 74%, F 24% |
| 147.14 | Au | 153.57 | 140.72 | 11.33 ± 0.32 | 3.64 | F 90% |
| 155.32 | Ag | 157.46 | 153.23 | 3.73 ± 0.07 | 1.13 | Ba 97% |
| 156.22 | Bg | 162.18 | 150.46 | 10.33 ± 0.15 | 3.13 | F 98% |
| 159.71 | Bu | 160.88 | 158.55 | 2.05 ± 0.06 | 0.61 | F 96% |
| 168.35 | Bg | 174.96 | 162.13 | 11.32 ± 0.01 | 3.18 | F 99%; turns AuF₄ groups |
| 179.63 | Ag | 185.60 | 173.99 | 10.24 ± 0.02 | 2.69 | F 72%, Ba 27%; turns AuF₄ groups |
| 180.08 | Bu | 182.01 | 178.21 | 3.35 ± 0.04 | 0.88 | F 85% |
| 193.53 | Au | 196.68 | 190.49 | 5.46 ± 0.07 | 1.33 | F 99% |
| 197.80 | Bg | 202.55 | 193.13 | 8.30 ± 0.19 | 1.98 | F 95% |
| 204.84 | Au | 208.45 | 201.27 | 6.33 ± 0.16 | 1.46 | F 96% |
| 218.12 | Ag | 218.62 | 217.66 | 0.85 ± 0.01 | 0.18 | F 94% |
| 225.33 | Au | 228.10 | 222.74 | 4.72 ± 0.01 | 0.99 | F 99%; bends AuF₄ groups |
| 226.15 | Bu | 229.52 | 222.80 | 5.92 ± 0.16 | 1.24 | F 87% |
| 233.38 | Ag | 233.59 | 233.21 | 0.34 ± 0.03 | 0.07 | F 97% |
| 234.16 | Bg | 236.84 | 231.59 | 4.63 ± 0.04 | 0.93 | F 96%; bends AuF₄ groups |
| 234.32 | Bu | 236.43 | 232.39 | 3.56 ± 0.06 | 0.72 | F 83%; bends AuF₄ groups |
| 244.35 | Ag | 246.62 | 242.20 | 3.90 ± 0.01 | 0.75 | F 94% |
| 247.69 | Au | 249.56 | 245.87 | 3.25 ± 0.06 | 0.62 | F 92%; bends AuF₄ groups |
| 248.28 | Bu | 250.71 | 245.97 | 4.19 ± 0.03 | 0.80 | F 98%; bends AuF₄ groups |
| 255.76 | Ag | 258.70 | 252.95 | 5.07 ± 0.04 | 0.94 | F 95% |
| 256.40 | Bg | 261.24 | 251.92 | 8.22 ± 0.07 | 1.51 | F 96%; bends AuF₄ groups |
| 258.55 | Ag | 261.45 | 255.70 | 5.08 ± 0.12 | 0.93 | F 98% |
| 259.45 | Bg | 264.41 | 254.52 | 8.72 ± 0.23 | 1.59 | F 98% |
| 263.97 | Bu | 267.93 | 260.08 | 6.92 ± 0.16 | 1.24 | F 92% |
| 274.57 | Bu | 276.78 | 272.45 | 3.81 ± 0.04 | 0.66 | F 90%; bends AuF₄ groups |
| 284.37 | Ag | 287.93 | 281.06 | 6.05 ± 0.04 | 1.01 | F 92%; bends AuF₄ groups |
| 289.28 | Ag | 291.71 | 287.01 | 4.14 ± 0.02 | 0.68 | F 94%; bends AuF₄ groups |
| 303.79 | Bu | 306.09 | 301.57 | 3.99 ± 0.05 | 0.62 | F 94% |
| 341.89 | Bu | 345.75 | 338.07 | 6.77 ± 0.16 | 0.94 | F 99% |
| 348.79 | Ag | 352.94 | 344.71 | 7.25 ± 0.17 | 0.98 | F 99% |
| 541.46 | Au | 542.30 | 540.43 | 1.65 ± 0.23 | 0.14 | F 98%; stretches Au–F out of phase |
| 541.75 | Bg | 542.56 | 540.74 | 1.61 ± 0.23 | 0.14 | F 99%; stretches Au–F out of phase |
| 572.04 | Ag | 573.16 | 570.77 | 2.10 ± 0.21 | 0.17 | F 98%; stretches Au–F |
| 578.09 | Bu | 579.67 | 576.37 | 2.91 ± 0.21 | 0.24 | F 98%; stretches Au–F symmetrically |
| 579.96 | Au | 581.55 | 578.22 | 2.94 ± 0.22 | 0.24 | F 85%, Au 15%; stretches Au–F out of phase |
| 583.18 | Bg | 584.53 | 581.66 | 2.53 ± 0.23 | 0.21 | F 83%, Au 16%; stretches Au–F out of phase |
| 598.24 | Ag | 600.10 | 596.23 | 3.41 ± 0.24 | 0.27 | F 85%; stretches Au–F out of phase |
| 610.18 | Bu | 611.87 | 608.35 | 3.10 ± 0.22 | 0.24 | F 85%; stretches Au–F out of phase |

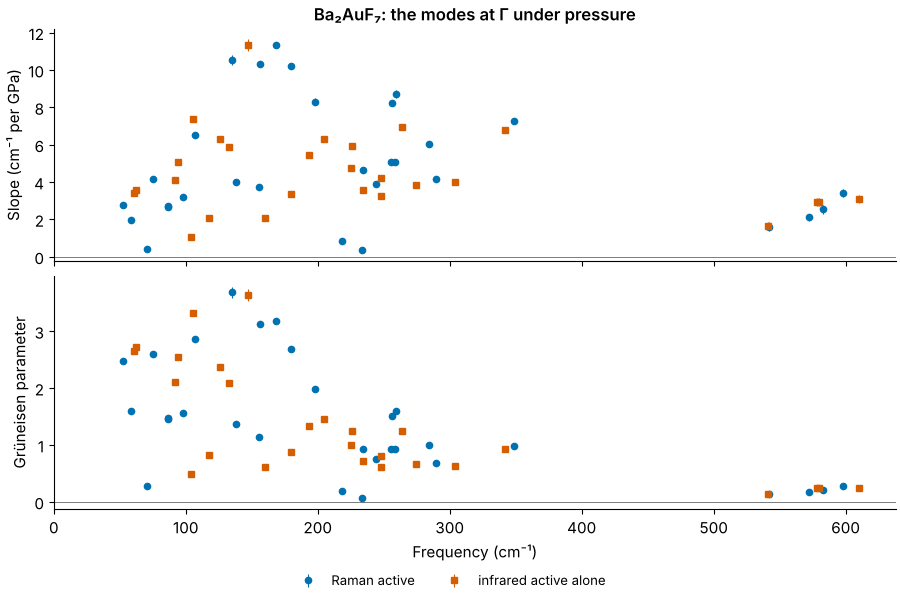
The slope with pressure (top) and the Grüneisen parameter (bottom) of each mode at Γ of polymorph S1 of Ba2AuF7. An error bar is half the difference between the slopes from squeezing and from stretching.

The error bars are numerical, and rounded up. They leave out the functional's own error, which is usually the larger, and all effects of temperature.


```
Our DFT code, r²SCAN+rVV10, the forces in the squeezed cell: 20 atoms (C2/m at rest), 5×4×3 k-points, 500 eV, 32 s (median of 36 runs) on 16 CPU threads (Intel(R) Xeon(R) Processor @ 2.30GHz)
Our DFT code, r²SCAN+rVV10, the forces in the stretched cell: 20 atoms (C2/m at rest), 5×4×3 k-points, 500 eV, 30 s (median of 36 runs) on 16 CPU threads (Intel(R) Xeon(R) Processor @ 2.30GHz)
```

## Optical properties of Ba2AuF7 in polymorph S1

It is one ordered structure, in space group C2/m.

#### Set-up

The cell has 20 atoms, and these vectors in Å, which fix the axes x, y and z and all fractional coordinates: a₁ = (0.0000, 5.4201, 0.0000); a₂ = (-1.1519, 0.0000, 6.4918); a₃ = (9.2092, -2.7101, 0.0119). The ground state is that of r²SCAN+rVV10 in VASP, at 600 eV on a 5×4×3 mesh, with 176 valence electrons.

```
       N       E                     dE             d eps       ncg     rms          rms(c)
DAV:   1    -0.308928516101E+03   -0.30893E+03   -0.40754E+00 11272   0.177E+01    0.864E+00
DAV:   2    -0.308893111110E+03    0.35405E-01   -0.37645E-01 12200   0.888E+00    0.398E+00
DAV:   3    -0.308892881035E+03    0.23007E-03   -0.72145E-02 11848   0.172E+00    0.128E+00
DAV:   4    -0.308892040567E+03    0.84047E-03   -0.12427E-02 11912   0.147E+00    0.372E-01
DAV:   5    -0.308891961439E+03    0.79128E-04   -0.18553E-03 11760   0.401E-01    0.776E-02
DAV:   6    -0.308891915956E+03    0.45483E-04   -0.46576E-04 11872   0.153E-01    0.262E-02
DAV:   7    -0.308891904572E+03    0.11385E-04   -0.50339E-05  8216   0.811E-02    0.185E-02
DAV:   8    -0.308891896205E+03    0.83670E-05   -0.27178E-05  6336   0.541E-02    0.860E-03
DAV:   9    -0.308891895308E+03    0.89651E-06   -0.31422E-05  7192   0.413E-02
   1 F= -.30889190E+03 E0= -.30889190E+03  d E =-.936416E-72
```

Its density was then held while many empty bands were found on other meshes. ε₂ is the sum of the squared dipoles of all the vertical transitions at each energy, integrated by tetrahedra, and ε₁ follows from it by the Kramers–Kronig relation. This treats electrons and holes as independent, so it has no excitons, no local fields and no transitions that need a phonon. These are the optical run's main settings.

```
ENCUT = 600
NBANDS = 192
ISMEAR = -5
SIGMA = 0.03
METAGGA = R2SCAN
LUSE_VDW = True
BPARAM = 11.95
CPARAM = 0.0093
ICHARG = 11
LOPTICS = True
OMEGAMAX = 120
NEDOS = 12001
CSHIFT = 1e-06
```

#### Convergence

On the 4×3×3 mesh VASP's real part begins with the static tensor:

```
  frequency dependent      REAL DIELECTRIC FUNCTION (independent particle, no local field effects) density-density
     E(ev)        X           Y           Z          XY          YZ          ZX
     0.00000     2.69335     2.85815     2.66811     0.00000    -0.00000     0.29480
```

On the 6×5×3 mesh VASP's real part begins with the static tensor:

```
  frequency dependent      REAL DIELECTRIC FUNCTION (independent particle, no local field effects) density-density
     E(ev)        X           Y           Z          XY          YZ          ZX
     0.00000     2.69800     2.86228     2.67299     0.00000    -0.00000     0.29878
```

| Mesh | Distinct points | Bands | Complete to (eV) | Least direct gap (eV) | ε₁(0) along x | Along y | Along z | Mean |
| --- | --- | --- | --- | --- | --- | --- | --- | --- |
| 4×3×3 | 19 | 192 | 24.18 | 2.499 | 2.693 | 2.858 | 2.668 | 2.740 |
| 6×5×3 | 39 | 192 | 23.95 | 2.496 | 2.698 | 2.862 | 2.673 | 2.744 |

A run is complete up to its top band's lowest level, measured from the valence top. VASP rounds the number of bands up to suit its processors, so two meshes can have unlike numbers. The finer mesh is the one used from here on. As a check, the static limit was also summed directly from the dipoles at the mesh's points, as ε = 1 + (8π e²/V) Σ w r²/ΔE, where r² is the squared dipole as a mean over x, y and z, with e² = 14.400 eV Å, V = 324.11 Å³ and w each point's weight with its spins. That gives 2.743, against 2.744 from VASP. Up to 21 eV, where both runs are complete, this sum is 2.588 on the coarser mesh and 2.588 on the finer. The table shows how this sum and the oscillator strengths build up with the transitions' energy.

| Up to (eV) | ε₁(0) so far | Electrons' worth of strength |
| --- | --- | --- |
| 3 | 1.015 | 0.03 |
| 4 | 1.086 | 0.23 |
| 5 | 1.117 | 0.38 |
| 6 | 1.209 | 1.05 |
| 7 | 1.469 | 3.53 |
| 8 | 1.487 | 3.77 |
| 9 | 1.525 | 4.43 |
| 10 | 1.665 | 7.46 |
| 12 | 1.982 | 16.36 |
| 14 | 2.139 | 22.53 |
| 16 | 2.233 | 27.41 |
| 18 | 2.353 | 35.82 |
| 20 | 2.536 | 51.39 |
| 22 | 2.619 | 59.81 |
| 24 | 2.677 | 67.07 |
| 26 | 2.716 | 72.66 |
| 28 | 2.729 | 75.01 |
| 30 | 2.736 | 76.22 |
| all | 2.743 | 80.36 |

A complete set of bands would give about the cell's 176 electrons, so 96 are missing, all in transitions above 23.95 eV. One electron's strength at the energy ΔE adds (4π e² ħ²/mV)/ΔE² = 4.25 eV²/ΔE² to the static permittivity. So the permittivity here is too low, by at most 96 × 4.25/23.95² = 0.71, and by less as far as those transitions lie higher.

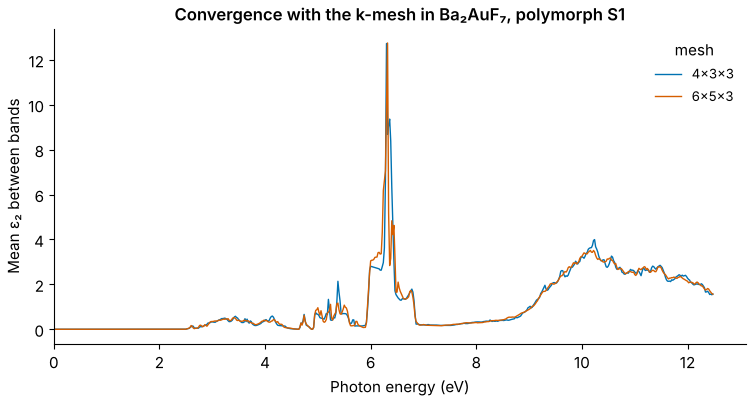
The mean ε₂ of transitions between bands on each k-mesh, as calculated, with no shift and no further smoothing.

#### The gap

The band edges were sought on the finer mesh and in a further run at the held density, at Γ and at the band edges' own points. These are VASP's levels in eV round the gap, where the edges and the least direct gap lie.

```
 k-point     2 :       0.0000    0.5000    0.3333
  band No.  band energies     occupation
     87       0.4845      2.00000
     88       0.8309      2.00000
     89       3.3258      0.00000
     90       3.3323      0.00000
 k-point    20 :       0.5000   -0.0000    0.3333
  band No.  band energies     occupation
     87       0.4084      2.00000
     88       0.4219      2.00000
     89       3.0152      0.00000
     90       3.0292      0.00000
```

So r²SCAN+rVV10 has the valence top at (0, 0.5, 0.333) and the conduction bottom at (0.5, 0, 0.333), and its gap is 3.0152 − 0.8309 = 2.184 eV. The least direct gap is 2.495 eV, at (0, 0.5, 0.333).

A semilocal functional tends to make gaps too narrow, so the levels were calculated again in the hybrid HSE06. A gap needs fewer k-points than a spectrum does. It was run at 500 eV on a 3×3×2 mesh, with the band edges' own points added at no weight where the mesh lacks them. r²SCAN was run first with the same settings and no rVV10, to give the starting orbitals and a gap to compare with.

```
 k-point    11 :       0.0000    0.5000    0.3333
  band No.  band energies     occupation
     87       0.5003      2.00000
     88       0.8478      2.00000
     89       3.3325      0.00000
     90       3.3387      0.00000
 k-point    12 :       0.5446    0.0000   -0.2723
  band No.  band energies     occupation
     87       0.4088      2.00000
     88       0.4543      2.00000
     89       3.0280      0.00000
     90       3.0481      0.00000
```

Its gap is 3.0280 − 0.8478 = 2.180 eV, and its least direct gap among these few points 2.485 eV. The hybrid then took these settings and cycles.

```
ENCUT = 500
NBANDS = 96
GGA = PE
LHFCALC = True
HFSCREEN = 0.20787
PRECFOCK = Fast
```

```
       N       E                     dE             d eps       ncg     rms          rms(c)
DAV:   1    -0.120206262709E+03   -0.12021E+03   -0.41038E+00  3488   0.147E+01    0.968E+00
DAV:   2    -0.120255038193E+03   -0.48775E-01   -0.27337E-01  4264   0.461E+00    0.853E+00
DAV:   3    -0.120254386711E+03    0.65148E-03   -0.23187E-02  4156   0.154E+00    0.678E+00
DAV:   4    -0.120253150785E+03    0.12359E-02   -0.86761E-04  1584   0.706E-01    0.541E+00
DAV:   5    -0.120252820745E+03    0.33004E-03   -0.37252E-03  2552   0.443E-01    0.403E+00
DAV:   6    -0.120252670301E+03    0.15044E-03   -0.71155E-04  1536   0.355E-01    0.303E+00
DAV:   7    -0.120252581774E+03    0.88527E-04   -0.51545E-04  1436   0.274E-01
   1 F= -.12025258E+03 E0= -.12025258E+03  d E =-.600611E-57
```

These are its levels at every point that was run.

```
 k-point     1 :       0.0000    0.0000    0.0000
  band No.  band energies     occupation
     87      -0.4275      2.00000
     88      -0.2121      2.00000
     89       3.9288      0.00000
     90       3.9329      0.00000
 k-point     2 :       0.3333    0.0000    0.0000
  band No.  band energies     occupation
     87      -0.6867      2.00000
     88      -0.4915      2.00000
     89       3.6697      0.00000
     90       3.6781      0.00000
 k-point     3 :       0.0000    0.3333    0.0000
  band No.  band energies     occupation
     87      -0.5825      2.00000
     88      -0.1957      2.00000
     89       3.9277      0.00000
     90       3.9323      0.00000
 k-point     4 :       0.3333    0.3333    0.0000
  band No.  band energies     occupation
     87      -0.6428      2.00000
     88      -0.4762      2.00000
     89       3.6906      0.00000
     90       3.6999      0.00000
 k-point     5 :      -0.3333    0.3333    0.0000
  band No.  band energies     occupation
     87      -0.6407      2.00000
     88      -0.4785      2.00000
     89       3.6926      0.00000
     90       3.6970      0.00000
 k-point     6 :       0.0000    0.0000    0.5000
  band No.  band energies     occupation
     87      -0.4154      2.00000
     88      -0.2106      2.00000
     89       3.9222      0.00000
     90       3.9422      0.00000
 k-point     7 :       0.3333    0.0000    0.5000
  band No.  band energies     occupation
     87      -0.6853      2.00000
     88      -0.4898      2.00000
     89       3.6626      0.00000
     90       3.6833      0.00000
 k-point     8 :       0.0000    0.3333    0.5000
  band No.  band energies     occupation
     87      -0.5837      2.00000
     88      -0.1951      2.00000
     89       3.9235      0.00000
     90       3.9327      0.00000
 k-point     9 :       0.3333    0.3333    0.5000
  band No.  band energies     occupation
     87      -0.6396      2.00000
     88      -0.4816      2.00000
     89       3.6940      0.00000
     90       3.6949      0.00000
 k-point    10 :      -0.3333    0.3333    0.5000
  band No.  band energies     occupation
     87      -0.6429      2.00000
     88      -0.4793      2.00000
     89       3.6882      0.00000
     90       3.7013      0.00000
 k-point    11 :       0.0000    0.5000    0.3333
  band No.  band energies     occupation
     87      -0.4972      2.00000
     88      -0.1903      2.00000
     89       3.9241      0.00000
     90       3.9313      0.00000
 k-point    12 :       0.5446    0.0000   -0.2723
  band No.  band energies     occupation
     87      -0.5991      2.00000
     88      -0.5483      2.00000
     89       3.5870      0.00000
     90       3.6050      0.00000
```

The valence top lies at (0, 0.5, 0.333) and the conduction bottom at (0.545, 0, -0.272), so the gap is 3.5870 − (-0.1903) = 3.777 eV. Among these points the least direct gap is 4.114 eV, at (0, 0.5, 0.333). At the same settings the hybrid thus changes the gap by +1.597 eV. Those settings, with no rVV10, a lower cutoff and fewer points, take the gap from r²SCAN+rVV10's 2.184 to 2.180 eV, which no error bar here covers. Against the gap of the spectrum's own bands, HSE06's lies 3.7773 − 2.1843 = 1.5930 eV higher. Moving all their empty levels up by that puts their least direct gap at 2.495 + 1.593 = 4.09 eV.

For an error bar both were run again on a 2×2×2 mesh. First r²SCAN, then HSE06:

```
 k-point     6 :       0.0000    0.5000    0.5000
  band No.  band energies     occupation
     87       0.5002      2.00000
     88       0.8472      2.00000
     89       3.3333      0.00000
     90       3.3395      0.00000
 k-point     8 :       0.5446    0.0000   -0.2723
  band No.  band energies     occupation
     87       0.4083      2.00000
     88       0.4537      2.00000
     89       3.0293      0.00000
     90       3.0495      0.00000
```

```
 k-point     6 :       0.0000    0.5000    0.5000
  band No.  band energies     occupation
     87      -0.4969      2.00000
     88      -0.1921      2.00000
     89       3.9234      0.00000
     90       3.9305      0.00000
 k-point     8 :       0.5446    0.0000   -0.2723
  band No.  band energies     occupation
     87      -0.6003      2.00000
     88      -0.5498      2.00000
     89       3.5896      0.00000
     90       3.6077      0.00000
```

Here the gaps are 3.0293 − 0.8472 = 2.182 eV and 3.5896 − (-0.1921) = 3.782 eV, so the hybrid's change is +1.600 eV. HSE06's gaps on the two meshes differ by |3.7773 − 3.7817| = 0.0044 eV.

Heavy atoms' orbitals make up part of the band edges, so r²SCAN was also run with spinors and spin–orbit coupling, self-consistently on a 3×2×2 mesh with the band edges' own points added. These are the edges without the coupling, and then with it, where each level holds one electron.

```
 k-point     7 :       0.0000    0.5000    0.5000
  band No.  band energies     occupation
     87       0.5009      2.00000
     88       0.8477      2.00000
     89       3.3317      0.00000
     90       3.3379      0.00000
 k-point    10 :       0.5446    0.0000   -0.2723
  band No.  band energies     occupation
     87       0.4089      2.00000
     88       0.4544      2.00000
     89       3.0278      0.00000
     90       3.0480      0.00000
```

```
 k-point     7 :       0.0000    0.5000    0.5000
  band No.  band energies     occupation
    173       0.5202      1.00000
    174       0.5202      1.00000
    175       0.8561      1.00000
    176       0.8561      1.00000
    177       3.3707      0.00000
    178       3.3707      0.00000
    179       3.3771      0.00000
    180       3.3771      0.00000
 k-point    10 :       0.5446    0.0000   -0.2723
  band No.  band energies     occupation
    173       0.4268      1.00000
    174       0.4268      1.00000
    175       0.4849      1.00000
    176       0.4849      1.00000
    177       3.0759      0.00000
    178       3.0759      0.00000
    179       3.0953      0.00000
    180       3.0953      0.00000
```

The gap goes from 3.0278 − 0.8477 = 2.180 eV to 3.0759 − 0.8561 = 2.220 eV, a change of +0.040 eV. Added to HSE06's gap, that gives 3.82 eV. The spectrum below leaves the coupling out.

#### Which transitions are allowed

A transition's oscillator strength along an axis is f = ΔE |r|² / (ħ²/2m), with r the dipole between its two states, read from VASP's file WAVEDER. It is added up over degenerate levels, for one spin. ħ²/2m is 3.810 eV Å². Here and below, physical constants are CODATA's. V1 is the highest filled band and C1 the lowest empty one. Here a transition counts as allowed if f reaches 0.05 along some axis, as forbidden if it stays under 0.001, and as weak in between. These are the lowest at the points of the further run, among those from at most the 11 highest filled bands to at most the 7 lowest empty ones, with r²SCAN+rVV10's own energies.

At (0, 0.4, 0.333):

| ΔE (eV) | From | To | r² along x, y, z (Å²) | f along x | f along y | f along z | Kind |
| --- | --- | --- | --- | --- | --- | --- | --- |
| 2.496 | V1 (F p 98%) | C1 (Au d 54% and F p 43%) | 0.0000, 0.0000, 0.0001 | 0.0000 | 0.0000 | 0.0001 | forbidden |
| 2.505 | V1 (F p 98%) | C2 (Au d 54% and F p 44%) | 0.0008, 0.0000, 0.0004 | 0.0005 | 0.0000 | 0.0003 | forbidden |
| 2.871 | V2 (F p 93%) | C1 (Au d 54% and F p 43%) | 0.0000, 0.0005, 0.0000 | 0.0000 | 0.0004 | 0.0000 | forbidden |
| 2.880 | V2 (F p 93%) | C2 (Au d 54% and F p 44%) | 0.0000, 0.0026, 0.0000 | 0.0000 | 0.0019 | 0.0000 | weak |
| 3.062 | V3 (F p 93%) | C1 (Au d 54% and F p 43%) | 0.0000, 0.0191, 0.0000 | 0.0000 | 0.0154 | 0.0000 | weak |
| 3.071 | V3 (F p 93%) | C2 (Au d 54% and F p 44%) | 0.0000, 0.0019, 0.0000 | 0.0000 | 0.0015 | 0.0000 | weak |
| 3.116 | V4 (F p 95%) | C1 (Au d 54% and F p 43%) | 0.0000, 0.0076, 0.0000 | 0.0000 | 0.0062 | 0.0000 | weak |
| 3.124 | V4 (F p 95%) | C2 (Au d 54% and F p 44%) | 0.0000, 0.0000, 0.0000 | 0.0000 | 0.0000 | 0.0000 | forbidden |
| 3.131 | V5 (F p 93%) | C1 (Au d 54% and F p 43%) | 0.0000, 0.0004, 0.0000 | 0.0000 | 0.0003 | 0.0000 | forbidden |
| 3.139 | V5 (F p 93%) | C2 (Au d 54% and F p 44%) | 0.0000, 0.0000, 0.0000 | 0.0000 | 0.0000 | 0.0000 | forbidden |
| 3.264 | V6 (F p 95%) | C1 (Au d 54% and F p 43%) | 0.0016, 0.0000, 0.0008 | 0.0014 | 0.0000 | 0.0007 | weak |
| 3.272 | V6 (F p 95%) | C2 (Au d 54% and F p 44%) | 0.0028, 0.0000, 0.0006 | 0.0024 | 0.0000 | 0.0005 | weak |

At (0, 0.5, 0.333):

| ΔE (eV) | From | To | r² along x, y, z (Å²) | f along x | f along y | f along z | Kind |
| --- | --- | --- | --- | --- | --- | --- | --- |
| 2.495 | V1 (F p 98%) | C1 (Au d 54% and F p 43%) | 0.0000, 0.0000, 0.0001 | 0.0000 | 0.0000 | 0.0001 | forbidden |
| 2.501 | V1 (F p 98%) | C2 (Au d 54% and F p 44%) | 0.0006, 0.0000, 0.0004 | 0.0004 | 0.0000 | 0.0003 | forbidden |
| 2.841 | V2 (F p 92%) | C1 (Au d 54% and F p 43%) | 0.0000, 0.0006, 0.0000 | 0.0000 | 0.0004 | 0.0000 | forbidden |
| 2.848 | V2 (F p 92%) | C2 (Au d 54% and F p 44%) | 0.0000, 0.0007, 0.0000 | 0.0000 | 0.0006 | 0.0000 | forbidden |
| 3.050 | V3 (F p 93%) | C1 (Au d 54% and F p 43%) | 0.0000, 0.0044, 0.0000 | 0.0000 | 0.0035 | 0.0000 | weak |
| 3.057 | V3 (F p 93%) | C2 (Au d 54% and F p 44%) | 0.0000, 0.0026, 0.0000 | 0.0000 | 0.0021 | 0.0000 | weak |
| 3.126 | V4 (F p 93%) | C1 (Au d 54% and F p 43%) | 0.0000, 0.0011, 0.0000 | 0.0000 | 0.0009 | 0.0000 | forbidden |
| 3.133 | V4 (F p 93%) | C2 (Au d 54% and F p 44%) | 0.0000, 0.0012, 0.0000 | 0.0000 | 0.0010 | 0.0000 | forbidden |
| 3.193 | V5 (F p 93%) | C1 (Au d 54% and F p 43%) | 0.0000, 0.0017, 0.0000 | 0.0000 | 0.0014 | 0.0000 | weak |
| 3.200 | V5 (F p 93%) | C2 (Au d 54% and F p 44%) | 0.0000, 0.0090, 0.0000 | 0.0000 | 0.0076 | 0.0000 | weak |
| 3.259 | V6 (F p 93%) | C1 (Au d 54% and F p 43%) | 0.0000, 0.0174, 0.0000 | 0.0000 | 0.0149 | 0.0000 | weak |
| 3.265 | V7 (F p 95%) | C1 (Au d 54% and F p 43%) | 0.0002, 0.0000, 0.0001 | 0.0002 | 0.0000 | 0.0000 | forbidden |

At (0.545, 0, -0.272):

| ΔE (eV) | From | To | r² along x, y, z (Å²) | f along x | f along y | f along z | Kind |
| --- | --- | --- | --- | --- | --- | --- | --- |
| 2.579 | V1 (F p 94%) | C1 (Au d 57% and F p 39%) | 0.0005, 0.0000, 0.0282 | 0.0003 | 0.0000 | 0.0191 | weak |
| 2.600 | V1 (F p 94%) | C2 (Au d 57% and F p 40%) | 0.0000, 0.0002, 0.0000 | 0.0000 | 0.0001 | 0.0000 | forbidden |
| 2.624 | V2 (F p 92%) | C1 (Au d 57% and F p 39%) | 0.0136, 0.0000, 0.0000 | 0.0094 | 0.0000 | 0.0000 | weak |
| 2.645 | V2 (F p 92%) | C2 (Au d 57% and F p 40%) | 0.0000, 0.0004, 0.0000 | 0.0000 | 0.0003 | 0.0000 | forbidden |
| 2.746 | V3 (F p 85% and Au d 12%) | C1 (Au d 57% and F p 39%) | 0.0459, 0.0000, 0.0055 | 0.0331 | 0.0000 | 0.0039 | weak |
| 2.767 | V3 (F p 85% and Au d 12%) | C2 (Au d 57% and F p 40%) | 0.0000, 0.0033, 0.0000 | 0.0000 | 0.0024 | 0.0000 | weak |
| 2.900 | V4 (F p 77% and Au d 20%) | C1 (Au d 57% and F p 39%) | 0.0000, 0.0018, 0.0000 | 0.0000 | 0.0014 | 0.0000 | weak |
| 2.921 | V4 (F p 77% and Au d 20%) | C2 (Au d 57% and F p 40%) | 0.0052, 0.0000, 0.0029 | 0.0040 | 0.0000 | 0.0022 | weak |
| 2.936 | V5 (F p 90%) | C1 (Au d 57% and F p 39%) | 0.0205, 0.0000, 0.0005 | 0.0158 | 0.0000 | 0.0004 | weak |
| 2.957 | V5 (F p 90%) | C2 (Au d 57% and F p 40%) | 0.0000, 0.0000, 0.0000 | 0.0000 | 0.0000 | 0.0000 | forbidden |
| 2.971 | V6 (F p 77% and Au d 20%) | C1 (Au d 57% and F p 39%) | 0.0000, 0.0009, 0.0000 | 0.0000 | 0.0007 | 0.0000 | forbidden |
| 2.983 | V7 (F p 94%) | C1 (Au d 57% and F p 39%) | 0.0208, 0.0000, 0.0131 | 0.0163 | 0.0000 | 0.0103 | weak |

At Γ:

| ΔE (eV) | From | To | r² along x, y, z (Å²) | f along x | f along y | f along z | Kind |
| --- | --- | --- | --- | --- | --- | --- | --- |
| 2.520 | V1 (F p 99%) | C1 (Au d 54% and F p 44%) | 0.0001, 0.0000, 0.0001 | 0.0000 | 0.0000 | 0.0001 | forbidden |
| 2.524 | V1 (F p 99%) | C2 (Au d 54% and F p 44%) | 0.0000, 0.0000, 0.0000 | 0.0000 | 0.0000 | 0.0000 | forbidden |
| 2.774 | V2 (F p 95%) | C1 (Au d 54% and F p 44%) | 0.0000, 0.0001, 0.0000 | 0.0000 | 0.0001 | 0.0000 | forbidden |
| 2.779 | V2 (F p 95%) | C2 (Au d 54% and F p 44%) | 0.0000, 0.0000, 0.0000 | 0.0000 | 0.0000 | 0.0000 | forbidden |
| 3.130 | V3 (F p 93%) | C1 (Au d 54% and F p 44%) | 0.0000, 0.0265, 0.0000 | 0.0000 | 0.0218 | 0.0000 | weak |
| 3.134 | V3 (F p 93%) | C2 (Au d 54% and F p 44%) | 0.0000, 0.0000, 0.0000 | 0.0000 | 0.0000 | 0.0000 | forbidden |
| 3.229 | V4+5 (F p 89%) | C1 (Au d 54% and F p 44%) | 0.0000, 0.0472, 0.0000 | 0.0000 | 0.0400 | 0.0000 | weak |
| 3.233 | V4+5 (F p 89%) | C2 (Au d 54% and F p 44%) | 0.0003, 0.0000, 0.0050 | 0.0002 | 0.0000 | 0.0043 | weak |
| 3.280 | V6 (F p 54% and Au d 44%) | C1 (Au d 54% and F p 44%) | 0.0000, 0.0000, 0.0000 | 0.0000 | 0.0000 | 0.0000 | forbidden |
| 3.284 | V6 (F p 54% and Au d 44%) | C2 (Au d 54% and F p 44%) | 0.0000, 0.0041, 0.0000 | 0.0000 | 0.0036 | 0.0000 | weak |
| 3.300 | V7 (F p 91%) | C1 (Au d 54% and F p 44%) | 0.0000, 0.0000, 0.0000 | 0.0000 | 0.0000 | 0.0000 | forbidden |
| 3.305 | V7 (F p 91%) | C2 (Au d 54% and F p 44%) | 0.0033, 0.0000, 0.0030 | 0.0029 | 0.0000 | 0.0026 | weak |

The lowest transition, at (0, 0.5, 0.333), goes from F p 98% to Au d 54% and F p 43%. It is forbidden. None of the transitions listed is allowed.

#### The spectrum

These are rows of VASP's imaginary part, every 0.1 eV and then every 0.5, on the 6×5×3 mesh, from just under the gap, before any shift.

```
  frequency dependent IMAGINARY DIELECTRIC FUNCTION (independent particle, no local field effects) density-density
     E(ev)      X         Y         Z        XY        YZ        ZX
     2.20000     0.00000     0.00000     0.00000     0.00000     0.00000     0.00000
     2.30000     0.00000     0.00000     0.00000     0.00000     0.00000     0.00000
     2.40000     0.00000     0.00000     0.00000     0.00000     0.00000     0.00000
     2.50000     0.00026     0.00139     0.00232     0.00000    -0.00000     0.00008
     2.60000     0.17561     0.09426     0.30032    -0.00000     0.00000    -0.06152
     2.70000     0.03811     0.01228     0.08279    -0.00000    -0.00000    -0.00390
     2.80000     0.20669     0.10028     0.13972    -0.00000    -0.00000     0.01036
     2.90000     0.22179     0.07753     0.08605    -0.00000    -0.00000     0.06380
     3.00000     0.57294     0.25977     0.21671    -0.00000    -0.00000     0.24887
     3.10000     0.52491     0.33248     0.25412    -0.00000    -0.00000     0.26547
     3.20000     0.54254     0.41366     0.35239    -0.00000    -0.00000     0.31003
     3.30000     0.45903     0.60812     0.39465     0.00000    -0.00000     0.23595
     3.40000     0.75605     0.44635     0.40700    -0.00000    -0.00000     0.37146
     3.50000     0.40506     0.50708     0.33511     0.00000    -0.00000     0.25025
     3.60000     0.46636     0.46284     0.31524    -0.00000    -0.00000     0.28731
     3.70000     0.25026     0.45878     0.29543     0.00000    -0.00000     0.12703
     3.80000     0.18174     0.17959     0.29192    -0.00000    -0.00000     0.11923
     3.90000     0.22998     0.11583     0.47984    -0.00000    -0.00000     0.19526
     4.00000     0.27236     0.32919     0.49927     0.00000    -0.00000     0.22776
     4.10000     0.11580     0.44708     0.40872     0.00000    -0.00000     0.14655
     4.20000     0.12389     0.48994     0.40879     0.00000    -0.00000     0.17089
     4.30000     0.05975     0.41700     0.19973     0.00000    -0.00000     0.08515
     4.40000     0.03444     0.07413     0.09572     0.00000    -0.00000     0.05179
     4.50000     0.01608     0.04571     0.05231     0.00000    -0.00000     0.02799
     4.60000     0.00276     0.00416     0.00969     0.00000    -0.00000     0.00516
     4.70000     0.07619     0.32718     0.07577     0.00000    -0.00000     0.07516
     4.80000     0.04778     0.43215     0.03417     0.00000     0.00000     0.03797
     4.90000     0.00000     0.00000     0.00000     0.00000     0.00000     0.00000
     5.00000     1.47911     0.13453     1.44362    -0.00000    -0.00000     1.45280
     5.10000     0.41891     0.30288     0.33946    -0.00000    -0.00000     0.37244
     5.20000     0.57201     1.19162     0.47340     0.00000    -0.00000     0.51040
     5.30000     0.35925     1.09647     0.32420     0.00000    -0.00000     0.33371
     5.40000     0.71551     1.22408     0.64366     0.00000    -0.00000     0.67061
     5.50000     0.10429     3.06313     0.06228     0.00000     0.00000     0.05684
     5.60000     0.03942     0.74252     0.01228     0.00000     0.00000     0.01306
     5.70000     0.06434     0.43670     0.01772     0.00000     0.00000     0.02498
     5.80000     0.10454     0.27071     0.04001     0.00000    -0.00000     0.05920
     5.90000     0.11624     0.06289     0.07609    -0.00000    -0.00000     0.07747
     6.00000     0.35173     8.54311     0.31592     0.00000     0.00000     0.28858
     6.10000     0.83967     8.01018     0.81338     0.00000     0.00000     0.76905
     6.20000     2.52309     5.10064     2.38495     0.00000    -0.00000     2.39553
     6.30000    11.97600     3.04457    10.86991    -0.00000    -0.00000    11.32606
     6.40000     6.83465     2.13418     6.00007    -0.00000    -0.00000     6.29994
     6.50000     1.42166     2.08271     1.15839     0.00000    -0.00000     1.17266
     6.60000     0.66043     3.33388     0.46212     0.00000     0.00000     0.43225
     6.70000     0.42747     3.53880     0.22896     0.00000     0.00000     0.19195
     6.80000     0.39589     3.63218     0.16549     0.00000     0.00000     0.11966
     6.90000     0.32872     0.20261     0.13055    -0.00000    -0.00000     0.08302
     7.00000     0.35380     0.15494     0.15149    -0.00000    -0.00000     0.10218
     7.10000     0.29135     0.13457     0.10952    -0.00000    -0.00000     0.03822
     7.20000     0.27175     0.12669     0.09707    -0.00000     0.00000     0.00143
     7.30000     0.26315     0.10578     0.10089    -0.00000     0.00000    -0.00464
     7.40000     0.29862     0.10207     0.13481    -0.00000     0.00000    -0.03216
     7.50000     0.28692     0.10195     0.17533    -0.00000     0.00000    -0.05799
     7.60000     0.32936     0.11309     0.21827    -0.00000     0.00000    -0.06912
     7.70000     0.34308     0.12395     0.27626    -0.00000     0.00000    -0.09778
     7.80000     0.33210     0.12848     0.41376    -0.00000     0.00000    -0.12510
     7.90000     0.30286     0.15572     0.36909    -0.00000     0.00000    -0.11477
     8.00000     0.34302     0.20062     0.36042    -0.00000     0.00000    -0.11587
     8.10000     0.33365     0.27441     0.27430    -0.00000     0.00000    -0.08079
     8.20000     0.33026     0.42986     0.26604     0.00000     0.00000    -0.06446
     8.30000     0.29625     0.55911     0.29688     0.00000     0.00000    -0.05195
     8.40000     0.26108     0.61186     0.30506     0.00000     0.00000    -0.05362
     8.50000     0.25238     0.58448     0.41666     0.00000     0.00000    -0.09300
     8.60000     0.30311     0.69468     0.57916     0.00000     0.00000    -0.15194
     8.70000     0.31744     0.66870     0.63770     0.00000     0.00000    -0.13330
     8.80000     0.49261     0.65250     0.75186     0.00000    -0.00000    -0.01546
     8.90000     0.64694     0.69276     0.93646     0.00000    -0.00000     0.02167
     9.00000     0.76086     0.83334     1.05949     0.00000     0.00000    -0.11711
     9.10000     0.92409     1.06475     1.25455     0.00000     0.00000    -0.24659
     9.20000     1.13935     1.48577     1.71275     0.00000     0.00000    -0.31353
     9.30000     1.37557     1.73546     1.96622     0.00000     0.00000    -0.22176
     9.40000     1.53922     2.02966     2.51177     0.00000     0.00000    -0.31975
     9.50000     1.77774     1.98915     2.37866     0.00000     0.00000    -0.28909
     9.60000     2.28647     2.28443     2.63897     0.00000     0.00000    -0.34011
     9.70000     2.40902     2.50158     2.69502     0.00000     0.00000    -0.17619
     9.80000     2.64059     2.77077     2.87579     0.00000     0.00000    -0.30330
     9.90000     2.93803     3.02884     2.70718     0.00000     0.00000    -0.14548
    10.00000     3.30680     3.21767     3.24877    -0.00000     0.00000    -0.06690
    10.10000     3.46354     3.33617     3.22949    -0.00000     0.00000    -0.10831
    10.20000     4.03689     2.89772     3.39331    -0.00000     0.00000    -0.50784
    10.30000     3.19125     3.01351     3.07034    -0.00000     0.00000    -0.18386
    10.40000     3.05286     2.96397     2.95098    -0.00000    -0.00000     0.02238
    10.50000     3.06335     3.16159     3.12320     0.00000    -0.00000     0.45789
    10.60000     2.98567     2.87508     3.02251    -0.00000    -0.00000     0.29616
    10.70000     2.84127     2.58019     2.64658    -0.00000    -0.00000     0.22126
    10.80000     2.35405     2.53465     2.69468     0.00000    -0.00000     0.22540
    10.90000     2.61391     2.41020     2.74259    -0.00000    -0.00000     0.40216
    11.00000     2.39350     2.17790     2.69261    -0.00000    -0.00000     0.24195
    11.10000     2.60775     2.62461     2.81123    -0.00000    -0.00000     0.25953
    11.20000     2.59553     3.27359     2.53768     0.00000    -0.00000     0.16505
    11.30000     2.38289     2.63344     2.56721     0.00000    -0.00000     0.14426
    11.40000     2.46678     2.55122     2.67770     0.00000     0.00000    -0.04180
    11.50000     2.65682     2.69696     2.85849     0.00000     0.00000    -0.15725
    11.60000     2.20823     2.34483     2.55970     0.00000     0.00000    -0.05844
    11.70000     2.39771     2.09673     2.48580    -0.00000     0.00000    -0.25618
    11.80000     2.31854     2.18292     2.28856    -0.00000     0.00000    -0.09730
    11.90000     2.39130     2.07547     2.35994    -0.00000     0.00000    -0.11939
    12.00000     2.18515     2.06173     2.17185    -0.00000     0.00000    -0.13196
    12.10000     2.35277     1.74508     2.16960    -0.00000     0.00000    -0.15280
    12.20000     2.23452     1.66462     2.29236    -0.00000    -0.00000    -0.09398
    12.30000     2.03096     1.56511     1.99264    -0.00000    -0.00000    -0.04588
    12.40000     1.84906     1.51523     2.04082    -0.00000     0.00000    -0.12113
    12.50000     1.48873     1.39699     1.72520    -0.00000     0.00000    -0.06945
    13.00000     1.27282     1.39150     1.28160     0.00000     0.00000    -0.27306
    13.50000     1.69601     1.21336     1.70048    -0.00000    -0.00000     0.01744
    14.00000     1.77064     1.53041     1.90830    -0.00000    -0.00000     0.09628
    14.50000     1.59136     1.11057     1.64012    -0.00000    -0.00000     0.01387
    15.00000     1.00138     0.89512     1.06763    -0.00000     0.00000    -0.08424
    15.50000     0.70657     0.68911     0.83004    -0.00000     0.00000    -0.05500
    16.00000     0.85582     0.76417     0.92818    -0.00000     0.00000    -0.03298
    16.50000     0.89322     0.72431     0.81725    -0.00000    -0.00000    -0.00667
    17.00000     1.16819     1.49341     0.96498     0.00000    -0.00000     0.09948
    17.50000     2.74020     2.03365     2.31713    -0.00000    -0.00000    -0.01952
    18.00000     2.46933     2.79579     2.45578     0.00000     0.00000    -0.05588
    18.50000     2.20445     2.30975     2.11130     0.00000    -0.00000     0.04413
    19.00000     2.09707     2.68660     1.93382     0.00000    -0.00000     0.16177
    19.50000     3.20750     2.88407     3.32829    -0.00000    -0.00000     0.00196
    20.00000     3.43526     2.87362     3.60053    -0.00000     0.00000    -0.68528
    20.50000     1.49824     1.46873     1.50205    -0.00000     0.00000    -0.14074
    21.00000     1.07083     1.05636     1.10462    -0.00000     0.00000    -0.03348
    21.50000     0.96311     1.07681     0.95911     0.00000     0.00000     0.01409
    22.00000     1.08100     1.14479     1.05826     0.00000     0.00000    -0.04061
    22.50000     1.20738     1.38260     1.32841     0.00000     0.00000    -0.06276
    23.00000     0.94024     1.16182     0.95116     0.00000    -0.00000     0.05481
```

Every transition under 30 eV was moved up by the 1.593 eV that brings the gap to HSE06's, with its dipole kept, and ε₁ was found again. That takes the mean static permittivity from 2.74 to 2.50, with principal values from 2.23 to 2.68.

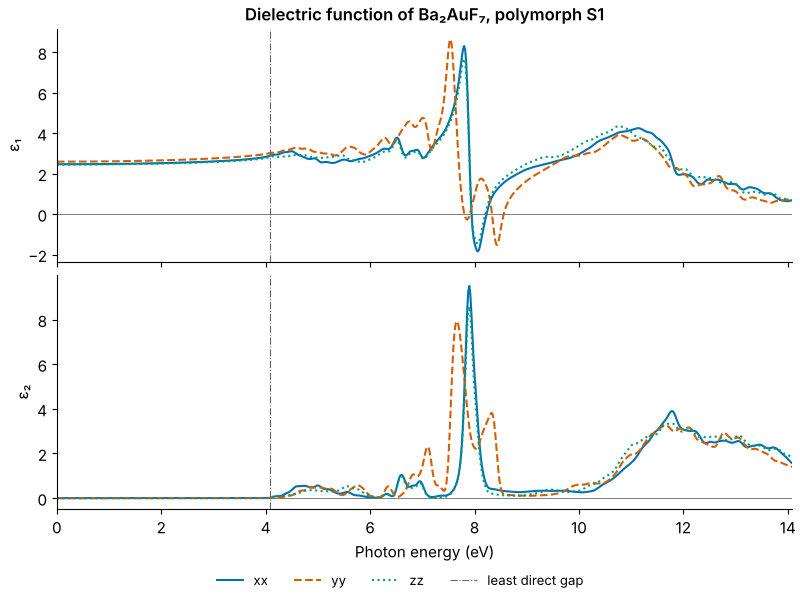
The real (top) and imaginary (bottom) diagonal parts of the dielectric tensor from independent transitions in r²SCAN+rVV10, moved up by 1.59 eV to HSE06's gap, smoothed by 0.05 eV.

The table gives the tensor that results, in the axes above, each value as a mean over 0.02 eV. The complex index is n + ik = √ε, the absorption coefficient is α = 4πk/λ, and the reflectance face on is |(√ε − 1)/(√ε + 1)|². In the table n, k and α are those of the mean of the tensor's diagonal, and R is the mean over its three principal polarisations.

| Energy (eV) | ε₁ xx | ε₁ yy | ε₁ zz | ε₁ xz | ε₂ xx | ε₂ yy | ε₂ zz | ε₂ xz | n | k | α (1/µm) | R (%) |
| --- | --- | --- | --- | --- | --- | --- | --- | --- | --- | --- | --- | --- |
| 0.0 | 2.46 | 2.59 | 2.45 | 0.23 | 0.00 | 0.00 | 0.00 | 0.00 | 1.582 | 0.000 | 0.00 | 5.1 |
| 0.5 | 2.47 | 2.60 | 2.45 | 0.23 | 0.00 | 0.00 | 0.00 | 0.00 | 1.583 | 0.000 | 0.00 | 5.1 |
| 1.0 | 2.48 | 2.61 | 2.46 | 0.23 | 0.00 | 0.00 | 0.00 | 0.00 | 1.586 | 0.000 | 0.00 | 5.1 |
| 1.5 | 2.49 | 2.63 | 2.48 | 0.24 | 0.00 | 0.00 | 0.00 | 0.00 | 1.591 | 0.000 | 0.00 | 5.2 |
| 2.0 | 2.52 | 2.66 | 2.50 | 0.25 | 0.00 | 0.00 | 0.00 | 0.00 | 1.599 | 0.000 | 0.00 | 5.3 |
| 2.5 | 2.55 | 2.70 | 2.53 | 0.27 | 0.00 | 0.00 | 0.00 | 0.00 | 1.611 | 0.000 | 0.00 | 5.5 |
| 3.0 | 2.60 | 2.75 | 2.58 | 0.29 | 0.00 | 0.00 | 0.00 | 0.00 | 1.626 | 0.000 | 0.00 | 5.7 |
| 3.1 | 2.62 | 2.77 | 2.59 | 0.29 | 0.00 | 0.00 | 0.00 | 0.00 | 1.630 | 0.000 | 0.00 | 5.7 |
| 3.2 | 2.63 | 2.78 | 2.60 | 0.30 | 0.00 | 0.00 | 0.00 | 0.00 | 1.634 | 0.000 | 0.00 | 5.8 |
| 3.3 | 2.64 | 2.80 | 2.61 | 0.31 | 0.00 | 0.00 | 0.00 | 0.00 | 1.639 | 0.000 | 0.00 | 5.9 |
| 3.4 | 2.66 | 2.82 | 2.63 | 0.31 | 0.00 | 0.00 | 0.00 | 0.00 | 1.644 | 0.000 | 0.00 | 5.9 |
| 3.5 | 2.68 | 2.84 | 2.64 | 0.32 | 0.00 | 0.00 | 0.00 | 0.00 | 1.649 | 0.000 | 0.00 | 6.0 |
| 3.6 | 2.70 | 2.86 | 2.66 | 0.33 | 0.00 | 0.00 | 0.00 | 0.00 | 1.655 | 0.000 | 0.00 | 6.1 |
| 3.7 | 2.72 | 2.88 | 2.68 | 0.34 | 0.00 | 0.00 | 0.00 | 0.00 | 1.661 | 0.000 | 0.00 | 6.2 |
| 3.8 | 2.75 | 2.91 | 2.70 | 0.35 | 0.00 | 0.00 | 0.00 | 0.00 | 1.669 | 0.000 | 0.00 | 6.3 |
| 3.9 | 2.78 | 2.94 | 2.73 | 0.37 | 0.00 | 0.00 | 0.00 | 0.00 | 1.678 | 0.000 | 0.00 | 6.4 |
| 4.0 | 2.83 | 2.97 | 2.77 | 0.38 | 0.00 | 0.00 | 0.00 | 0.00 | 1.690 | 0.000 | 0.00 | 6.6 |
| 4.1 | 2.90 | 3.04 | 2.84 | 0.40 | 0.01 | 0.01 | 0.01 | 0.00 | 1.711 | 0.002 | 0.10 | 6.9 |
| 4.2 | 2.96 | 3.03 | 2.80 | 0.45 | 0.17 | 0.08 | 0.22 | -0.01 | 1.712 | 0.045 | 1.93 | 6.9 |
| 4.3 | 3.03 | 3.11 | 2.85 | 0.47 | 0.04 | 0.02 | 0.09 | -0.01 | 1.731 | 0.014 | 0.61 | 7.1 |
| 4.4 | 3.01 | 3.16 | 2.81 | 0.52 | 0.18 | 0.10 | 0.13 | 0.01 | 1.730 | 0.039 | 1.75 | 7.1 |
| 4.5 | 3.14 | 3.22 | 2.91 | 0.60 | 0.28 | 0.09 | 0.10 | 0.08 | 1.759 | 0.045 | 2.04 | 7.5 |
| 4.6 | 2.92 | 3.31 | 2.91 | 0.52 | 0.56 | 0.27 | 0.21 | 0.24 | 1.749 | 0.099 | 4.63 | 7.5 |
| 4.7 | 2.89 | 3.19 | 2.96 | 0.54 | 0.55 | 0.32 | 0.28 | 0.29 | 1.739 | 0.110 | 5.24 | 7.4 |
| 4.8 | 2.72 | 3.28 | 2.87 | 0.38 | 0.54 | 0.43 | 0.36 | 0.31 | 1.725 | 0.129 | 6.26 | 7.3 |
| 4.9 | 2.72 | 3.06 | 2.78 | 0.37 | 0.43 | 0.55 | 0.36 | 0.22 | 1.695 | 0.132 | 6.56 | 6.9 |
| 5.0 | 2.68 | 3.11 | 2.77 | 0.35 | 0.72 | 0.45 | 0.38 | 0.34 | 1.696 | 0.152 | 7.68 | 7.0 |
| 5.1 | 2.58 | 2.95 | 2.79 | 0.35 | 0.39 | 0.48 | 0.32 | 0.24 | 1.669 | 0.118 | 6.12 | 6.5 |
| 5.2 | 2.58 | 3.04 | 2.80 | 0.30 | 0.45 | 0.44 | 0.31 | 0.27 | 1.679 | 0.119 | 6.26 | 6.6 |
| 5.3 | 2.51 | 2.86 | 2.85 | 0.28 | 0.26 | 0.40 | 0.30 | 0.14 | 1.658 | 0.097 | 5.22 | 6.3 |
| 5.4 | 2.61 | 2.93 | 2.87 | 0.36 | 0.18 | 0.17 | 0.30 | 0.12 | 1.676 | 0.064 | 3.51 | 6.4 |
| 5.5 | 2.72 | 3.20 | 2.95 | 0.43 | 0.24 | 0.12 | 0.51 | 0.21 | 1.722 | 0.084 | 4.71 | 7.1 |
| 5.6 | 2.57 | 3.39 | 2.66 | 0.30 | 0.27 | 0.37 | 0.50 | 0.23 | 1.700 | 0.112 | 6.34 | 6.9 |
| 5.7 | 2.67 | 3.34 | 2.67 | 0.35 | 0.11 | 0.49 | 0.41 | 0.15 | 1.704 | 0.099 | 5.72 | 6.9 |
| 5.8 | 2.73 | 3.02 | 2.53 | 0.33 | 0.12 | 0.51 | 0.38 | 0.16 | 1.665 | 0.101 | 5.94 | 6.4 |
| 5.9 | 2.79 | 2.94 | 2.60 | 0.36 | 0.06 | 0.42 | 0.19 | 0.08 | 1.667 | 0.067 | 3.99 | 6.3 |
| 6.0 | 2.88 | 3.10 | 2.71 | 0.43 | 0.03 | 0.07 | 0.09 | 0.05 | 1.702 | 0.020 | 1.19 | 6.7 |
| 6.1 | 2.98 | 3.28 | 2.82 | 0.51 | 0.01 | 0.04 | 0.05 | 0.03 | 1.740 | 0.010 | 0.62 | 7.3 |
| 6.2 | 3.14 | 3.55 | 2.99 | 0.64 | 0.00 | 0.00 | 0.01 | 0.00 | 1.797 | 0.001 | 0.08 | 8.1 |
| 6.3 | 3.29 | 3.93 | 3.13 | 0.75 | 0.13 | 0.43 | 0.12 | 0.13 | 1.858 | 0.062 | 3.93 | 9.0 |
| 6.4 | 3.25 | 3.29 | 3.14 | 0.72 | 0.04 | 0.40 | 0.03 | 0.03 | 1.796 | 0.044 | 2.85 | 8.1 |
| 6.5 | 3.97 | 3.68 | 3.82 | 1.40 | 0.04 | 0.00 | 0.05 | 0.04 | 1.956 | 0.008 | 0.50 | 10.2 |
| 6.6 | 3.12 | 4.10 | 2.96 | 0.53 | 1.30 | 0.13 | 1.24 | 1.27 | 1.858 | 0.240 | 16.02 | 10.5 |
| 6.7 | 2.75 | 4.46 | 2.67 | 0.17 | 0.40 | 0.31 | 0.32 | 0.35 | 1.817 | 0.094 | 6.39 | 8.5 |
| 6.8 | 3.20 | 4.59 | 3.12 | 0.61 | 0.62 | 1.23 | 0.51 | 0.55 | 1.918 | 0.205 | 14.14 | 10.3 |
| 6.9 | 3.42 | 4.28 | 3.31 | 0.79 | 0.46 | 0.97 | 0.42 | 0.43 | 1.922 | 0.160 | 11.19 | 10.2 |
| 7.0 | 2.49 | 4.73 | 2.49 | -0.11 | 0.61 | 1.26 | 0.56 | 0.57 | 1.813 | 0.223 | 15.79 | 9.0 |
| 7.1 | 3.00 | 4.15 | 2.93 | 0.35 | 0.09 | 2.99 | 0.05 | 0.05 | 1.855 | 0.281 | 20.22 | 10.5 |
| 7.2 | 3.38 | 2.82 | 3.26 | 0.68 | 0.04 | 0.65 | 0.01 | 0.01 | 1.777 | 0.066 | 4.82 | 7.9 |
| 7.3 | 3.71 | 4.49 | 3.55 | 0.95 | 0.10 | 0.60 | 0.02 | 0.04 | 1.980 | 0.060 | 4.45 | 10.7 |
| 7.4 | 3.97 | 5.09 | 3.86 | 1.22 | 0.11 | 0.25 | 0.04 | 0.06 | 2.076 | 0.032 | 2.40 | 12.0 |
| 7.5 | 4.46 | 8.46 | 4.32 | 1.65 | 0.12 | 0.27 | 0.08 | 0.08 | 2.398 | 0.032 | 2.46 | 15.9 |
| 7.6 | 5.20 | 7.24 | 4.99 | 2.33 | 0.37 | 8.47 | 0.33 | 0.30 | 2.487 | 0.614 | 47.33 | 20.4 |
| 7.7 | 6.42 | 2.38 | 6.08 | 3.46 | 0.88 | 7.92 | 0.85 | 0.80 | 2.331 | 0.689 | 53.80 | 22.2 |
| 7.8 | 9.27 | 0.08 | 8.56 | 6.09 | 3.01 | 5.26 | 2.82 | 2.86 | 2.549 | 0.726 | 57.36 | 24.9 |
| 7.9 | 4.12 | -0.27 | 3.76 | 1.09 | 15.62 | 2.91 | 14.16 | 14.79 | 2.620 | 2.080 | 166.51 | 30.0 |
| 8.0 | -0.17 | 0.90 | -0.02 | -2.95 | 6.26 | 2.10 | 5.48 | 5.76 | 1.559 | 1.481 | 120.08 | 23.6 |
| 8.1 | -1.37 | 2.09 | -1.01 | -4.07 | 1.64 | 2.45 | 1.35 | 1.38 | 0.927 | 0.978 | 80.29 | 30.0 |
| 8.2 | -0.43 | 1.66 | -0.14 | -3.18 | 0.61 | 3.30 | 0.41 | 0.38 | 0.962 | 0.748 | 62.15 | 35.2 |
| 8.3 | 0.71 | 1.02 | 0.90 | -2.12 | 0.43 | 3.60 | 0.23 | 0.19 | 1.128 | 0.628 | 52.79 | 32.3 |
| 8.4 | 1.13 | -2.22 | 1.33 | -1.71 | 0.39 | 3.38 | 0.16 | 0.12 | 0.836 | 0.785 | 66.83 | 34.0 |
| 8.5 | 1.40 | -0.63 | 1.62 | -1.45 | 0.33 | 0.18 | 0.13 | 0.08 | 0.902 | 0.117 | 10.06 | 34.7 |
| 8.6 | 1.64 | 0.42 | 1.86 | -1.27 | 0.33 | 0.15 | 0.14 | 0.08 | 1.146 | 0.090 | 7.86 | 5.4 |
| 8.7 | 1.82 | 0.88 | 2.04 | -1.13 | 0.29 | 0.13 | 0.11 | 0.04 | 1.259 | 0.070 | 6.21 | 2.8 |
| 8.8 | 1.96 | 1.20 | 2.20 | -1.02 | 0.27 | 0.13 | 0.10 | 0.00 | 1.337 | 0.062 | 5.50 | 2.7 |
| 8.9 | 2.10 | 1.44 | 2.35 | -0.93 | 0.26 | 0.11 | 0.10 | -0.01 | 1.402 | 0.056 | 5.03 | 3.1 |
| 9.0 | 2.22 | 1.65 | 2.50 | -0.87 | 0.30 | 0.10 | 0.14 | -0.04 | 1.458 | 0.062 | 5.65 | 3.6 |
| 9.1 | 2.31 | 1.84 | 2.60 | -0.79 | 0.29 | 0.10 | 0.18 | -0.06 | 1.501 | 0.064 | 5.88 | 4.1 |
| 9.2 | 2.37 | 1.99 | 2.71 | -0.74 | 0.33 | 0.11 | 0.22 | -0.07 | 1.537 | 0.072 | 6.73 | 4.6 |
| 9.3 | 2.44 | 2.15 | 2.81 | -0.69 | 0.34 | 0.13 | 0.28 | -0.10 | 1.572 | 0.080 | 7.54 | 5.0 |
| 9.4 | 2.50 | 2.28 | 2.83 | -0.63 | 0.33 | 0.13 | 0.41 | -0.12 | 1.596 | 0.091 | 8.66 | 5.4 |
| 9.5 | 2.57 | 2.45 | 2.81 | -0.56 | 0.31 | 0.16 | 0.37 | -0.12 | 1.618 | 0.087 | 8.35 | 5.7 |
| 9.6 | 2.64 | 2.59 | 2.84 | -0.50 | 0.34 | 0.20 | 0.35 | -0.11 | 1.642 | 0.090 | 8.78 | 6.0 |
| 9.7 | 2.71 | 2.75 | 2.94 | -0.47 | 0.34 | 0.28 | 0.27 | -0.08 | 1.676 | 0.088 | 8.69 | 6.5 |
| 9.8 | 2.74 | 2.88 | 3.08 | -0.46 | 0.32 | 0.44 | 0.26 | -0.06 | 1.706 | 0.100 | 9.91 | 6.9 |
| 9.9 | 2.85 | 2.89 | 3.21 | -0.46 | 0.29 | 0.56 | 0.30 | -0.05 | 1.731 | 0.111 | 11.14 | 7.3 |
| 10.0 | 2.95 | 2.88 | 3.38 | -0.47 | 0.26 | 0.61 | 0.31 | -0.06 | 1.756 | 0.112 | 11.38 | 7.7 |
| 10.1 | 3.11 | 2.94 | 3.55 | -0.47 | 0.26 | 0.58 | 0.42 | -0.10 | 1.794 | 0.118 | 12.03 | 8.2 |
| 10.2 | 3.26 | 3.04 | 3.67 | -0.42 | 0.30 | 0.70 | 0.59 | -0.15 | 1.829 | 0.145 | 14.97 | 8.8 |
| 10.3 | 3.47 | 3.05 | 3.71 | -0.32 | 0.33 | 0.67 | 0.63 | -0.13 | 1.853 | 0.146 | 15.23 | 9.2 |
| 10.4 | 3.65 | 3.22 | 3.93 | -0.33 | 0.51 | 0.65 | 0.77 | -0.01 | 1.905 | 0.169 | 17.79 | 10.0 |
| 10.5 | 3.73 | 3.41 | 3.99 | -0.46 | 0.66 | 0.69 | 0.95 | 0.01 | 1.937 | 0.197 | 20.97 | 10.5 |
| 10.6 | 3.85 | 3.65 | 4.10 | -0.53 | 0.77 | 0.85 | 1.07 | -0.13 | 1.980 | 0.227 | 24.38 | 11.3 |
| 10.7 | 3.97 | 3.83 | 4.33 | -0.47 | 0.94 | 1.08 | 1.28 | -0.25 | 2.029 | 0.272 | 29.45 | 12.2 |
| 10.8 | 4.07 | 3.97 | 4.37 | -0.34 | 1.17 | 1.52 | 1.75 | -0.31 | 2.065 | 0.358 | 39.21 | 13.2 |
| 10.9 | 4.08 | 3.80 | 4.19 | -0.25 | 1.38 | 1.74 | 1.98 | -0.20 | 2.049 | 0.415 | 45.81 | 13.4 |
| 11.0 | 4.20 | 3.62 | 4.06 | -0.30 | 1.58 | 2.01 | 2.47 | -0.31 | 2.050 | 0.493 | 54.99 | 14.1 |
| 11.1 | 4.26 | 3.62 | 3.85 | -0.21 | 1.81 | 1.97 | 2.40 | -0.28 | 2.041 | 0.505 | 56.83 | 14.1 |
| 11.2 | 4.18 | 3.75 | 3.72 | -0.09 | 2.25 | 2.27 | 2.61 | -0.33 | 2.054 | 0.579 | 65.71 | 15.0 |
| 11.3 | 4.03 | 3.67 | 3.62 | -0.05 | 2.44 | 2.55 | 2.72 | -0.17 | 2.042 | 0.629 | 72.05 | 15.4 |
| 11.4 | 4.11 | 3.35 | 3.39 | -0.03 | 2.73 | 2.80 | 2.89 | -0.30 | 2.024 | 0.693 | 80.03 | 15.9 |
| 11.5 | 3.69 | 3.12 | 3.38 | 0.07 | 2.96 | 3.06 | 2.76 | -0.13 | 1.984 | 0.737 | 85.89 | 16.0 |
| 11.6 | 3.57 | 2.84 | 3.28 | -0.05 | 3.34 | 3.20 | 3.29 | -0.06 | 1.979 | 0.828 | 97.34 | 17.2 |
| 11.7 | 3.33 | 2.45 | 2.80 | -0.28 | 3.56 | 3.32 | 3.28 | -0.14 | 1.910 | 0.886 | 105.10 | 17.5 |
| 11.8 | 2.51 | 2.25 | 2.55 | -0.04 | 4.06 | 2.90 | 3.41 | -0.53 | 1.825 | 0.947 | 113.22 | 17.6 |
| 11.9 | 1.88 | 2.35 | 2.17 | 0.45 | 3.19 | 3.12 | 3.06 | -0.16 | 1.720 | 0.908 | 109.50 | 16.5 |
| 12.0 | 1.95 | 2.00 | 2.25 | 0.43 | 3.04 | 3.00 | 2.95 | 0.04 | 1.689 | 0.887 | 107.90 | 15.9 |
| 12.1 | 1.91 | 1.83 | 2.16 | 0.15 | 3.05 | 3.22 | 3.13 | 0.43 | 1.684 | 0.931 | 114.17 | 16.5 |
| 12.2 | 1.89 | 1.27 | 1.70 | -0.03 | 3.04 | 2.83 | 2.98 | 0.31 | 1.578 | 0.934 | 115.50 | 16.1 |
| 12.3 | 1.50 | 1.48 | 1.93 | -0.09 | 2.82 | 2.57 | 2.68 | 0.22 | 1.547 | 0.870 | 108.42 | 14.6 |
| 12.4 | 1.56 | 1.44 | 1.78 | -0.08 | 2.35 | 2.49 | 2.69 | 0.22 | 1.511 | 0.832 | 104.51 | 13.6 |
| 12.5 | 1.73 | 1.51 | 1.80 | -0.07 | 2.60 | 2.40 | 2.73 | 0.40 | 1.542 | 0.836 | 105.87 | 13.8 |
| 12.6 | 1.65 | 1.68 | 1.66 | -0.31 | 2.40 | 2.18 | 2.69 | 0.24 | 1.517 | 0.799 | 102.04 | 13.1 |
| 12.7 | 1.62 | 1.96 | 1.49 | -0.48 | 2.59 | 2.65 | 2.76 | 0.24 | 1.557 | 0.857 | 110.26 | 14.7 |
| 12.8 | 1.62 | 1.19 | 1.57 | -0.29 | 2.61 | 3.01 | 2.56 | 0.18 | 1.509 | 0.903 | 117.21 | 15.3 |
| 12.9 | 1.53 | 1.21 | 1.62 | -0.50 | 2.42 | 2.66 | 2.60 | 0.11 | 1.482 | 0.863 | 112.82 | 14.5 |
| 13.0 | 1.53 | 1.23 | 1.57 | -0.53 | 2.47 | 2.62 | 2.69 | -0.06 | 1.485 | 0.874 | 115.12 | 14.7 |
| 13.1 | 1.18 | 0.75 | 1.15 | -0.29 | 2.62 | 2.67 | 2.82 | -0.15 | 1.399 | 0.965 | 128.06 | 16.5 |
| 13.2 | 1.28 | 0.68 | 0.93 | -0.29 | 2.22 | 2.31 | 2.48 | -0.05 | 1.321 | 0.885 | 118.44 | 14.6 |
| 13.3 | 1.34 | 0.89 | 1.08 | -0.25 | 2.38 | 2.11 | 2.41 | -0.23 | 1.351 | 0.851 | 114.69 | 13.7 |
| 13.4 | 1.30 | 0.76 | 1.16 | -0.18 | 2.34 | 2.19 | 2.31 | -0.10 | 1.341 | 0.851 | 115.54 | 13.7 |
| 13.5 | 1.06 | 0.67 | 0.99 | -0.21 | 2.38 | 2.07 | 2.35 | -0.12 | 1.293 | 0.876 | 119.92 | 14.3 |
| 13.6 | 0.98 | 0.61 | 0.95 | -0.15 | 2.17 | 2.02 | 2.16 | -0.13 | 1.251 | 0.846 | 116.58 | 13.6 |
| 13.7 | 1.00 | 0.51 | 1.01 | -0.07 | 2.31 | 1.71 | 2.14 | -0.13 | 1.237 | 0.831 | 115.37 | 13.3 |
| 13.8 | 0.72 | 0.67 | 0.85 | -0.15 | 2.20 | 1.66 | 2.28 | -0.09 | 1.210 | 0.847 | 118.41 | 13.6 |
| 13.9 | 0.61 | 0.66 | 0.71 | -0.17 | 2.00 | 1.55 | 1.97 | -0.06 | 1.144 | 0.804 | 113.24 | 12.8 |
| 14.0 | 0.59 | 0.69 | 0.71 | -0.13 | 1.80 | 1.47 | 2.02 | -0.11 | 1.128 | 0.782 | 110.94 | 12.2 |
| 14.5 | 1.10 | 1.13 | 1.08 | -0.28 | 1.16 | 1.26 | 1.26 | -0.15 | 1.174 | 0.523 | 76.92 | 6.3 |
| 15.0 | 1.63 | 1.13 | 1.66 | 0.12 | 1.42 | 1.34 | 1.63 | -0.20 | 1.332 | 0.549 | 83.41 | 7.3 |
| 15.5 | 1.27 | 1.11 | 1.03 | 0.06 | 1.82 | 1.52 | 1.94 | 0.04 | 1.271 | 0.694 | 108.97 | 9.9 |
| 16.0 | 0.92 | 0.86 | 0.78 | -0.07 | 1.58 | 1.18 | 1.65 | 0.02 | 1.129 | 0.651 | 105.63 | 8.9 |
| 16.5 | 0.78 | 1.08 | 0.80 | -0.10 | 1.07 | 0.88 | 1.15 | -0.07 | 1.061 | 0.487 | 81.51 | 5.6 |
| 17.0 | 1.14 | 1.31 | 1.01 | -0.02 | 0.72 | 0.64 | 0.86 | -0.08 | 1.125 | 0.329 | 56.64 | 2.8 |
| 17.5 | 1.47 | 1.57 | 1.42 | 0.04 | 0.88 | 0.81 | 0.92 | -0.08 | 1.268 | 0.344 | 60.98 | 3.6 |
| 18.0 | 1.86 | 1.91 | 1.57 | 0.04 | 0.81 | 0.67 | 0.77 | -0.05 | 1.361 | 0.275 | 50.13 | 3.7 |
| 18.5 | 2.61 | 2.96 | 2.27 | 0.15 | 0.84 | 1.18 | 0.83 | 0.01 | 1.641 | 0.289 | 54.25 | 7.0 |
| 19.0 | 2.58 | 2.27 | 2.83 | -0.01 | 2.06 | 1.84 | 1.96 | -0.08 | 1.699 | 0.575 | 110.66 | 10.8 |
| 19.5 | 1.01 | 1.71 | 1.06 | 0.09 | 2.71 | 2.96 | 2.84 | 0.03 | 1.477 | 0.960 | 189.78 | 16.5 |
| 20.0 | 0.62 | 0.55 | 0.49 | -0.20 | 2.68 | 3.01 | 2.61 | 0.37 | 1.300 | 1.064 | 215.71 | 19.0 |
| 20.5 | 1.15 | 1.20 | 1.23 | 0.01 | 2.09 | 2.38 | 1.90 | 0.08 | 1.347 | 0.788 | 163.74 | 12.1 |
| 21.0 | 1.04 | 0.14 | 1.88 | -0.34 | 3.03 | 3.03 | 2.78 | -0.02 | 1.438 | 1.024 | 218.04 | 18.8 |
| 21.5 | 0.09 | -0.07 | -0.85 | -0.18 | 3.61 | 2.52 | 3.33 | -0.15 | 1.202 | 1.313 | 286.02 | 27.0 |
| 22.0 | -1.00 | -0.91 | -1.07 | 0.09 | 1.43 | 1.51 | 1.54 | -0.12 | 0.632 | 1.181 | 263.34 | 37.7 |
| 22.5 | -0.43 | -0.39 | -0.54 | 0.10 | 1.09 | 1.22 | 1.14 | -0.08 | 0.627 | 0.919 | 209.48 | 28.2 |
| 23.0 | -0.17 | 0.16 | -0.12 | 0.07 | 1.01 | 1.01 | 0.96 | -0.05 | 0.692 | 0.720 | 167.86 | 18.4 |
| 23.5 | 0.00 | 0.12 | 0.12 | 0.01 | 1.16 | 1.13 | 1.02 | -0.05 | 0.770 | 0.717 | 170.82 | 15.5 |
| 24.0 | -0.02 | 0.07 | 0.11 | 0.01 | 1.19 | 1.35 | 1.21 | -0.04 | 0.809 | 0.773 | 188.09 | 16.4 |
| 24.5 | -0.17 | -0.04 | -0.14 | 0.06 | 1.11 | 1.17 | 0.96 | 0.06 | 0.695 | 0.774 | 192.30 | 20.1 |
| 25.0 | -0.04 | -0.06 | -0.02 | 0.00 | 0.94 | 1.08 | 0.91 | -0.05 | 0.685 | 0.712 | 180.46 | 18.1 |

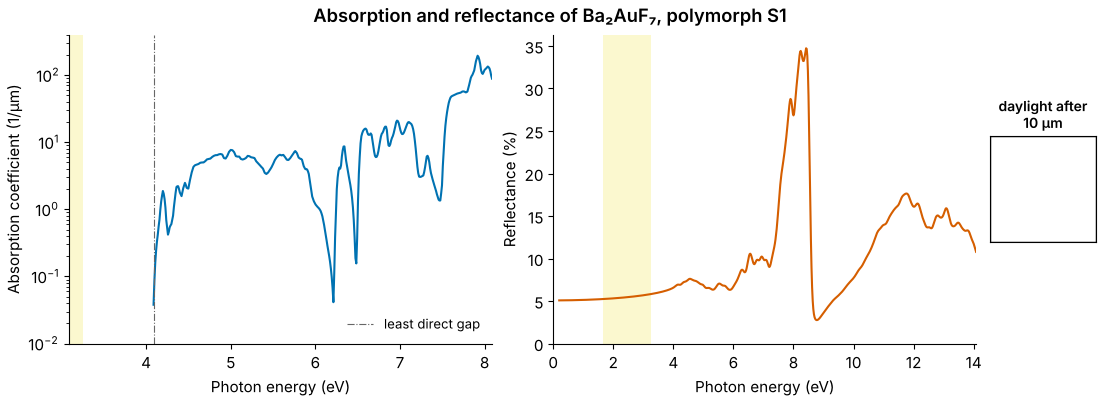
The absorption coefficient of the mean permittivity (left), and the reflectance face on as a mean over polarisations, smoothed by 0.05 eV (middle), moved up by 1.59 eV to HSE06's gap. Yellow marks the visible range. The square is the colour of daylight after 10 µm of the crystal, with no loss to reflection.

Daylight that has passed 10 µm of the crystal has the CIELAB coordinates L* 100, a* 0, b* 0, which is colourless. With no shift it has L* 98, a* -23, b* 112, which is yellow. Daylight and the eye are the CIE's standards, D65 and the observer of 1931. Excitons, which are left out, absorb below the gap, and so could colour it.

These are the most prominent peaks of the mean ε₂ between bands below 14 eV, after smoothing by 0.1 eV. The shares are those of the transitions within 0.25 eV of each, by the shells on which they start and end.

| Energy (eV) | ε₂ | Largest shares |
| --- | --- | --- |
| 4.94 | 0.44 | F p → Au d 43%, F p → F p 32% and Au d → Au d 11% |
| 7.00 | 0.81 | F p → Au d 52% and F p → F p 39% |
| 7.88 | 5.53 | F p → Au d 48% and F p → F p 36% |
| 11.74 | 3.36 | F p → Ba d 34% and F p → F p 19% |

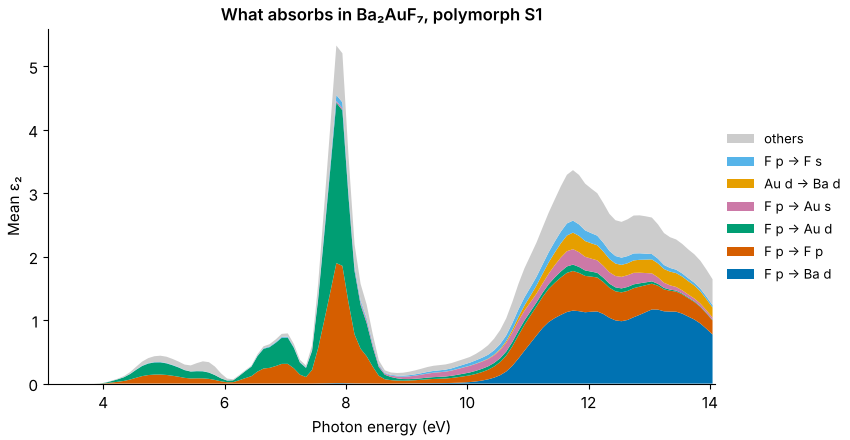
The mean ε₂, moved up by 1.59 eV to HSE06's gap, smoothed by 0.1 eV and split by the shells on which its transitions start and end. The shares are those at the coarser mesh's points, by the states' weights in the atoms' spheres.

#### Energy loss and films

A fast electron loses energy in proportion to −Im(1/ε), which peaks at a plasmon, where ε₁ passes through zero. A peak at which ε₁ stays far from zero comes from transitions between bands, and the main plasmon can lie above the range shown. Local fields, which are left out, move such peaks, and transitions above 30 eV count here only by their static part. The curve is highest near the end of its range, and isn't reliable there, since local fields can damp such a rise strongly and the calculated bands are running out.

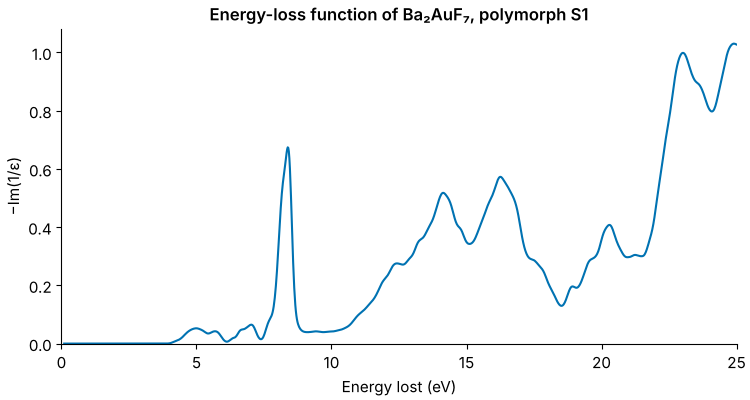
The loss function of the mean permittivity, as fast electrons would see it at small angles, moved up by 1.59 eV to HSE06's gap, smoothed by 0.1 eV.

| Peak (eV) | −Im(1/ε) | ε₁ there | ε₂ there |
| --- | --- | --- | --- |
| 8.38 | 0.67 | 0.29 | 1.58 |
| 14.14 | 0.52 | 0.77 | 1.49 |
| 16.26 | 0.57 | 0.77 | 1.20 |
| 20.30 | 0.41 | 0.78 | 2.09 |
| 23.02 | 1.00 | -0.04 | 1.01 |

A free-standing film of thickness d passes the share |(1 − r²) e^(iδ) / (1 − r² e^(2iδ))|² of the light, with r = (√ε − 1)/(√ε + 1) and δ = 2π √ε d/λ. The table gives it in %, for the mean permittivity.

| Wavelength (nm) | 50 nm | 200 nm | 1000 nm |
| --- | --- | --- | --- |
| 193 | 88.7 | 58.3 | 12.9 |
| 248 | 58.8 | 19.0 | 0.0 |
| 355 | 78.9 | 95.2 | 85.7 |
| 405 | 81.1 | 81.4 | 99.5 |
| 486 | 84.5 | 84.7 | 83.0 |
| 589 | 88.0 | 98.3 | 81.3 |
| 656 | 89.8 | 99.8 | 96.4 |
| 1064 | 95.5 | 82.7 | 99.9 |
| 1550 | 97.8 | 82.7 | 99.6 |
| 2500 | 99.1 | 89.7 | 88.9 |

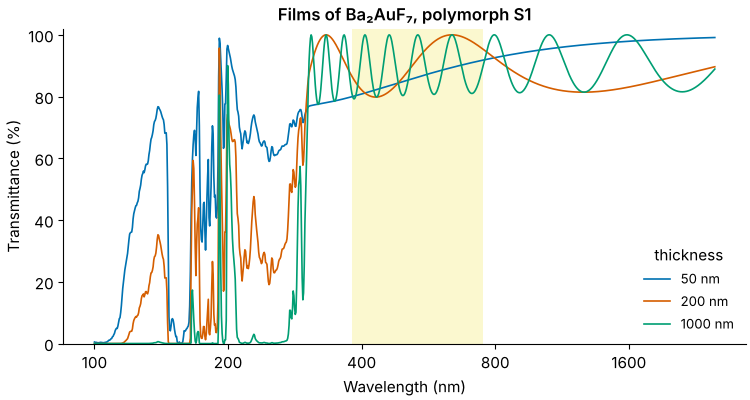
The transmittance of free-standing films of fine grains, with their interference fringes, moved up by 1.59 eV to HSE06's gap. Yellow marks the visible range.

#### Refractive index

Under the gap the principal indices are the roots of the tensor's eigenvalues, and the birefringence is the greatest less the least. The lattice's part, which lowers the index in the infrared, is left out.

| Wavelength (nm) | Least | Middle | Greatest | Mean | Birefringence |
| --- | --- | --- | --- | --- | --- |
| 355 | 1.529 | 1.683 | 1.726 | 1.646 | 0.198 |
| 405 | 1.518 | 1.662 | 1.700 | 1.627 | 0.181 |
| 486 | 1.510 | 1.644 | 1.678 | 1.610 | 0.168 |
| 589 | 1.504 | 1.632 | 1.664 | 1.600 | 0.160 |
| 656 | 1.502 | 1.628 | 1.658 | 1.596 | 0.157 |
| 1064 | 1.496 | 1.617 | 1.646 | 1.586 | 0.149 |
| 1550 | 1.495 | 1.613 | 1.642 | 1.583 | 0.147 |
| 2500 | 1.494 | 1.612 | 1.640 | 1.582 | 0.146 |
| 5000 | 1.493 | 1.611 | 1.639 | 1.581 | 0.145 |

The Abbe number is (n₅₈₉ − 1)/(n₄₈₆ − n₆₅₆) = 0.6001/0.01440 = 42. Infrared phonons and excitons, which are missing, would both lower it.

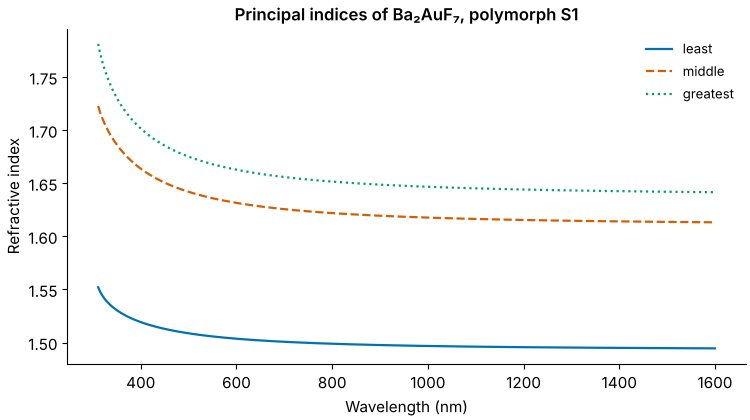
The three principal refractive indices where the crystal doesn't absorb by direct transitions, moved up by 1.59 eV to HSE06's gap. The lattice's part is left out.

Up to 3.07 eV the mean permittivity fits Sellmeier's form n² = 1.9032 + 0.5993 λ²/(λ² − 0.03273), with λ in µm, and misses by 1.0e-04 as a root mean square. From it come the group index, n − λ dn/dλ, and the dispersion of the group velocity, λ³/(2πc²) d²n/dλ². The lattice's part, which turns the dispersion negative in the infrared, is left out.

| Wavelength (nm) | Index | Group index | Dispersion (fs²/mm) |
| --- | --- | --- | --- |
| 405 | 1.628 | 1.743 | 323 |
| 486 | 1.612 | 1.682 | 215 |
| 589 | 1.602 | 1.645 | 152 |
| 656 | 1.597 | 1.631 | 128 |
| 1064 | 1.588 | 1.599 | 68 |
| 1550 | 1.585 | 1.590 | 44 |
| 2500 | 1.583 | 1.585 | 27 |

#### Excitons

The gap is indirect, so this is the exciton between the two band edges, and not the one that light makes directly. The band structure's run gave the edges' curvatures along x, y and z, as inverse masses in units of the free electron's: 0.000, 0.682, 0.042 for holes and 0.084, 0.583, 0.136 for electrons. Their means are 0.241 and 0.268, so the reduced mass is μ = 1/(0.241 + 0.268) = 1.965. With the electronic permittivity ε = 2.50, the hydrogen model binds an exciton by 13.606 eV × μ/ε² = 4269 meV, at a radius of 0.529 Å × ε/μ = 0.7 Å. That radius is under 8 Å, the least at which the model is trusted here, so the number only says that the exciton is tightly bound.

#### Error bars

Each value was found again from the coarser mesh's spectrum, and with the gap raised by its own error bar. Its error bar is the root of the sum of the two changes' squares. That covers the sampling of the Brillouin zone alone, and not along a₃, where both meshes have the same count. The last column has each value with r²SCAN+rVV10's own gap, and so shows how much it hangs on the functional. Neither covers excitons, local fields or the lattice's motion.

|  | Finer mesh | Coarser mesh | Gap raised by its error bar | ± | With no shift |
| --- | --- | --- | --- | --- | --- |
| Mean electronic permittivity after the shift | 2.502 | 2.499 | 2.502 | 0.003 | 2.744 |
| Least principal permittivity | 2.229 | 2.228 | 2.229 | 0.001 | 2.386 |
| Greatest principal permittivity | 2.684 | 2.677 | 2.684 | 0.007 | 2.985 |
| Mean index at 589 nm | 1.6001 | 1.5989 | 1.5999 | 0.0012 | 1.7003 |
| Birefringence at 589 nm without local fields | 0.1598 | 0.1578 | 0.1597 | 0.0020 | 0.2226 |
| Abbe number | 41.7 | 41.8 | 41.7 | 0.2 | – |
| Energy at which absorption first reaches 1 per µm (eV) | 4.168 | 4.176 | 4.174 | 0.010 | 2.592 |
| Absorption 0.5 eV above the least direct gap (1/µm) | 4.59 | 4.35 | 4.60 | 0.24 | 2.94 |
| Absorption 1 eV above the least direct gap (1/µm) | 6.11 | 7.05 | 6.17 | 0.94 | 4.20 |
| Reflectance at 589 nm (%) | 5.34 | 5.33 | 5.34 | 0.02 | 6.75 |

The error bar of HSE06's gaps is the 0.0044 eV between its two meshes, and covers the mesh alone.

#### Limits

The least gap is 0.31 eV under the least direct one, and absorption between the two, which needs a phonon, is left out.

The shift rests on HSE06. Another hybrid can give another gap, which the error bars don't cover.

The exciton's radius is too small for the hydrogen model, so its binding is only a rough size.

Local fields differ between the axes, so they can change the birefringence by far more than its error bar here. A self-consistent response to a field includes them, and this spectrum doesn't.



Further known sources of error: the limited number of empty bands.

## The gap against temperature of Ba2AuF7 in polymorph S1

Structure: S1 (C2/m), 20 atoms

Atoms move even at 0 K, and that moves the band edges. The shift is found here by freezing the motion. In a supercell every phonon is given its root mean square amplitude at a temperature, with a random sign, and DFT gives the levels of that one arrangement. Each pattern of signs is calculated forward and reversed, which cancels every term that is odd in the displacements, and several patterns show how much is left of the cross terms between modes. The same signs serve at every temperature. Freezing the atoms is sound between levels that lie far more than a phonon's energy apart, and is rough for closer ones.

The levels are from VASP with r²SCAN+rVV10 at a cutoff of 500 eV. The density is summed at the one wave vector (¼, ¼, ¼) of the supercell, which can split degenerate levels a little, and the wave vectors of the band edges are added with no weight. The weighted point alone sets the Fermi level, so the occupations that VASP prints at the others mean nothing, and the edges are found by counting bands. Only differences from the same supercell at rest are used. A single edge's shift is measured from the cell's mean electrostatic potential, and only the gap's is free of that reference.

### The supercells and their phonons

A displaced supercell samples only the phonons whose waves fit it, so it should be wide in every direction. Among the multiples of the cell of its size, the roundest was taken, and a smaller one to show how much the size matters.

| Supercell | Atoms | Rows, in the cell's vectors | Lengths (Å) | Volume (Å³) |
| --- | --- | --- | --- | --- |
| Main | 100 | −1 0 1; −1 1 −1; −2 −1 −1 | 12.28, 12.52, 13.17 | 1621 |
| Small | 40 | −1 −1 0; −1 1 0; −1 0 −1 | 8.54, 8.54, 9.60 | 648 |

The phonons come from PET-MAD, a potential learned from r²SCAN, which is the one meant here unless another is named, by displacements of 0.02 Å at DFT's lattice. Its atoms were first relaxed, and moved by at most 0.010 Å. The modes are then laid on DFT's own positions. The main supercell has 297 modes besides the translations, all real. Their frequencies in THz are:

```
1.04 1.04 1.39 1.39 1.55 1.55 1.60 1.60 1.61 1.61 1.62 1.62 1.64 1.64 1.64 1.69
1.69 1.72 1.72 1.78 1.78 1.81 1.89 1.90 1.93 1.93 1.98 1.98 1.99 1.99 2.12 2.12
2.12 2.17 2.17 2.23 2.23 2.27 2.38 2.38 2.50 2.50 2.50 2.50 2.58 2.59 2.59 2.62
2.63 2.63 2.65 2.65 2.75 2.75 2.80 2.80 2.80 2.82 2.82 2.88 2.91 2.91 2.94 2.99
3.04 3.04 3.05 3.14 3.14 3.26 3.28 3.28 3.33 3.33 3.39 3.39 3.46 3.46 3.46 3.52
3.52 3.62 3.62 3.65 3.65 3.70 3.70 3.71 3.74 3.74 3.78 3.78 3.80 3.80 3.82 3.86
3.86 4.02 4.02 4.05 4.06 4.06 4.06 4.20 4.20 4.22 4.22 4.32 4.33 4.33 4.48 4.48
4.57 4.57 4.64 4.68 4.68 4.70 4.74 4.78 4.78 4.84 4.84 4.93 4.93 4.97 4.97 5.09
5.21 5.21 5.23 5.27 5.27 5.35 5.35 5.38 5.53 5.53 5.58 5.58 5.68 5.68 5.70 5.70
5.75 5.79 5.79 5.81 5.83 5.83 6.12 6.13 6.13 6.22 6.22 6.39 6.39 6.47 6.48 6.48
6.50 6.50 6.57 6.57 6.60 6.60 6.62 6.62 6.62 6.67 6.67 6.71 6.72 6.72 6.80 6.80
6.80 6.81 6.89 6.89 6.96 7.04 7.04 7.05 7.05 7.12 7.12 7.13 7.13 7.23 7.23 7.26
7.30 7.31 7.31 7.33 7.33 7.41 7.42 7.42 7.47 7.47 7.52 7.56 7.56 7.56 7.56 7.61
7.68 7.68 7.68 7.74 7.74 7.74 7.81 7.81 7.86 7.88 7.88 7.89 7.89 7.93 7.93 8.04
8.04 8.11 8.11 8.12 8.30 8.30 8.35 8.41 8.41 8.41 8.41 8.49 8.49 8.52 8.97 9.03
9.03 9.12 9.12 9.20 9.20 9.60 9.60 9.81 9.81 9.96 9.96 10.12 10.12 10.24 10.34 10.50
10.50 16.11 16.17 16.22 16.22 16.28 16.28 16.48 16.48 16.53 16.53 16.62 16.75 16.75 16.82 16.82
17.01 17.01 17.10 17.10 17.37 17.39 17.45 17.45 17.46 17.57 17.57 17.58 17.58 17.62 17.62 17.78
17.83 17.83 18.11 18.11 18.11 18.11 18.13 18.19 18.19
```

A mode of angular frequency ω has the mean square amplitude σ² = (ħ/2ω) coth(ħω/2kT), in coordinates weighted by the square root of the mass. Summed over the modes, that gives each element's root mean square displacement along one axis, in pm:

| T (K) | F | Ba | Au |
| --- | --- | --- | --- |
| 0 | 6.7 | 3.6 | 3.3 |
| 75 | 7.4 | 4.5 | 4.6 |
| 150 | 8.9 | 5.9 | 6.2 |
| 300 | 11.9 | 8.2 | 8.6 |
| 600 | 16.5 | 11.5 | 12.2 |

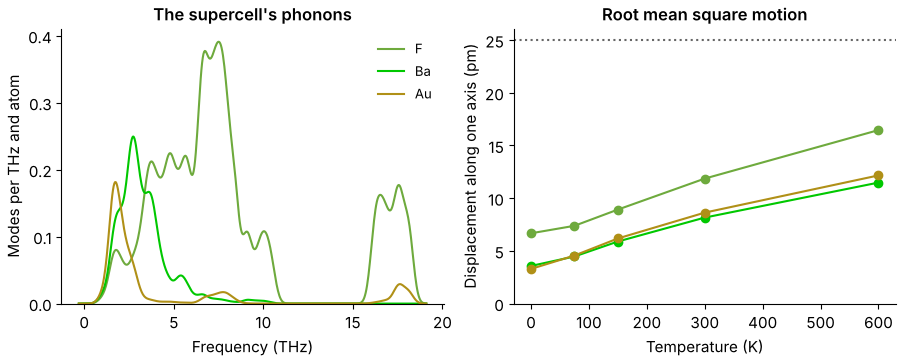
The phonons from which the supercell of 100 atoms is displaced, divided among the elements by their shares of each mode's kinetic energy (left), and each element's harmonic motion (right). Temperatures at which any element passes the dotted line aren't used.

Harmonic motion is taken as a guide only up to 25 pm, and the supercells are displaced as at 0, 300 and 600 K.

### The main supercell, of 100 atoms

At rest its 880 electrons fill 440 bands. VASP's settings, its cycles and its levels round the gap were:

```
ENCUT = 500
EDIFF = 2.9999999999999997e-05
NBANDS = 530
ISMEAR = 0
SIGMA = 0.02
METAGGA = R2SCAN
LUSE_VDW = True
BPARAM = 11.95
CPARAM = 0.0093
ISYM = -1
```

```
       N       E                     dE             d eps       ncg     rms          rms(c)
DAV:   1    -0.154481096528E+04   -0.15448E+04   -0.24630E+01  5110   0.164E+01    0.167E+01
DAV:   2    -0.154472458186E+04    0.86383E-01   -0.14922E+00  5380   0.507E+00    0.886E+00
DAV:   3    -0.154468466103E+04    0.39921E-01   -0.50574E-01  5550   0.205E+00    0.352E+00
DAV:   4    -0.154468490995E+04   -0.24891E-03   -0.90326E-02  5850   0.993E-01    0.163E+00
DAV:   5    -0.154467992891E+04    0.49810E-02   -0.12105E-02  5690   0.413E-01    0.832E-01
DAV:   6    -0.154467901808E+04    0.91083E-03   -0.46954E-03  5630   0.199E-01    0.163E-01
DAV:   7    -0.154467876295E+04    0.25513E-03   -0.53361E-04  4240   0.863E-02    0.121E-01
DAV:   8    -0.154467873768E+04    0.25273E-04   -0.75848E-05  2720   0.391E-02    0.414E-02
DAV:   9    -0.154467872185E+04    0.15833E-04   -0.35610E-05  2360   0.371E-02    0.244E-02
DAV:  10    -0.154467870590E+04    0.15944E-04   -0.52816E-05  2560   0.331E-02    0.763E-02
DAV:  11    -0.154467869778E+04    0.81235E-05   -0.28091E-05  2310   0.284E-02    0.119E-02
DAV:  12    -0.154467869709E+04    0.69234E-06   -0.25947E-05  2310   0.232E-02
   1 F= -.15446787E+04 E0= -.15446787E+04  d E =-.829873E-55
```

```
 k-point     2 :       0.3333    0.1667    0.1667
  band No.  band energies     occupation
    435       0.4862      2.00000
    436       0.5003      2.00000
    437       0.5070      2.00000
    438       0.6444      2.00000
    439       0.6466      2.00000
    440       0.8336      2.00000
    441       3.0670      0.00000
    442       3.0710      0.00000
    443       3.0771      0.00000
    444       3.0807      0.00000
    445       3.2116      0.00000
    446       3.2214      0.00000
 k-point     3 :       0.1831   -0.2723    0.1831
  band No.  band energies     occupation
    435       0.4488      2.00000
    436       0.4564      2.00000
    437       0.5364      2.00000
    438       0.6403      2.00000
    439       0.7388      2.00000
    440       0.8081      2.00000
    441       3.0162      0.00000
    442       3.0370      0.00000
    443       3.1102      0.00000
    444       3.1218      0.00000
    445       3.1843      0.00000
    446       3.1886      0.00000
```
The first 10 conduction levels, from the gap outwards: 3.0162 3.0370 3.1102 3.1218 3.1843 3.1886 3.2635 3.2819 3.3194 3.3236

In the supercell's zone the valence edge lies at (0.333, 0.167, 0.167), and the conduction edge at (0.183, −0.272, 0.183). The gap at rest is 3.0162 − 0.8336 = 2.1826 eV, the energy is −1544.6787 eV, and the root mean square force 0.005 eV/Å.

Vibrations mix levels that are closer than a phonon's energy, which here reaches 75 meV. So each edge is followed as the mean of a group of levels, cut off at the widest spacing that starts within 75 meV of the edge and ends beyond 35 meV. That is one level for the valence edge, at 0.8336 eV, and the mean of 2 levels within 0.021 eV for the conduction edge, at 3.0266 eV. Their separation at rest is 2.1930 eV, and its change is taken as the gap's shift.

#### Main supercell at 0 K

Pattern 1, forward: 17 cycles, energy −1542.4771 eV, root mean square force 0.551 eV/Å.

```
 k-point     2 :       0.3333    0.1667    0.1667
  band No.  band energies     occupation
    435       0.4529      2.00000
    436       0.4760      2.00000
    437       0.5169      2.00000
    438       0.5471      2.00000
    439       0.5924      2.00000
    440       0.7480      2.00000
    441       2.9030      0.00000
    442       2.9624      0.00000
    443       2.9948      0.00000
    444       3.0908      0.00000
    445       3.1568      0.00000
    446       3.2709      0.00000
 k-point     3 :       0.1831   -0.2723    0.1831
  band No.  band energies     occupation
    435       0.4349      2.00000
    436       0.4661      2.00000
    437       0.5033      2.00000
    438       0.5249      2.00000
    439       0.6418      2.00000
    440       0.7427      2.00000
    441       2.8974      0.00000
    442       2.9610      0.00000
    443       2.9784      0.00000
    444       3.1012      0.00000
    445       3.1553      0.00000
    446       3.2770      0.00000
```
The first 10 conduction levels, from the gap outwards: 2.8974 2.9610 2.9784 3.1012 3.1553 3.2770 3.3226 3.5379 3.5508 3.6674

Pattern 1, reversed: 15 cycles, energy −1542.5130 eV, root mean square force 0.507 eV/Å.

```
 k-point     2 :       0.3333    0.1667    0.1667
  band No.  band energies     occupation
    435       0.6351      2.00000
    436       0.6764      2.00000
    437       0.7364      2.00000
    438       0.7729      2.00000
    439       0.8121      2.00000
    440       1.0473      2.00000
    441       2.6725      0.00000
    442       2.7740      0.00000
    443       2.7887      0.00000
    444       2.9664      0.00000
    445       3.0080      0.00000
    446       3.1601      0.00000
 k-point     3 :       0.1831   -0.2723    0.1831
  band No.  band energies     occupation
    435       0.6156      2.00000
    436       0.6481      2.00000
    437       0.7232      2.00000
    438       0.7715      2.00000
    439       0.8596      2.00000
    440       1.0508      2.00000
    441       2.6664      0.00000
    442       2.7630      0.00000
    443       2.7861      0.00000
    444       2.9709      0.00000
    445       3.0080      0.00000
    446       3.1580      0.00000
```
The first 10 conduction levels, from the gap outwards: 2.6664 2.7630 2.7861 2.9709 3.0080 3.1580 3.2080 3.2616 3.3345 3.3760

Pattern 2, forward: 12 cycles, energy −1542.5448 eV, root mean square force 0.492 eV/Å.

```
 k-point     2 :       0.3333    0.1667    0.1667
  band No.  band energies     occupation
    435       0.5325      2.00000
    436       0.5562      2.00000
    437       0.6130      2.00000
    438       0.6368      2.00000
    439       0.7580      2.00000
    440       0.9116      2.00000
    441       2.5387      0.00000
    442       2.8292      0.00000
    443       2.8783      0.00000
    444       2.9234      0.00000
    445       3.0029      0.00000
    446       3.0170      0.00000
 k-point     3 :       0.1831   -0.2723    0.1831
  band No.  band energies     occupation
    435       0.5123      2.00000
    436       0.5619      2.00000
    437       0.5897      2.00000
    438       0.6594      2.00000
    439       0.7906      2.00000
    440       0.9024      2.00000
    441       2.5326      0.00000
    442       2.8140      0.00000
    443       2.8814      0.00000
    444       2.9300      0.00000
    445       3.0045      0.00000
    446       3.0157      0.00000
```
The first 10 conduction levels, from the gap outwards: 2.5326 2.8140 2.8814 2.9300 3.0045 3.0157 3.1137 3.2829 3.3921 3.5244

Pattern 2, reversed: 12 cycles, energy −1542.5140 eV, root mean square force 0.532 eV/Å.

```
 k-point     2 :       0.3333    0.1667    0.1667
  band No.  band energies     occupation
    435       0.5197      2.00000
    436       0.5737      2.00000
    437       0.6093      2.00000
    438       0.6625      2.00000
    439       0.6925      2.00000
    440       0.9044      2.00000
    441       2.8550      0.00000
    442       2.9520      0.00000
    443       3.0459      0.00000
    444       3.1966      0.00000
    445       3.2454      0.00000
    446       3.2622      0.00000
 k-point     3 :       0.1831   -0.2723    0.1831
  band No.  band energies     occupation
    435       0.5181      2.00000
    436       0.5544      2.00000
    437       0.6234      2.00000
    438       0.6655      2.00000
    439       0.7296      2.00000
    440       0.9032      2.00000
    441       2.8464      0.00000
    442       2.9448      0.00000
    443       3.0484      0.00000
    444       3.2019      0.00000
    445       3.2396      0.00000
    446       3.2551      0.00000
```
The first 10 conduction levels, from the gap outwards: 2.8464 2.9448 3.0484 3.2019 3.2396 3.2551 3.3265 3.4124 3.4866 3.7644

Pattern 3, forward: 12 cycles, energy −1542.5068 eV, root mean square force 0.534 eV/Å.

```
 k-point     2 :       0.3333    0.1667    0.1667
  band No.  band energies     occupation
    435       0.5760      2.00000
    436       0.6117      2.00000
    437       0.6487      2.00000
    438       0.7635      2.00000
    439       0.8327      2.00000
    440       0.9475      2.00000
    441       2.7755      0.00000
    442       2.7903      0.00000
    443       2.8503      0.00000
    444       2.8984      0.00000
    445       3.0429      0.00000
    446       3.1090      0.00000
 k-point     3 :       0.1831   -0.2723    0.1831
  band No.  band energies     occupation
    435       0.5826      2.00000
    436       0.6027      2.00000
    437       0.6845      2.00000
    438       0.7698      2.00000
    439       0.8647      2.00000
    440       0.9303      2.00000
    441       2.7601      0.00000
    442       2.7815      0.00000
    443       2.8501      0.00000
    444       2.9104      0.00000
    445       3.0415      0.00000
    446       3.1144      0.00000
```
The first 10 conduction levels, from the gap outwards: 2.7601 2.7815 2.8501 2.9104 3.0415 3.1144 3.2104 3.3743 3.4566 3.5173

Pattern 3, reversed: 48 cycles, energy −1542.5408 eV, root mean square force 0.519 eV/Å.

```
 k-point     2 :       0.3333    0.1667    0.1667
  band No.  band energies     occupation
    435       0.5124      2.00000
    436       0.5240      2.00000
    437       0.5640      2.00000
    438       0.6758      2.00000
    439       0.7279      2.00000
    440       0.8893      2.00000
    441       2.8376      0.00000
    442       2.8789      0.00000
    443       2.8917      0.00000
    444       3.0274      0.00000
    445       3.2364      0.00000
    446       3.2991      0.00000
 k-point     3 :       0.1831   -0.2723    0.1831
  band No.  band energies     occupation
    435       0.5147      2.00000
    436       0.5384      2.00000
    437       0.6260      2.00000
    438       0.6635      2.00000
    439       0.7398      2.00000
    440       0.8836      2.00000
    441       2.8265      0.00000
    442       2.8762      0.00000
    443       2.8912      0.00000
    444       3.0316      0.00000
    445       3.2365      0.00000
    446       3.2943      0.00000
```
The first 10 conduction levels, from the gap outwards: 2.8265 2.8762 2.8912 3.0316 3.2365 3.2943 3.4164 3.4634 3.4810 3.5518

| Pattern | Separation, forward (eV) | Reversed (eV) | Their mean (eV) | Less that at rest (meV) | Valence edge's shift (meV) | Conduction edge's shift (meV) |
| --- | --- | --- | --- | --- | --- | --- |
| 1 | 2.1812 | 1.6674 | 1.9243 | −268.7 | +64.0 | −204.7 |
| 2 | 1.7617 | 1.9912 | 1.8765 | −316.5 | +74.4 | −242.2 |
| 3 | 1.8233 | 1.9621 | 1.8927 | −300.3 | +84.8 | −215.5 |

The mean shift of the gap is −295.2 meV, with a standard error of 14.0 meV over the 3 patterns.

#### Main supercell at 300 K

Pattern 1, forward: 12 cycles, energy −1540.1211 eV, root mean square force 0.655 eV/Å.

```
 k-point     2 :       0.3333    0.1667    0.1667
  band No.  band energies     occupation
    435       0.4610      2.00000
    436       0.4946      2.00000
    437       0.5510      2.00000
    438       0.5656      2.00000
    439       0.6092      2.00000
    440       0.7008      2.00000
    441       2.7697      0.00000
    442       2.8838      0.00000
    443       2.9066      0.00000
    444       3.0254      0.00000
    445       3.2000      0.00000
    446       3.2337      0.00000
 k-point     3 :       0.1831   -0.2723    0.1831
  band No.  band energies     occupation
    435       0.4624      2.00000
    436       0.4868      2.00000
    437       0.5293      2.00000
    438       0.5853      2.00000
    439       0.6204      2.00000
    440       0.7020      2.00000
    441       2.7668      0.00000
    442       2.8831      0.00000
    443       2.9013      0.00000
    444       3.0181      0.00000
    445       3.2012      0.00000
    446       3.2405      0.00000
```
The first 10 conduction levels, from the gap outwards: 2.7668 2.8831 2.9013 3.0181 3.2012 3.2405 3.3163 3.5318 3.5494 3.5610

Pattern 1, reversed: 12 cycles, energy −1539.9910 eV, root mean square force 0.610 eV/Å.

```
 k-point     2 :       0.3333    0.1667    0.1667
  band No.  band energies     occupation
    435       0.7219      2.00000
    436       0.8116      2.00000
    437       0.8145      2.00000
    438       0.8869      2.00000
    439       0.9327      2.00000
    440       1.1278      2.00000
    441       2.5887      0.00000
    442       2.6661      0.00000
    443       2.6919      0.00000
    444       2.8742      0.00000
    445       2.9150      0.00000
    446       3.0654      0.00000
 k-point     3 :       0.1831   -0.2723    0.1831
  band No.  band energies     occupation
    435       0.7202      2.00000
    436       0.7600      2.00000
    437       0.8260      2.00000
    438       0.8831      2.00000
    439       0.9713      2.00000
    440       1.1332      2.00000
    441       2.5839      0.00000
    442       2.6536      0.00000
    443       2.6891      0.00000
    444       2.8738      0.00000
    445       2.9187      0.00000
    446       3.0679      0.00000
```
The first 10 conduction levels, from the gap outwards: 2.5839 2.6536 2.6891 2.8738 2.9187 3.0679 3.0854 3.1680 3.2497 3.2711

Pattern 2, forward: 17 cycles, energy −1540.1608 eV, root mean square force 0.558 eV/Å.

```
 k-point     2 :       0.3333    0.1667    0.1667
  band No.  band energies     occupation
    435       0.5947      2.00000
    436       0.6212      2.00000
    437       0.6499      2.00000
    438       0.6754      2.00000
    439       0.8029      2.00000
    440       0.9932      2.00000
    441       2.3914      0.00000
    442       2.7204      0.00000
    443       2.7623      0.00000
    444       2.7989      0.00000
    445       2.8825      0.00000
    446       2.9804      0.00000
 k-point     3 :       0.1831   -0.2723    0.1831
  band No.  band energies     occupation
    435       0.5837      2.00000
    436       0.6399      2.00000
    437       0.6638      2.00000
    438       0.6953      2.00000
    439       0.8079      2.00000
    440       0.9915      2.00000
    441       2.3856      0.00000
    442       2.7060      0.00000
    443       2.7727      0.00000
    444       2.7995      0.00000
    445       2.8852      0.00000
    446       2.9755      0.00000
```
The first 10 conduction levels, from the gap outwards: 2.3856 2.7060 2.7727 2.7995 2.8852 2.9755 3.0585 3.2242 3.3933 3.5133

Pattern 2, reversed: 12 cycles, energy −1540.2358 eV, root mean square force 0.599 eV/Å.

```
 k-point     2 :       0.3333    0.1667    0.1667
  band No.  band energies     occupation
    435       0.5874      2.00000
    436       0.6439      2.00000
    437       0.6832      2.00000
    438       0.7111      2.00000
    439       0.7842      2.00000
    440       0.9342      2.00000
    441       2.7925      0.00000
    442       2.8458      0.00000
    443       2.9610      0.00000
    444       3.1448      0.00000
    445       3.1756      0.00000
    446       3.2179      0.00000
 k-point     3 :       0.1831   -0.2723    0.1831
  band No.  band energies     occupation
    435       0.5927      2.00000
    436       0.6321      2.00000
    437       0.7069      2.00000
    438       0.7231      2.00000
    439       0.7962      2.00000
    440       0.9344      2.00000
    441       2.7839      0.00000
    442       2.8408      0.00000
    443       2.9617      0.00000
    444       3.1437      0.00000
    445       3.1703      0.00000
    446       3.2182      0.00000
```
The first 10 conduction levels, from the gap outwards: 2.7839 2.8408 2.9617 3.1437 3.1703 3.2182 3.2367 3.3297 3.4100 3.6913

Pattern 3, forward: 12 cycles, energy −1540.0973 eV, root mean square force 0.638 eV/Å.

```
 k-point     2 :       0.3333    0.1667    0.1667
  band No.  band energies     occupation
    435       0.6545      2.00000
    436       0.7108      2.00000
    437       0.7237      2.00000
    438       0.8812      2.00000
    439       0.9006      2.00000
    440       1.0570      2.00000
    441       2.6208      0.00000
    442       2.7160      0.00000
    443       2.7956      0.00000
    444       2.8126      0.00000
    445       2.9528      0.00000
    446       3.1039      0.00000
 k-point     3 :       0.1831   -0.2723    0.1831
  band No.  band energies     occupation
    435       0.6527      2.00000
    436       0.7162      2.00000
    437       0.7617      2.00000
    438       0.8871      2.00000
    439       0.9269      2.00000
    440       1.0434      2.00000
    441       2.6154      0.00000
    442       2.6988      0.00000
    443       2.7899      0.00000
    444       2.8277      0.00000
    445       2.9573      0.00000
    446       3.1030      0.00000
```
The first 10 conduction levels, from the gap outwards: 2.6154 2.6988 2.7899 2.8277 2.9573 3.1030 3.1613 3.2563 3.4163 3.4840

Pattern 3, reversed: 17 cycles, energy −1540.2233 eV, root mean square force 0.609 eV/Å.

```
 k-point     2 :       0.3333    0.1667    0.1667
  band No.  band energies     occupation
    435       0.5745      2.00000
    436       0.6204      2.00000
    437       0.6790      2.00000
    438       0.7628      2.00000
    439       0.8885      2.00000
    440       0.9801      2.00000
    441       2.7758      0.00000
    442       2.7983      0.00000
    443       2.8559      0.00000
    444       2.9405      0.00000
    445       3.1138      0.00000
    446       3.2661      0.00000
 k-point     3 :       0.1831   -0.2723    0.1831
  band No.  band energies     occupation
    435       0.5583      2.00000
    436       0.6585      2.00000
    437       0.6885      2.00000
    438       0.7640      2.00000
    439       0.8870      2.00000
    440       0.9755      2.00000
    441       2.7605      0.00000
    442       2.8061      0.00000
    443       2.8494      0.00000
    444       2.9443      0.00000
    445       3.1155      0.00000
    446       3.2620      0.00000
```
The first 10 conduction levels, from the gap outwards: 2.7605 2.8061 2.8494 2.9443 3.1155 3.2620 3.3596 3.3927 3.4532 3.4865

| Pattern | Separation, forward (eV) | Reversed (eV) | Their mean (eV) | Less that at rest (meV) | Valence edge's shift (meV) | Conduction edge's shift (meV) |
| --- | --- | --- | --- | --- | --- | --- |
| 1 | 2.1242 | 1.4909 | 1.8075 | −385.5 | +80.7 | −304.8 |
| 2 | 1.5526 | 1.8782 | 1.7154 | −477.6 | +130.1 | −347.5 |
| 3 | 1.6001 | 1.8032 | 1.7016 | −491.4 | +184.9 | −306.4 |

The mean shift of the gap is −451.5 meV, with a standard error of 33.2 meV over the 3 patterns.

#### Main supercell at 600 K

Pattern 1, forward: 28 cycles, energy −1536.1900 eV, root mean square force 0.867 eV/Å.

```
 k-point     2 :       0.3333    0.1667    0.1667
  band No.  band energies     occupation
    435       0.5612      2.00000
    436       0.5743      2.00000
    437       0.6364      2.00000
    438       0.6610      2.00000
    439       0.7026      2.00000
    440       0.7234      2.00000
    441       2.5865      0.00000
    442       2.6385      0.00000
    443       2.7605      0.00000
    444       3.0134      0.00000
    445       3.1089      0.00000
    446       3.2164      0.00000
 k-point     3 :       0.1831   -0.2723    0.1831
  band No.  band energies     occupation
    435       0.5501      2.00000
    436       0.6007      2.00000
    437       0.6285      2.00000
    438       0.6709      2.00000
    439       0.6901      2.00000
    440       0.7353      2.00000
    441       2.5849      0.00000
    442       2.6380      0.00000
    443       2.7584      0.00000
    444       3.0026      0.00000
    445       3.1096      0.00000
    446       3.2250      0.00000
```
The first 10 conduction levels, from the gap outwards: 2.5849 2.6380 2.7584 3.0026 3.1096 3.2250 3.3261 3.4520 3.5714 3.6281

Pattern 1, reversed: 12 cycles, energy −1535.7297 eV, root mean square force 0.812 eV/Å.

```
 k-point     2 :       0.3333    0.1667    0.1667
  band No.  band energies     occupation
    435       0.8556      2.00000
    436       0.8933      2.00000
    437       0.9695      2.00000
    438       1.0432      2.00000
    439       1.0779      2.00000
    440       1.2347      2.00000
    441       2.4172      0.00000
    442       2.5104      0.00000
    443       2.5472      0.00000
    444       2.6967      0.00000
    445       2.8185      0.00000
    446       2.9278      0.00000
 k-point     3 :       0.1831   -0.2723    0.1831
  band No.  band energies     occupation
    435       0.8516      2.00000
    436       0.8762      2.00000
    437       0.9621      2.00000
    438       1.0353      2.00000
    439       1.1033      2.00000
    440       1.2432      2.00000
    441       2.4148      0.00000
    442       2.4958      0.00000
    443       2.5440      0.00000
    444       2.6976      0.00000
    445       2.8211      0.00000
    446       2.9382      0.00000
```
The first 10 conduction levels, from the gap outwards: 2.4148 2.4958 2.5440 2.6976 2.8211 2.9382 2.9845 3.0466 3.1646 3.1854

Pattern 2, forward: 29 cycles, energy −1536.2729 eV, root mean square force 0.713 eV/Å.

```
 k-point     2 :       0.3333    0.1667    0.1667
  band No.  band energies     occupation
    435       0.6884      2.00000
    436       0.7230      2.00000
    437       0.7459      2.00000
    438       0.7808      2.00000
    439       0.8889      2.00000
    440       1.1120      2.00000
    441       2.1433      0.00000
    442       2.5335      0.00000
    443       2.5519      0.00000
    444       2.6385      0.00000
    445       2.7395      0.00000
    446       2.9004      0.00000
 k-point     3 :       0.1831   -0.2723    0.1831
  band No.  band energies     occupation
    435       0.6848      2.00000
    436       0.7262      2.00000
    437       0.7741      2.00000
    438       0.8022      2.00000
    439       0.8770      2.00000
    440       1.1132      2.00000
    441       2.1382      0.00000
    442       2.5207      0.00000
    443       2.5620      0.00000
    444       2.6403      0.00000
    445       2.7414      0.00000
    446       2.8953      0.00000
```
The first 10 conduction levels, from the gap outwards: 2.1382 2.5207 2.5620 2.6403 2.7414 2.8953 2.9906 3.1698 3.3783 3.5342

Pattern 2, reversed: 30 cycles, energy −1536.5316 eV, root mean square force 0.764 eV/Å.

```
 k-point     2 :       0.3333    0.1667    0.1667
  band No.  band energies     occupation
    435       0.7100      2.00000
    436       0.7561      2.00000
    437       0.7700      2.00000
    438       0.7963      2.00000
    439       0.9006      2.00000
    440       0.9988      2.00000
    441       2.7113      0.00000
    442       2.7406      0.00000
    443       2.8772      0.00000
    444       3.0636      0.00000
    445       3.1010      0.00000
    446       3.1446      0.00000
 k-point     3 :       0.1831   -0.2723    0.1831
  band No.  band energies     occupation
    435       0.7153      2.00000
    436       0.7418      2.00000
    437       0.7775      2.00000
    438       0.8104      2.00000
    439       0.9144      2.00000
    440       0.9970      2.00000
    441       2.7034      0.00000
    442       2.7371      0.00000
    443       2.8762      0.00000
    444       3.0638      0.00000
    445       3.0965      0.00000
    446       3.1518      0.00000
```
The first 10 conduction levels, from the gap outwards: 2.7034 2.7371 2.8762 3.0638 3.0965 3.1518 3.2295 3.2650 3.3604 3.6817

Pattern 3, forward: 14 cycles, energy −1536.1655 eV, root mean square force 0.837 eV/Å.

```
 k-point     2 :       0.3333    0.1667    0.1667
  band No.  band energies     occupation
    435       0.7860      2.00000
    436       0.8124      2.00000
    437       0.8996      2.00000
    438       0.9349      2.00000
    439       1.0872      2.00000
    440       1.2170      2.00000
    441       2.3809      0.00000
    442       2.5868      0.00000
    443       2.6649      0.00000
    444       2.6897      0.00000
    445       2.8212      0.00000
    446       2.9813      0.00000
 k-point     3 :       0.1831   -0.2723    0.1831
  band No.  band energies     occupation
    435       0.7683      2.00000
    436       0.8554      2.00000
    437       0.8990      2.00000
    438       0.9712      2.00000
    439       1.0894      2.00000
    440       1.2081      2.00000
    441       2.3772      0.00000
    442       2.5682      0.00000
    443       2.6679      0.00000
    444       2.6962      0.00000
    445       2.8282      0.00000
    446       2.9793      0.00000
```
The first 10 conduction levels, from the gap outwards: 2.3772 2.5682 2.6679 2.6962 2.8282 2.9793 3.1187 3.1841 3.3882 3.4939

Pattern 3, reversed: 23 cycles, energy −1536.4882 eV, root mean square force 0.783 eV/Å.

```
 k-point     2 :       0.3333    0.1667    0.1667
  band No.  band energies     occupation
    435       0.7112      2.00000
    436       0.7423      2.00000
    437       0.8706      2.00000
    438       0.9158      2.00000
    439       1.1245      2.00000
    440       1.1831      2.00000
    441       2.6336      0.00000
    442       2.6492      0.00000
    443       2.7811      0.00000
    444       2.7993      0.00000
    445       3.0109      0.00000
    446       3.2309      0.00000
 k-point     3 :       0.1831   -0.2723    0.1831
  band No.  band energies     occupation
    435       0.6975      2.00000
    436       0.7584      2.00000
    437       0.8789      2.00000
    438       0.9089      2.00000
    439       1.1343      2.00000
    440       1.1725      2.00000
    441       2.6192      0.00000
    442       2.6583      0.00000
    443       2.7727      0.00000
    444       2.8040      0.00000
    445       3.0130      0.00000
    446       3.2282      0.00000
```
The first 10 conduction levels, from the gap outwards: 2.6192 2.6583 2.7727 2.8040 3.0130 3.2282 3.3115 3.3230 3.4337 3.4623

| Pattern | Separation, forward (eV) | Reversed (eV) | Their mean (eV) | Less that at rest (meV) | Valence edge's shift (meV) | Conduction edge's shift (meV) |
| --- | --- | --- | --- | --- | --- | --- |
| 1 | 1.8881 | 1.2206 | 1.5543 | −638.7 | +145.4 | −493.2 |
| 2 | 1.2174 | 1.7214 | 1.4694 | −723.6 | +221.8 | −501.8 |
| 3 | 1.2557 | 1.4556 | 1.3557 | −837.3 | +366.5 | −470.9 |

The mean shift of the gap is −733.2 meV, with a standard error of 57.5 meV over the 3 patterns.

### The small supercell, of 40 atoms

At rest its 352 electrons fill 176 bands. VASP's settings, its cycles and its levels round the gap were:

```
ENCUT = 500
EDIFF = 1.2e-05
NBANDS = 212
ISMEAR = 0
SIGMA = 0.02
METAGGA = R2SCAN
LUSE_VDW = True
BPARAM = 11.95
CPARAM = 0.0093
ISYM = -1
```

```
       N       E                     dE             d eps       ncg     rms          rms(c)
DAV:   1    -0.617943637358E+03   -0.61794E+03   -0.92625E+00  2235   0.148E+01    0.114E+01
DAV:   2    -0.617859613954E+03    0.84023E-01   -0.84722E-01  2325   0.709E+00    0.595E+00
DAV:   3    -0.617836438390E+03    0.23176E-01   -0.19592E-01  2475   0.245E+00    0.230E+00
DAV:   4    -0.617834725707E+03    0.17127E-02   -0.49993E-02  2475   0.141E+00    0.515E-01
DAV:   5    -0.617833049993E+03    0.16757E-02   -0.62912E-03  2355   0.631E-01    0.187E-01
DAV:   6    -0.617832762144E+03    0.28785E-03   -0.31375E-03  2460   0.271E-01    0.720E-02
DAV:   7    -0.617832427550E+03    0.33459E-03   -0.39704E-04  2355   0.135E-01    0.497E-02
DAV:   8    -0.617832414529E+03    0.13021E-04   -0.15696E-04  2115   0.104E-01    0.274E-02
DAV:   9    -0.617832417397E+03   -0.28682E-05   -0.15105E-04  1965   0.525E-02    0.167E-02
DAV:  10    -0.617832417598E+03   -0.20113E-06   -0.18115E-05  1335   0.257E-02    0.786E-03
DAV:  11    -0.617832413006E+03    0.45919E-05   -0.38556E-06  1080   0.162E-02    0.855E-03
DAV:  12    -0.617832411804E+03    0.12029E-05   -0.24034E-06  1080   0.113E-02
   1 F= -.61783241E+03 E0= -.61783241E+03  d E =-.285836E-36
```

```
 k-point     2 :      -0.5000   -0.5000   -0.3333
  band No.  band energies     occupation
    171       0.2723      2.00000
    172       0.2775      2.00000
    173       0.4106      2.00000
    174       0.4236      2.00000
    175       0.4863      2.00000
    176       0.8322      0.78253
    177       3.0136      0.00000
    178       3.0275      0.00000
    179       3.3241      0.00000
    180       3.3305      0.00000
    181       7.1920      0.00000
    182       7.3492      0.00000
```

In the supercell's zone the valence edge lies at (−0.5, −0.5, −0.333), and the conduction edge at (−0.5, −0.5, −0.333). The gap at rest is 3.0136 − 0.8322 = 2.1814 eV, the energy is −617.8324 eV, and the root mean square force 0.008 eV/Å.

Vibrations mix levels that are closer than a phonon's energy, which here reaches 75 meV. So each edge is followed as the mean of a group of levels, cut off at the widest spacing that starts within 75 meV of the edge and ends beyond 35 meV. That is one level for the valence edge, at 0.8322 eV, and the mean of 2 levels within 0.014 eV for the conduction edge, at 3.0206 eV. Their separation at rest is 2.1883 eV, and its change is taken as the gap's shift.

#### Small supercell at 300 K

Pattern 1, forward: 12 cycles, energy −616.1004 eV, root mean square force 0.609 eV/Å.

```
 k-point     2 :      -0.5000   -0.5000   -0.3333
  band No.  band energies     occupation
    171       0.4132      2.00000
    172       0.5386      2.00000
    173       0.6123      2.00000
    174       0.6317      2.00000
    175       0.6987      2.00000
    176       1.1326      2.00000
    177       2.5036      0.00000
    178       2.9143      0.00000
    179       3.2280      0.00000
    180       3.3228      0.00000
    181       6.7612      0.00000
    182       7.1075      0.00000
```

Pattern 1, reversed: 12 cycles, energy −616.0882 eV, root mean square force 0.607 eV/Å.

```
 k-point     2 :      -0.5000   -0.5000   -0.3333
  band No.  band energies     occupation
    171       0.4961      2.00000
    172       0.5467      2.00000
    173       0.5803      2.00000
    174       0.6695      2.00000
    175       0.7765      2.00000
    176       1.0163      2.00000
    177       2.8945      0.00000
    178       2.9359      0.00000
    179       3.2361      0.00000
    180       3.5566      0.00000
    181       7.0380      0.00000
    182       7.3091      0.00000
```

Pattern 2, forward: 12 cycles, energy −616.0543 eV, root mean square force 0.589 eV/Å.

```
 k-point     2 :      -0.5000   -0.5000   -0.3333
  band No.  band energies     occupation
    171       0.3766      2.00000
    172       0.4671      2.00000
    173       0.4901      2.00000
    174       0.6045      2.00000
    175       0.7205      2.00000
    176       0.9558      0.00411
    177       2.2658      0.00000
    178       2.8192      0.00000
    179       3.0325      0.00000
    180       3.3742      0.00000
    181       6.6532      0.00000
    182       7.2081      0.00000
```

Pattern 2, reversed: 12 cycles, energy −616.0937 eV, root mean square force 0.571 eV/Å.

```
 k-point     2 :      -0.5000   -0.5000   -0.3333
  band No.  band energies     occupation
    171       0.4172      2.00000
    172       0.4620      2.00000
    173       0.5107      2.00000
    174       0.5226      2.00000
    175       0.6134      2.00000
    176       0.7653      2.00000
    177       2.6598      0.00000
    178       3.1280      0.00000
    179       3.2266      0.00000
    180       4.0859      0.00000
    181       7.0628      0.00000
    182       7.3583      0.00000
```

| Pattern | Separation, forward (eV) | Reversed (eV) | Their mean (eV) | Less that at rest (meV) | Valence edge's shift (meV) | Conduction edge's shift (meV) |
| --- | --- | --- | --- | --- | --- | --- |
| 1 | 1.5763 | 1.8989 | 1.7376 | −450.7 | +242.3 | −208.5 |
| 2 | 1.5867 | 2.1286 | 1.8577 | −330.7 | +28.3 | −302.3 |

The mean shift of the gap is −390.7 meV, with a standard error of 60.0 meV over the 2 patterns.

### Wider groups of levels

Displacements also make the edge's levels repel those a little further out. That narrows the gap in the real crystal too, but a supercell holds only a few of those levels, and one that happens to lie close can push far too hard. In a flat band the outermost level is also just that of the site which the displacements favour most. The mean of a wider group, cut off at the widest spacing between 0.15 and 0.35 eV from the edge, has none of these effects among its own levels, real or not, though it keeps those with deeper ones, and may take in other bands that move differently. Its difference from the edge's own shift is counted as an error. In the main supercell the wide groups have 1 and 10 of the valence and conduction levels, whose means lie 2.3510 eV apart at rest. In the small supercell the wide groups have 1 and 4 of the valence and conduction levels, whose means lie 2.3417 eV apart at rest.

| Supercell | T (K) | Pattern | Separation, forward (eV) | Reversed (eV) | Their mean less that at rest (meV) |
| --- | --- | --- | --- | --- | --- |
| Main | 0 | 1 | 2.4969 | 2.0059 | −99.6 |
| Main | 0 | 2 | 2.1375 | 2.3482 | −108.2 |
| Main | 0 | 3 | 2.1542 | 2.3176 | −115.2 |
| Main | 300 | 1 | 2.4961 | 1.8283 | −188.8 |
| Main | 300 | 2 | 1.9782 | 2.2444 | −239.7 |
| Main | 300 | 3 | 1.9740 | 2.1629 | −282.6 |
| Main | 600 | 1 | 2.4062 | 1.5946 | −350.7 |
| Main | 600 | 2 | 1.7451 | 2.1177 | −419.6 |
| Main | 600 | 3 | 1.7132 | 1.8795 | −554.7 |
| Small | 300 | 1 | 1.8596 | 2.1395 | −342.2 |
| Small | 300 | 2 | 1.9171 | 2.5098 | −128.3 |

### The amplitudes against DFT's forces

The displaced supercells also test the amplitudes. DFT's forces F do the work W = −F·u against the displacements u, which for harmonic motion is twice the energy E above rest. So 2E − W/2 is the quadratic part of DFT's energy, which should equal the potential's harmonic energy, and W/2 − E is the quartic part.

| T (K) | Pattern | Potential's harmonic energy (eV) | E, mean of the pair (eV) | W, mean of the pair (eV) | Quadratic part (eV) | Quartic part (eV) |
| --- | --- | --- | --- | --- | --- | --- |
| 0 | 1 | 2.100 | 2.184 | 4.351 | 2.192 | −0.008 |
| 0 | 2 | 2.100 | 2.149 | 4.289 | 2.154 | −0.005 |
| 0 | 3 | 2.100 | 2.155 | 4.295 | 2.162 | −0.007 |
| 300 | 1 | 4.361 | 4.623 | 9.494 | 4.498 | 0.124 |
| 300 | 2 | 4.361 | 4.480 | 9.015 | 4.453 | 0.027 |
| 300 | 3 | 4.361 | 4.518 | 9.111 | 4.481 | 0.037 |
| 600 | 1 | 7.954 | 8.719 | 18.577 | 8.149 | 0.570 |
| 600 | 2 | 7.954 | 8.276 | 16.920 | 8.093 | 0.184 |
| 600 | 3 | 7.954 | 8.352 | 17.127 | 8.140 | 0.212 |

The mean work over twice the potential's mean harmonic energy is r = 1.027 at 0 K, r = 1.055 at 300 K and r = 1.103 at 600 K. A ratio above 1, from either part, means that DFT's own amplitudes would be smaller. Their squares, and with them the shift, go as 1/√r at 0 K and nearer to 1/r when warm.

### Polar waves longer than the supercell

A periodic supercell holds no wave longer than itself, and so misses the long-range field of those longitudinal optical phonons, which binds a free electron and a free hole. That part is added by Fröhlich's model, to lowest order, over a sphere of wave vectors with the volume of the supercell's zone. Its radius is q = (6π²/1621)^(1/3) = 0.3318 Å⁻¹. A phonon of energy ħω and strength s moves an edge of mass m into the gap by s (e²k/π) [(n + 1) arctan(q/k) + (n/2) ln|(q − k)/(q + k)|], where k = √(2mω/ħ), n is its Bose occupation and e² = 14.400 eV Å. The second term, for absorption, works against the first, so this part need not grow on warming. Its singularity at q = k is rounded off over a tenth of k.

The phonons and strengths are the poles of the inverse of the direction-averaged permittivity, from this structure's Born charges, modes at Γ and electronic permittivity, ε∞ = 2.628. Those three are taken from the calculation of the permittivity and Born charges, by perturbation theory and finite displacements. The strengths add up to 0.2382, which is 1/ε∞ less the inverse of the static permittivity. The bands' curvatures are second differences of VASP's r²SCAN levels in the relaxed structure, at each edge and 0.05 Å⁻¹ to either side of it:

| Inverse mass (1/mₑ) | Along x | Along y | Along z |
| --- | --- | --- | --- |
| Holes | 0.000 | 0.682 | 0.042 |
| Electrons | 0.084 | 0.583 | 0.136 |

The masses are the inverses of these, and are capped at 50 electron masses. An inverse mass under 0.1 means that the level moves by under 1 meV over that step, or the wrong way, so it shows little more than that the band is flat there. The formula is averaged over 400 directions d, along each of which the inverse mass is the sum of d²/m over x, y and z.

| Phonon (meV) | Strength s | Hole at 0 K (meV) | Electron at 0 K (meV) | Hole at 300 K (meV) | Electron at 300 K (meV) | Hole at 600 K (meV) | Electron at 600 K (meV) |
| --- | --- | --- | --- | --- | --- | --- | --- |
| 7.64 | 0.0007 | 0.5 | 0.4 | 1.2 | 1.3 | 2.0 | 2.3 |
| 7.82 | 0.0057 | 3.7 | 3.2 | 9.0 | 10.0 | 15.1 | 17.8 |
| 11.53 | 0.0017 | 1.3 | 1.1 | 2.0 | 2.5 | 2.9 | 4.1 |
| 11.76 | 0.0028 | 2.1 | 1.9 | 3.2 | 4.0 | 4.7 | 6.7 |
| 12.91 | 0.0003 | 0.2 | 0.2 | 0.3 | 0.4 | 0.4 | 0.6 |
| 13.09 | 0.0011 | 0.9 | 0.8 | 1.2 | 1.5 | 1.7 | 2.5 |
| 14.58 | 0.0006 | 0.5 | 0.4 | 0.6 | 0.7 | 0.8 | 1.2 |
| 15.69 | 0.0004 | 0.3 | 0.3 | 0.4 | 0.5 | 0.5 | 0.7 |
| 16.50 | 0.0003 | 0.2 | 0.2 | 0.2 | 0.3 | 0.3 | 0.5 |
| 19.33 | 0.0052 | 4.5 | 4.1 | 5.0 | 6.0 | 5.6 | 8.6 |
| 20.59 | 0.0148 | 13.0 | 11.8 | 14.0 | 16.4 | 15.4 | 23.3 |
| 22.87 | 0.0089 | 8.1 | 7.4 | 8.4 | 9.6 | 9.0 | 13.0 |
| 24.01 | 0.0002 | 0.2 | 0.2 | 0.2 | 0.2 | 0.2 | 0.3 |
| 25.70 | 0.0029 | 2.7 | 2.5 | 2.8 | 3.0 | 2.9 | 3.9 |
| 28.75 | 0.0012 | 1.1 | 1.0 | 1.1 | 1.2 | 1.1 | 1.4 |
| 30.37 | 0.0046 | 4.4 | 4.1 | 4.4 | 4.6 | 4.4 | 5.4 |
| 31.91 | 0.0121 | 11.9 | 11.1 | 11.9 | 12.1 | 11.8 | 13.9 |
| 33.22 | 0.0054 | 5.4 | 5.0 | 5.4 | 5.4 | 5.3 | 6.1 |
| 36.18 | 0.0252 | 25.6 | 23.9 | 25.3 | 24.8 | 24.6 | 26.7 |
| 41.02 | 0.1092 | 114.1 | 106.9 | 112.1 | 107.3 | 107.9 | 108.0 |
| 42.43 | 0.0044 | 4.6 | 4.3 | 4.5 | 4.3 | 4.3 | 4.3 |
| 67.25 | 0.0011 | 1.3 | 1.3 | 1.3 | 1.2 | 1.2 | 1.1 |
| 72.97 | 0.0089 | 10.4 | 10.0 | 10.3 | 9.8 | 9.8 | 8.9 |
| 77.06 | 0.0205 | 24.2 | 23.2 | 23.9 | 22.8 | 22.7 | 20.8 |
| Sum | 0.2382 | 241.4 | 225.3 | 248.8 | 249.7 | 254.4 | 282.2 |

Both edges move into the gap, so its shift is minus their sum. A band isn't parabolic over the whole sphere, so the sum is repeated with every mass halved and doubled, and the larger change is its error bar.

| T (K) | Shift of the gap (meV) | With the masses halved | Doubled | Error bar |
| --- | --- | --- | --- | --- |
| 0 | −466.7 | −386.7 | −541.4 | 80.0 |
| 300 | −498.5 | −448.8 | −522.3 | 49.7 |
| 600 | −536.6 | −549.4 | −465.8 | 70.8 |

Fröhlich's coupling constant, the sum of s e²k/2ħω averaged over directions, is 13.26 for holes and 10.26 for electrons with these masses. The carriers' calculation uses its own bands' thermally averaged masses and one effective phonon, so its constants differ.

### Thermal expansion

The supercells keep the static lattice. In the calculation of compression and biaxial strain, VASP's relaxations under pressure changed this polymorph's gap by dE/d ln V = 1.30 eV. The calculation of thermal expansion and heat capacity works to first order in the phonons' Grüneisen tensors, in the structure search's learned potential, which isn't PET-MAD. It gave the volume's expansion coefficient, in 10⁻⁶/K, as 52.9 at 100 K, 68.9 at 200 K, 73.5 at 300 K, 75.4 at 400 K and 76.9 at 600 K. That is joined by straight lines from zero at 0 K and integrated. This leaves out the expansion by zero-point motion, and takes the cell to swell in the shape in which it shrinks under pressure.

| T (K) | ΔV/V | Shift of the gap (meV) |
| --- | --- | --- |
| 300 | 0.01585 | 1.30 eV × 0.01585 = +20.7 |
| 600 | 0.03853 | 1.30 eV × 0.03853 = +50.2 |

### Error bars and the sum

The sampling error is the standard error over the patterns. The error from the choice of levels is the difference from the wide groups' mean shifts, of −107.7 meV at 0 K, −237.1 meV at 300 K and −441.7 meV at 600 K. The error from the size is the difference between the two supercells' wide groups at 300 K, |−237.1 − (−235.2)| = 1.8 meV, or that difference's standard error of 110.3 meV if it is more. It includes the smaller supercell's sampling noise and its coarser sum over the electrons' wave vectors, and tests no direction in which the two are equally long. At another temperature it is multiplied by the ratio of the wide groups' shifts, capped at 2. The error from the amplitudes is the shift times |1/√r − 1| at 0 K, and times |1/r − 1| above.

| T (K) | Sampling (meV) | Choice of levels (meV) | Supercell's size, by the wider groups (meV) | Amplitudes (meV) | In quadrature (meV) | DFT's restoring work over the harmonic one |
| --- | --- | --- | --- | --- | --- | --- |
| 0 | 14.0 | 187.5 | 50.1 | 3.9 | 194.7 | 1.03 |
| 300 | 33.2 | 214.4 | 110.3 | 23.7 | 244.6 | 1.06 |
| 600 | 57.5 | 291.5 | 205.6 | 68.3 | 367.7 | 1.10 |

The parts add up as follows, and their bars in quadrature.

| T (K) | In the supercell (meV) | By longer polar waves (meV) | By expansion (meV) | In all (meV) |
| --- | --- | --- | --- | --- |
| 0 | −295 ± 195 | −467 ± 80 | 0 | −762 ± 210 |
| 300 | −451 ± 245 | −498 ± 50 | +21 | −928 ± 250 |
| 600 | −733 ± 368 | −537 ± 71 | +50 | −1220 ± 374 |

Between 300 and 600 K the slope is (−1220 − (−928))/300 = −0.973 meV/K. The patterns' own slopes in the supercell are −0.844, −0.820 and −1.153 meV/K, with a standard error of 0.107. The errors from the levels, the size and the amplitudes change between those temperatures by 0.257, 0.317 and 0.149 meV/K, and all four in quadrature give ±0.448 meV/K.

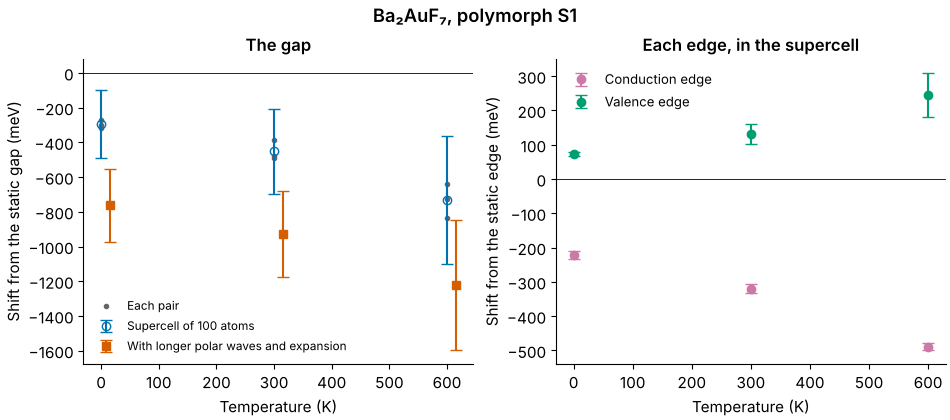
The gap's shift from its value with the atoms at rest, with its error bars (left), and each edge's shift in the main supercell, with its standard error (right). Points of one temperature are set a little apart.

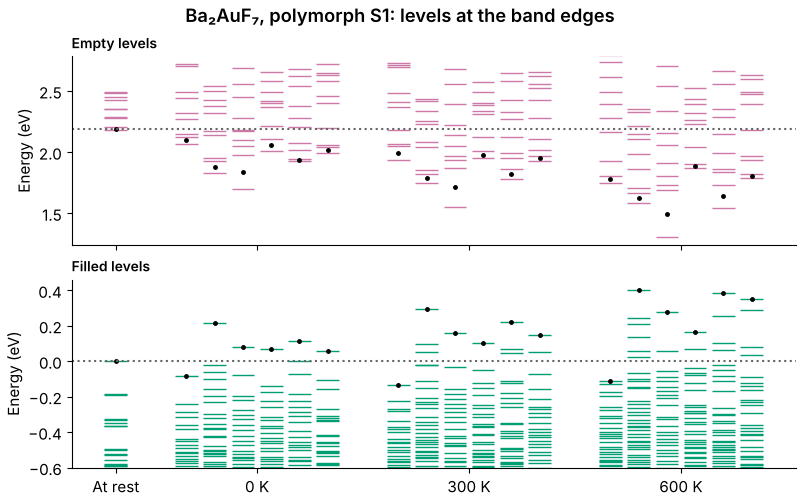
The levels at each band edge's wave vector in the main supercell, at rest and in each displaced arrangement that is used, measured from the highest filled level at rest. Black dots are the means that stand for the edges, and the dotted lines are those at rest.

### Limits

No bar covers the functional's error in the coupling, or the error of the expansion's part. Self-trapping and spin–orbit coupling are left out. Each edge is followed at one wave vector, and another may pass it.

The conduction edge lies among many close levels, so its outermost ones pick out whichever sites the displacements favour. Reversal doesn't cancel that, and it grows with the supercell. Its wider group moves by −33, −105 and −197 meV, which that edge's standard errors don't cover, and the error from the choice of levels is one-sided, towards a smaller shift.

Fröhlich's coupling constant is 13.3 for holes and 10.3 for electrons, from the masses at the very edges and summed over all polar phonons (thermally averaged masses and one effective phonon, as used for mobility, give other values). The longer polar waves are taken only to lowest order, which no bar covers.

The longer polar waves' part is for a free electron and a free hole, and would be smaller for a bound pair. Its bar is from halving and doubling the masses.

The expansion by zero-point motion is left out.

### Wall time and hardware

Phonons by finite displacements in PET-MAD, supercells of 100 and 40 atoms: 65 s of wall time on 16 virtual x86-64 CPUs, loading included

## Molecular dynamics of Ba2AuF7, polymorph S1

Classical molecular dynamics in a learned interatomic potential, by velocity Verlet with stochastic rescaling of the velocities and of the cell, which sample the constant-temperature, constant-pressure ensemble. It asks whether the structure survives heat, where it melts, and how its atoms move. The nuclei are classical, which overstates the heat capacity and the expansion of light or stiffly bound atoms near room temperature, and understates their motion. The potential has no explicit electrons. The runs last tens of picoseconds in small boxes, so surviving them shows that nothing happens quickly, and says nothing of slow decomposition.

### The box

Relaxed again in the learned potential, the cell has 20 atoms, with a = 5.410, b = 6.593 and c = 9.631 Å, α = 99.8°, β = 106.3° and γ = 90.0°. Its volume is 16.227 Å³ per atom, 0.1% more than in r²SCAN+rVV10. This is the smallest cell with its shortest edges, and all directions below refer to it.

| Atom | Element | x | y | z |
| --- | --- | --- | --- | --- |
| 1 | F | 0.0593 | 0.6752 | 0.1187 |
| 2 | F | 0.7501 | 0.0000 | 0.0000 |
| 3 | F | 0.4381 | 0.6153 | 0.8762 |
| 4 | F | 0.5619 | 0.3847 | 0.1238 |
| 5 | F | 0.9407 | 0.3248 | 0.8813 |
| 6 | F | 0.5641 | 0.9018 | 0.6401 |
| 7 | F | 0.4359 | 0.0982 | 0.3599 |
| 8 | F | 0.5633 | 0.3890 | 0.6169 |
| 9 | F | 0.4367 | 0.6110 | 0.3831 |
| 10 | F | 0.9239 | 0.0982 | 0.3599 |
| 11 | F | 0.0761 | 0.9018 | 0.6401 |
| 12 | F | 0.2499 | 0.0000 | 0.0000 |
| 13 | F | 0.0536 | 0.3890 | 0.6169 |
| 14 | F | 0.9464 | 0.6110 | 0.3831 |
| 15 | Ba | 0.4211 | 0.2184 | 0.8421 |
| 16 | Ba | 0.9204 | 0.7039 | 0.8407 |
| 17 | Ba | 0.5789 | 0.7816 | 0.1579 |
| 18 | Ba | 0.0796 | 0.2961 | 0.1593 |
| 19 | Au | 0.2552 | 0.7549 | 0.5104 |
| 20 | Au | 0.7448 | 0.2451 | 0.4896 |

It was repeated 3×2×2 times, which gives 240 atoms and a box 13.0 Å wide at its narrowest. The time step was 2 fs, set by the lightest atom.

### Heating until it flows

Three independent runs began at 100 K and were heated at 20 K/ps at zero pressure, with the cell free to change size and shape. The first run's table has every element. Each row is a mean over 2 ps. An element's order is the projection of its 20 strongest Bragg amplitudes on those of the crystal at rest, Re Σ F(hkl) F₀(hkl)* / Σ |F₀(hkl)|². Vibration lowers it gently, and melting takes it to 0. Its move is the mean squared shift, in Å², of its atoms' mean positions since two rows before. The order counts as lost from where its mean over the atoms stays under 0.25, which sliding layers or turning groups can bring about too. The box flows from where every element's move stays over 1.5 Å².

| T (K) | Enthalpy (meV/atom) | V (Å³/atom) | F order | Ba order | Au order | Mean order | F move | Ba move | Au move |
| --- | --- | --- | --- | --- | --- | --- | --- | --- | --- |
| 120 | 0.0 | 16.375 | 0.97 | 0.99 | 0.99 | 0.98 | 0.00 | 0.00 | 0.00 |
| 160 | 8.9 | 16.440 | 0.96 | 0.99 | 0.99 | 0.97 | 0.00 | 0.00 | 0.00 |
| 200 | 19.6 | 16.463 | 0.95 | 0.99 | 0.99 | 0.96 | 0.00 | 0.00 | 0.00 |
| 240 | 30.8 | 16.483 | 0.94 | 0.99 | 0.99 | 0.96 | 0.00 | 0.00 | 0.00 |
| 280 | 41.1 | 16.568 | 0.93 | 0.98 | 0.99 | 0.94 | 0.00 | 0.00 | 0.00 |
| 320 | 51.6 | 16.640 | 0.92 | 0.98 | 0.98 | 0.94 | 0.00 | 0.00 | 0.00 |
| 360 | 65.0 | 16.624 | 0.91 | 0.98 | 0.98 | 0.93 | 0.00 | 0.00 | 0.00 |
| 400 | 75.8 | 16.679 | 0.90 | 0.98 | 0.98 | 0.92 | 0.00 | 0.00 | 0.00 |
| 440 | 83.1 | 16.892 | 0.88 | 0.97 | 0.97 | 0.91 | 0.00 | 0.00 | 0.00 |
| 480 | 99.0 | 16.947 | 0.87 | 0.97 | 0.97 | 0.90 | 0.00 | 0.00 | 0.00 |
| 520 | 107.4 | 17.032 | 0.85 | 0.96 | 0.97 | 0.88 | 0.00 | 0.00 | 0.00 |
| 560 | 122.3 | 17.140 | 0.83 | 0.95 | 0.96 | 0.87 | 0.00 | 0.00 | 0.00 |
| 600 | 129.7 | 17.046 | 0.84 | 0.95 | 0.96 | 0.87 | 0.00 | 0.00 | 0.00 |
| 640 | 140.6 | 17.256 | 0.81 | 0.95 | 0.95 | 0.85 | 0.00 | 0.00 | 0.00 |
| 680 | 155.7 | 17.339 | 0.80 | 0.95 | 0.96 | 0.84 | 0.01 | 0.00 | 0.00 |
| 720 | 164.6 | 17.308 | 0.79 | 0.95 | 0.95 | 0.84 | 0.01 | 0.00 | 0.00 |
| 760 | 169.6 | 17.374 | 0.77 | 0.94 | 0.95 | 0.82 | 0.01 | 0.00 | 0.00 |
| 800 | 189.4 | 17.382 | 0.76 | 0.93 | 0.95 | 0.81 | 0.01 | 0.00 | 0.01 |
| 840 | 194.1 | 17.493 | 0.76 | 0.93 | 0.94 | 0.81 | 0.01 | 0.01 | 0.00 |
| 880 | 216.4 | 17.634 | 0.72 | 0.92 | 0.93 | 0.78 | 0.01 | 0.00 | 0.01 |
| 920 | 224.8 | 17.682 | 0.69 | 0.93 | 0.91 | 0.76 | 0.01 | 0.00 | 0.01 |
| 960 | 240.1 | 17.862 | 0.66 | 0.89 | 0.92 | 0.73 | 0.02 | 0.01 | 0.01 |
| 1000 | 260.9 | 18.017 | 0.65 | 0.88 | 0.91 | 0.72 | 0.02 | 0.01 | 0.01 |
| 1040 | 246.2 | 17.786 | 0.68 | 0.89 | 0.92 | 0.74 | 0.02 | 0.01 | 0.01 |
| 1080 | 274.5 | 17.902 | 0.64 | 0.90 | 0.91 | 0.72 | 0.03 | 0.01 | 0.01 |
| 1120 | 282.6 | 18.191 | 0.58 | 0.90 | 0.89 | 0.67 | 0.12 | 0.01 | 0.02 |
| 1160 | 285.6 | 18.256 | 0.60 | 0.88 | 0.88 | 0.68 | 0.22 | 0.02 | 0.02 |
| 1200 | 303.2 | 18.443 | 0.57 | 0.85 | 0.89 | 0.66 | 0.06 | 0.01 | 0.02 |
| 1240 | 339.4 | 18.972 | 0.44 | 0.81 | 0.86 | 0.55 | 0.35 | 0.04 | 0.05 |
| 1280 | 372.8 | 19.344 | 0.29 | 0.70 | 0.82 | 0.43 | 1.58 | 0.14 | 0.11 |
| 1320 | 393.6 | 19.562 | 0.24 | 0.63 | 0.75 | 0.37 | 3.34 | 0.38 | 0.21 |
| 1360 | 407.2 | 19.823 | 0.18 | 0.62 | 0.69 | 0.32 | 3.98 | 0.34 | 0.47 |
| 1400 | 416.9 | 20.558 | 0.09 | 0.51 | 0.49 | 0.21 | 4.89 | 1.02 | 1.08 |
| 1440 | 447.4 | 20.807 | 0.06 | 0.34 | 0.36 | 0.15 | 6.61 | 0.98 | 2.28 |
| 1480 | 478.8 | 21.555 | 0.04 | 0.16 | 0.22 | 0.08 | 10.37 | 2.68 | 4.93 |
| 1520 | 498.3 | 22.005 | 0.02 | 0.08 | 0.14 | 0.05 | 9.77 | 4.16 | 4.26 |
| 1560 | 526.2 | 22.098 | 0.01 | 0.07 | 0.03 | 0.02 | 11.76 | 4.50 | 7.07 |
| 1600 | 531.2 | 22.919 | 0.01 | 0.03 | 0.10 | 0.02 | 12.88 | 7.71 | 7.97 |
| 1640 | 533.5 | 23.032 | 0.00 | 0.05 | 0.07 | 0.02 | 17.08 | 8.98 | 12.83 |

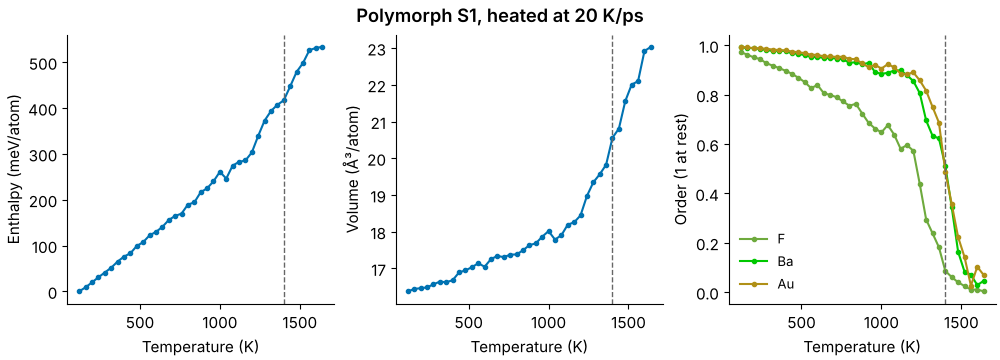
The enthalpy (from the first point), volume and each element's order as polymorph S1 is heated at 20 K/ps in the learned potential. The dashed line, at 1400 K, is where the order's mean over the atoms falls under 0.25 for good.

Heated at 20 K/ps, the crystal lost its order at about 1400 K, and all its atoms flowed from about 1480 K. A perfect crystal with no surface superheats at this rate, so it would melt below where it flowed.

Another run, with the order's mean over the atoms, and the least move among the elements:

| T (K) | Enthalpy (meV/atom) | V (Å³/atom) | Mean order | Move |
| --- | --- | --- | --- | --- |
| 120 | 0.0 | 16.366 | 0.98 | 0.00 |
| 160 | 9.7 | 16.402 | 0.97 | 0.00 |
| 200 | 20.7 | 16.471 | 0.96 | 0.00 |
| 240 | 31.3 | 16.534 | 0.95 | 0.00 |
| 280 | 42.3 | 16.603 | 0.94 | 0.00 |
| 320 | 54.4 | 16.617 | 0.94 | 0.00 |
| 360 | 63.9 | 16.567 | 0.94 | 0.00 |
| 400 | 75.4 | 16.577 | 0.92 | 0.00 |
| 440 | 82.3 | 16.774 | 0.91 | 0.00 |
| 480 | 97.0 | 16.905 | 0.90 | 0.00 |
| 520 | 112.8 | 16.994 | 0.88 | 0.00 |
| 560 | 120.4 | 17.061 | 0.87 | 0.00 |
| 600 | 126.9 | 17.018 | 0.87 | 0.00 |
| 640 | 133.1 | 17.026 | 0.86 | 0.00 |
| 680 | 151.1 | 17.215 | 0.85 | 0.00 |
| 720 | 163.7 | 17.310 | 0.84 | 0.00 |
| 760 | 171.1 | 17.351 | 0.83 | 0.00 |
| 800 | 183.3 | 17.371 | 0.83 | 0.00 |
| 840 | 190.2 | 17.402 | 0.80 | 0.00 |
| 880 | 209.3 | 17.707 | 0.77 | 0.01 |
| 920 | 221.5 | 17.731 | 0.76 | 0.01 |
| 960 | 227.3 | 17.740 | 0.76 | 0.01 |
| 1000 | 249.0 | 17.778 | 0.75 | 0.01 |
| 1040 | 264.4 | 18.212 | 0.71 | 0.01 |
| 1080 | 283.7 | 18.196 | 0.70 | 0.01 |
| 1120 | 278.5 | 17.956 | 0.71 | 0.01 |
| 1160 | 299.2 | 17.860 | 0.69 | 0.01 |
| 1200 | 304.7 | 18.233 | 0.69 | 0.01 |
| 1240 | 335.7 | 18.771 | 0.61 | 0.03 |
| 1280 | 361.9 | 19.107 | 0.53 | 0.08 |
| 1320 | 389.1 | 19.240 | 0.44 | 0.13 |
| 1360 | 421.6 | 20.197 | 0.24 | 0.70 |
| 1400 | 437.7 | 20.666 | 0.14 | 1.31 |
| 1440 | 444.2 | 21.072 | 0.06 | 1.66 |
| 1480 | 478.7 | 21.258 | 0.02 | 3.73 |
| 1520 | 506.0 | 21.762 | 0.01 | 4.83 |
| 1560 | 500.0 | 21.798 | 0.01 | 5.58 |
| 1600 | 539.4 | 22.583 | 0.01 | 4.99 |

Another run, with the order's mean over the atoms, and the least move among the elements:

| T (K) | Enthalpy (meV/atom) | V (Å³/atom) | Mean order | Move |
| --- | --- | --- | --- | --- |
| 120 | 0.0 | 16.364 | 0.98 | 0.00 |
| 160 | 10.3 | 16.353 | 0.97 | 0.00 |
| 200 | 21.1 | 16.393 | 0.96 | 0.00 |
| 240 | 30.9 | 16.461 | 0.96 | 0.00 |
| 280 | 42.3 | 16.500 | 0.95 | 0.00 |
| 320 | 52.7 | 16.675 | 0.94 | 0.00 |
| 360 | 62.5 | 16.711 | 0.93 | 0.00 |
| 400 | 77.0 | 16.764 | 0.92 | 0.00 |
| 440 | 90.1 | 16.952 | 0.90 | 0.00 |
| 480 | 93.0 | 16.816 | 0.90 | 0.00 |
| 520 | 105.8 | 16.979 | 0.89 | 0.00 |
| 560 | 117.5 | 17.016 | 0.88 | 0.00 |
| 600 | 131.6 | 17.157 | 0.86 | 0.00 |
| 640 | 141.1 | 17.071 | 0.85 | 0.00 |
| 680 | 147.9 | 17.209 | 0.85 | 0.00 |
| 720 | 163.5 | 17.182 | 0.84 | 0.00 |
| 760 | 175.2 | 17.315 | 0.82 | 0.00 |
| 800 | 183.4 | 17.373 | 0.80 | 0.00 |
| 840 | 200.0 | 17.579 | 0.79 | 0.00 |
| 880 | 208.4 | 17.326 | 0.80 | 0.00 |
| 920 | 217.1 | 17.658 | 0.78 | 0.01 |
| 960 | 233.4 | 17.733 | 0.77 | 0.01 |
| 1000 | 240.3 | 17.938 | 0.78 | 0.01 |
| 1040 | 253.2 | 17.908 | 0.75 | 0.01 |
| 1080 | 250.8 | 17.693 | 0.76 | 0.01 |
| 1120 | 268.6 | 18.075 | 0.73 | 0.01 |
| 1160 | 294.2 | 17.994 | 0.71 | 0.01 |
| 1200 | 314.7 | 18.342 | 0.65 | 0.02 |
| 1240 | 328.5 | 18.727 | 0.59 | 0.03 |
| 1280 | 353.2 | 18.625 | 0.59 | 0.04 |
| 1320 | 366.2 | 19.045 | 0.56 | 0.06 |
| 1360 | 378.4 | 19.479 | 0.47 | 0.08 |
| 1400 | 399.5 | 19.583 | 0.39 | 0.18 |
| 1440 | 437.0 | 20.099 | 0.26 | 0.51 |
| 1480 | 447.0 | 20.328 | 0.18 | 0.91 |
| 1520 | 474.3 | 20.967 | 0.11 | 2.15 |
| 1560 | 501.9 | 21.671 | 0.04 | 4.00 |
| 1600 | 521.5 | 22.338 | 0.01 | 6.06 |
| 1640 | 544.0 | 22.715 | 0.00 | 6.18 |
| 1680 | 564.4 | 23.346 | 0.01 | 7.37 |
| 1720 | 572.7 | 23.440 | 0.01 | 10.71 |

Read in the same way, the runs give:

| Run | Order lost (K) | Flows (K) |
| --- | --- | --- |
| 1 | 1400 | 1480 |
| 2 | 1360 | 1440 |
| 3 | 1480 | 1520 |

Over 3 independent heating runs the order was lost at 1413 ± 35 K. That error is the runs' scatter, and leaves out the potential's own. It is the standard error of the mean, or half the step between rows if that is larger.

### The crystal beside its own melt

A second copy of the box was melted, and cooled to 1040 K. That melt and the crystal were each followed there for 8 ps at zero pressure. The enthalpy is from the crystal at rest. Errors are from five blocks, and are doubled, since blocks so short are correlated.

|  | Enthalpy (meV/atom) | V (Å³/atom) |
| --- | --- | --- |
| Crystal | 295.0 ± 9.2 | 18.065 ± 0.110 |
| Melt | 389.4 ± 11.3 | 20.406 ± 0.184 |

So the heat of melting at that temperature is 389.4 − 295.0 = 94 ± 15 meV per atom, and the volume changes by 20.406/18.065 − 1 = 13%. A melt that is thick at that temperature may not have had time to settle, which those errors leave out.

A surface takes away the barrier to melting, so such a melt was stacked on a slab of the crystal 27.0 Å thick, cut across the b axis where that leaves the least dipole. That gave 720 atoms, 43.4 Å long, with two interfaces of 317 Å². Copies settled for 4 ps at each temperature and then ran for 40 ps at zero pressure. Melting takes up heat and freezing gives it out, so the enthalpy shows which side grows. The table has it in meV per atom, from the mean of each run's first three values.

| Time (ps) | 830 K | 930 K | 1040 K | 1140 K | 1240 K | 1350 K |
| --- | --- | --- | --- | --- | --- | --- |
| 1 | 1.9 | -1.5 | -3.0 | -4.9 | 2.2 | -6.2 |
| 3 | -0.9 | 0.8 | 8.4 | -0.7 | -2.3 | 5.5 |
| 5 | -1.0 | 0.8 | -5.3 | 5.6 | 0.2 | 0.7 |
| 7 | -6.3 | 1.4 | 1.2 | 0.4 | 1.6 | 1.1 |
| 9 | -3.8 | 2.9 | 2.3 | 11.6 | 5.1 | 13.4 |
| 11 | -2.8 | -8.2 | 4.9 | 9.3 | 6.4 | 14.6 |
| 13 | -6.0 | -6.6 | 2.7 | 12.0 | 3.6 | 9.8 |
| 15 | -1.9 | -9.1 | -0.9 | 8.2 | 7.8 | 15.1 |
| 17 | -2.4 | -8.9 | 4.6 | 11.7 | 9.6 | 21.6 |
| 19 | -1.2 | -8.2 | 2.8 | 10.6 | 8.4 | 18.6 |
| 21 | -5.0 | -3.1 | 10.4 | 12.3 | 20.5 | 16.8 |
| 23 | -8.3 | -7.7 | 14.3 | 17.8 | 10.7 | 19.7 |
| 25 | -12.2 | -5.5 | 13.2 | 13.7 | 1.8 | 11.1 |
| 27 | -7.6 | -2.6 | 11.8 | 15.5 | 17.3 | 8.9 |
| 29 | -5.9 | -5.0 | 7.6 | 17.7 | 13.9 | 11.0 |
| 31 | -5.9 | -6.7 | 13.3 | 21.8 | 12.3 | 3.4 |
| 33 | -8.6 | -11.4 | 10.7 | 26.1 | 9.7 | 8.9 |
| 35 | -8.2 | -12.8 | 8.0 | 23.8 | 11.2 | 14.1 |
| 37 | -10.6 | -5.1 | 7.0 | 25.6 | 6.3 | 18.6 |
| 39 | -9.9 | -6.2 | 13.7 | 31.2 | 0.9 | 19.8 |

The mean of the last three values, over the heat of melting of 94 meV per atom, is the run's rise, which is about the share of the box that melted between those times. It misses what melted sooner, so it can be small in a hot run whose slab has gone. Its error is from the scatter between successive values, taken 1.6 times since they are correlated. The table also gives the share of each element's atoms in the slab that ended within 1.5 Å of where they began, and the share of the melt's atoms within 0.7 Å of the crystal's lattice, carried on beyond its faces, at the start and at the end. A run melts if its rise is over 6% and over twice its error. If instead no element kept 30% of its places, its slab counts as gone, by melting while it settled, provided that a colder run melted. Otherwise it has only left its places, as sliding would do too. It grows if half the melt ends on the lattice, or if the enthalpy fell by 6% and the share on the lattice rose by 10 points, since a cold melt also gives out heat by relaxing.

| T (K) | Rise (%) | F kept (%) | Ba kept (%) | Au kept (%) | Melt on the lattice (%) | Verdict |
| --- | --- | --- | --- | --- | --- | --- |
| 830 | -10 ± 3 | 82 | 99 | 100 | 6 to 12 | steady |
| 930 | -9 ± 4 | 67 | 93 | 94 | 5 to 9 | steady |
| 1040 | 10 ± 5 | 12 | 78 | 79 | 3 to 5 | steady |
| 1140 | 28 ± 4 | 5 | 8 | 17 | 4 to 1 | melts |
| 1240 | 7 ± 6 | 2 | 4 | 2 | 4 to 4 | slab gone |
| 1350 | 19 ± 6 | 0 | 2 | 0 | 4 to 4 | melts |

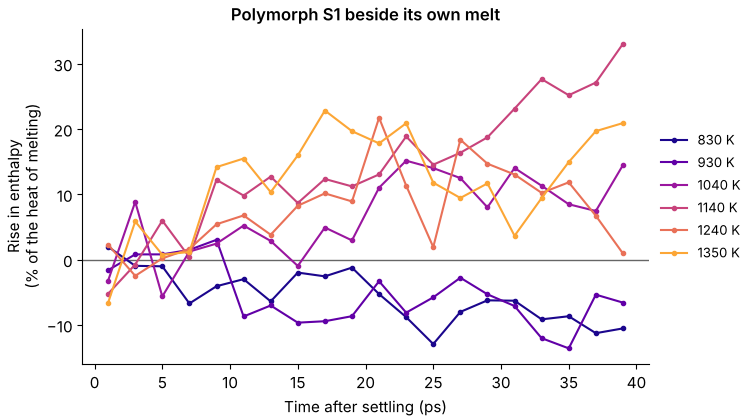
The enthalpy of a box of polymorph S1 and its melt against time, at 6 temperatures, from each run's start and as a share of the heat of melting. A rising line is melting, and a falling one is growth or a relaxing melt. A level line is a slab that neither melts nor grows, or one that has already gone. At 1240 K the slab had gone, but any rise from the run's start to its end is too small or too uncertain to show by itself that it melted.

Beside its own melt it melted from 1140 K, and at 1040 K did not clearly melt in 40 ps. It was never seen to grow, so the melting point may be well below 1140 K, and below runs in which the slab stood. A complex crystal grows far more slowly than it melts, and a slab this thin can melt a little below the bulk. This is melting to a liquid of the same composition, and a real sample may first split into other compounds, which takes longer than any of these runs.

### Runs at fixed temperatures

Independent runs began from the crystal at rest. Each settled for 10 ps and was measured for 20 ps at zero pressure, and then ran for 20 ps in its mean cell with a weak thermostat, so that the vibrations are undisturbed. The temperatures were chosen from the runs above. The enthalpy is measured from the crystal at rest, and errors are from five blocks.

| T set (K) | T found (K) | Enthalpy (meV/atom) | V (Å³/atom) | a (Å) | b (Å) | c (Å) | α (°) | β (°) | γ (°) |
| --- | --- | --- | --- | --- | --- | --- | --- | --- | --- |
| 300 | 297 | 78.3 ± 0.7 | 16.639 ± 0.016 | 5.475 ± 0.012 | 6.618 ± 0.009 | 9.737 ± 0.010 | 99.73 ± 0.15 | 106.56 ± 0.17 | 90.23 ± 0.07 |
| 450 | 457 | 122.0 ± 0.9 | 16.914 ± 0.009 | 5.462 ± 0.009 | 6.690 ± 0.009 | 9.807 ± 0.020 | 99.96 ± 0.10 | 106.29 ± 0.17 | 90.00 ± 0.12 |
| 625 | 623 | 167.9 ± 1.5 | 17.149 ± 0.032 | 5.518 ± 0.016 | 6.686 ± 0.009 | 9.853 ± 0.014 | 99.72 ± 0.08 | 106.43 ± 0.17 | 90.39 ± 0.10 |
| 800 | 784 | 214.5 ± 2.7 | 17.487 ± 0.043 | 5.509 ± 0.025 | 6.732 ± 0.028 | 9.993 ± 0.019 | 100.61 ± 0.13 | 105.93 ± 0.27 | 90.03 ± 0.11 |
| 950 | 957 | 265.8 ± 2.5 | 17.808 ± 0.083 | 5.578 ± 0.016 | 6.817 ± 0.025 | 9.922 ± 0.045 | 99.88 ± 0.52 | 106.30 ± 0.11 | 89.91 ± 0.18 |

A run that is still changing shows a drift. These are successive tenths of each measured stretch, as the enthalpy in meV per atom and V in Å³ per atom.

| Tenth | 300 K | 450 K | 625 K | 800 K | 950 K |
| --- | --- | --- | --- | --- | --- |
| 1 | 74.3, 16.638 | 117.5, 16.906 | 166.1, 17.047 | 211.1, 17.529 | 258.4, 17.780 |
| 2 | 76.9, 16.694 | 122.2, 16.974 | 159.5, 17.010 | 215.3, 17.505 | 266.1, 17.705 |
| 3 | 78.0, 16.584 | 119.3, 16.919 | 164.0, 17.073 | 215.8, 17.462 | 279.8, 17.870 |
| 4 | 79.1, 16.614 | 120.8, 16.892 | 169.1, 17.242 | 214.0, 17.472 | 265.4, 17.736 |
| 5 | 77.9, 16.684 | 124.8, 16.883 | 170.0, 17.217 | 219.3, 17.486 | 266.8, 17.607 |
| 6 | 79.3, 16.646 | 123.4, 16.919 | 167.7, 17.189 | 208.4, 17.361 | 251.7, 17.566 |
| 7 | 80.4, 16.613 | 123.9, 16.819 | 173.9, 17.163 | 202.0, 17.309 | 273.9, 18.059 |
| 8 | 80.1, 16.585 | 120.3, 16.970 | 168.4, 17.241 | 211.6, 17.473 | 267.1, 18.141 |
| 9 | 79.2, 16.695 | 122.9, 16.893 | 170.1, 17.197 | 225.9, 17.674 | 272.0, 17.858 |
| 10 | 77.9, 16.635 | 125.2, 16.969 | 170.5, 17.112 | 221.6, 17.600 | 257.0, 17.755 |

Straight lines were put through the runs at 300, 450, 625, 800 and 950 K. They take the two coldest runs, and further ones for as long as the framework stands, no element diffuses and the relaxed frame stays within 3 meV per atom of the coldest's (below). A line's slope is Σ (T − T̄) y / Σ (T − T̄)², where T is the temperature found and Σ (T − T̄)² = 271307 K². With y = ln V, the volume's expansion is 27.855/271307 = 103 ± 6 × 10⁻⁶/K. The same for a, b and c gives 28 ± 8, 40 ± 7 and 34 ± 11 × 10⁻⁶/K. With y the enthalpy in meV, the heat capacity is 77023/271307 = 0.2839 meV/K per atom, or 3.29 ± 0.04 k. The errors are from the blocks' errors, or from the points' scatter about the line where that is larger. These are means over that range with classical nuclei, and a classical harmonic crystal has exactly 3 k.

### Whether it survives

The last frame of each run was relaxed at 0 K, cell and all. A crystal that only vibrated returns to its starting energy, one that gathered defects ends above it, and an end below it is a lower structure or distortion that this box can hold. The framework counts as standing if the order's mean over the atoms is over 0.2 and some element's is over 0.3.

| T (K) | F order | Ba order | Au order | Mean order | Relaxed energy (meV/atom) | Relaxed V (Å³/atom) | Atoms off their sites |
| --- | --- | --- | --- | --- | --- | --- | --- |
| 300 | 0.92 | 0.97 | 0.98 | 0.93 | 0.0 | 16.229 | 0 |
| 450 | 0.86 | 0.96 | 0.96 | 0.89 | 0.0 | 16.227 | 0 |
| 625 | 0.80 | 0.95 | 0.95 | 0.85 | 0.0 | 16.229 | 0 |
| 800 | 0.75 | 0.93 | 0.94 | 0.81 | 0.0 | 16.230 | 0 |
| 950 | 0.70 | 0.92 | 0.92 | 0.76 | 0.0 | 16.228 | 0 |

The framework stood for 50 ps at 300, 450, 625, 800 and 950 K. Relaxed at 0 K, the last frame from 300, 450, 625, 800 and 950 K returned to the starting structure. No element's own diffusion was resolved while the framework stood.

### Thermal motion

The atoms' paths were followed over the last 40 ps of each run.

The mean squared displacement of F, in Å²:

| Time (ps) | 300 K | 450 K | 625 K | 800 K | 950 K |
| --- | --- | --- | --- | --- | --- |
| 0.05 | 0.057 | 0.089 | 0.121 | 0.156 | 0.188 |
| 0.10 | 0.095 | 0.152 | 0.213 | 0.281 | 0.347 |
| 0.15 | 0.106 | 0.171 | 0.245 | 0.334 | 0.422 |
| 0.25 | 0.113 | 0.194 | 0.282 | 0.402 | 0.531 |
| 0.45 | 0.116 | 0.193 | 0.283 | 0.412 | 0.562 |
| 0.75 | 0.097 | 0.161 | 0.237 | 0.338 | 0.468 |
| 1.35 | 0.109 | 0.182 | 0.259 | 0.364 | 0.486 |
| 2.30 | 0.101 | 0.170 | 0.241 | 0.345 | 0.469 |
| 4.00 | 0.105 | 0.172 | 0.237 | 0.351 | 0.491 |
| 6.00 | 0.098 | 0.164 | 0.245 | 0.348 | 0.481 |
| 8.00 | 0.102 | 0.165 | 0.245 | 0.354 | 0.480 |
| 10.00 | 0.098 | 0.174 | 0.237 | 0.342 | 0.478 |
| 12.00 | 0.103 | 0.169 | 0.237 | 0.360 | 0.481 |
| 14.00 | 0.103 | 0.157 | 0.244 | 0.351 | 0.505 |
| 16.00 | 0.102 | 0.163 | 0.248 | 0.347 | 0.488 |

The mean squared displacement of Ba, in Å²:

| Time (ps) | 300 K | 450 K | 625 K | 800 K | 950 K |
| --- | --- | --- | --- | --- | --- |
| 0.05 | 0.013 | 0.019 | 0.027 | 0.034 | 0.040 |
| 0.10 | 0.039 | 0.059 | 0.081 | 0.106 | 0.125 |
| 0.15 | 0.060 | 0.092 | 0.129 | 0.171 | 0.204 |
| 0.25 | 0.068 | 0.105 | 0.153 | 0.212 | 0.266 |
| 0.45 | 0.052 | 0.077 | 0.122 | 0.168 | 0.223 |
| 0.75 | 0.051 | 0.080 | 0.124 | 0.161 | 0.212 |
| 1.35 | 0.053 | 0.082 | 0.120 | 0.164 | 0.210 |
| 2.30 | 0.048 | 0.078 | 0.115 | 0.162 | 0.209 |
| 4.00 | 0.053 | 0.079 | 0.112 | 0.158 | 0.209 |
| 6.00 | 0.049 | 0.070 | 0.118 | 0.156 | 0.203 |
| 8.00 | 0.052 | 0.076 | 0.118 | 0.152 | 0.211 |
| 10.00 | 0.048 | 0.080 | 0.118 | 0.164 | 0.208 |
| 12.00 | 0.053 | 0.073 | 0.119 | 0.152 | 0.206 |
| 14.00 | 0.051 | 0.076 | 0.117 | 0.152 | 0.206 |
| 16.00 | 0.051 | 0.076 | 0.116 | 0.156 | 0.196 |

The mean squared displacement of Au, in Å²:

| Time (ps) | 300 K | 450 K | 625 K | 800 K | 950 K |
| --- | --- | --- | --- | --- | --- |
| 0.05 | 0.008 | 0.013 | 0.017 | 0.022 | 0.026 |
| 0.10 | 0.027 | 0.043 | 0.055 | 0.074 | 0.086 |
| 0.15 | 0.051 | 0.082 | 0.104 | 0.143 | 0.166 |
| 0.25 | 0.091 | 0.150 | 0.194 | 0.273 | 0.328 |
| 0.45 | 0.078 | 0.136 | 0.189 | 0.294 | 0.400 |
| 0.75 | 0.047 | 0.084 | 0.117 | 0.181 | 0.251 |
| 1.35 | 0.073 | 0.127 | 0.163 | 0.225 | 0.287 |
| 2.30 | 0.062 | 0.107 | 0.133 | 0.196 | 0.255 |
| 4.00 | 0.065 | 0.104 | 0.131 | 0.203 | 0.277 |
| 6.00 | 0.057 | 0.101 | 0.139 | 0.203 | 0.265 |
| 8.00 | 0.062 | 0.105 | 0.137 | 0.207 | 0.251 |
| 10.00 | 0.059 | 0.102 | 0.136 | 0.208 | 0.260 |
| 12.00 | 0.063 | 0.106 | 0.139 | 0.209 | 0.273 |
| 14.00 | 0.064 | 0.091 | 0.138 | 0.207 | 0.280 |
| 16.00 | 0.061 | 0.098 | 0.146 | 0.206 | 0.264 |

U is the variance of an atom's position along one direction, for the atoms that kept to one site, with their mean position over each picosecond within 1 Å of it, and B = 8π²U is the thermal factor that diffraction would measure. Their errors are from the scatter among copies of one site, and from how far the run was off its temperature, and are doubled, since the copies don't move independently. The counts and the furthest move compare an atom's mean position in the last picosecond with that in the first, so they leave out vibration and fast turning. D is a sixth of the slope of the mean squared displacement, between a tenth and four tenths of the run. It is resolved if it's over three times its error, from resampling the atoms, and ten atoms went beyond 2 Å, or if it's over twice its error and five went beyond 6 Å. The element then diffuses if two went beyond 6 Å, and otherwise D is an upper limit. Short of that, it changes place if any atom went beyond 2 Å, and strays if over a quarter of its atoms didn't keep to one site. Otherwise it vibrates, off its site if half its atoms ended over 0.5 Å from any.

| T (K) | Element | Atoms | Kept one site | Median from a site (Å) | U (Å²) | B (Å²) | Over 2 Å | Over 6 Å | Furthest (Å) | D (cm²/s) | Verdict |
| --- | --- | --- | --- | --- | --- | --- | --- | --- | --- | --- | --- |
| 300 | F | 168 | 168 | 0.04 | 0.0166 ± 0.0004 | 1.31 ± 0.03 | 0 | 0 | 0.1 | not resolved | vibrates |
| 300 | Ba | 48 | 48 | 0.02 | 0.0084 ± 0.0002 | 0.66 ± 0.02 | 0 | 0 | 0.1 | not resolved | vibrates |
| 300 | Au | 24 | 24 | 0.03 | 0.0100 ± 0.0004 | 0.79 ± 0.03 | 0 | 0 | 0.1 | not resolved | vibrates |
| 450 | F | 168 | 168 | 0.05 | 0.0278 ± 0.0009 | 2.19 ± 0.07 | 0 | 0 | 0.2 | not resolved | vibrates |
| 450 | Ba | 48 | 48 | 0.04 | 0.0127 ± 0.0004 | 1.00 ± 0.03 | 0 | 0 | 0.1 | not resolved | vibrates |
| 450 | Au | 24 | 24 | 0.05 | 0.0169 ± 0.0009 | 1.34 ± 0.07 | 0 | 0 | 0.1 | not resolved | vibrates |
| 625 | F | 168 | 168 | 0.07 | 0.0408 ± 0.0005 | 3.22 ± 0.04 | 0 | 0 | 0.3 | not resolved | vibrates |
| 625 | Ba | 48 | 48 | 0.05 | 0.0193 ± 0.0003 | 1.53 ± 0.02 | 0 | 0 | 0.1 | not resolved | vibrates |
| 625 | Au | 24 | 24 | 0.06 | 0.0230 ± 0.0010 | 1.81 ± 0.08 | 0 | 0 | 0.1 | not resolved | vibrates |
| 800 | F | 168 | 168 | 0.10 | 0.0586 ± 0.0024 | 4.63 ± 0.19 | 0 | 0 | 0.4 | not resolved | vibrates |
| 800 | Ba | 48 | 48 | 0.06 | 0.0265 ± 0.0012 | 2.10 ± 0.09 | 0 | 0 | 0.2 | not resolved | vibrates |
| 800 | Au | 24 | 24 | 0.06 | 0.0344 ± 0.0017 | 2.72 ± 0.13 | 0 | 0 | 0.2 | not resolved | vibrates |
| 950 | F | 168 | 167 | 0.12 | 0.0793 ± 0.0015 | 6.26 ± 0.12 | 0 | 0 | 0.5 | not resolved | vibrates |
| 950 | Ba | 48 | 48 | 0.09 | 0.0344 ± 0.0008 | 2.72 ± 0.06 | 0 | 0 | 0.2 | not resolved | vibrates |
| 950 | Au | 24 | 24 | 0.08 | 0.0453 ± 0.0021 | 3.58 ± 0.17 | 0 | 0 | 0.2 | not resolved | vibrates |

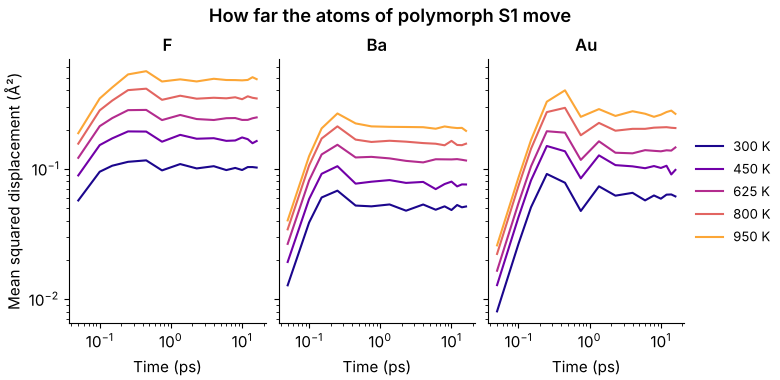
Each element's mean squared displacement against time in polymorph S1, with no defects put in. A level line is bounded motion, such as vibration or a group's turning, and one that keeps rising is hopping, diffusion or the sliding of layers or chains.

### Radial distributions

g(r) is the density of one element's atoms at a distance r from another's, over their mean density. It was gathered in the mean cell in steps of 0.05 Å, and is printed in steps of 0.1 Å from the first that isn't empty.

At 300 K:

| r (Å) | F–F | F–Ba | F–Au | Ba–Ba | Ba–Au | Au–Au |
| --- | --- | --- | --- | --- | --- | --- |
| 1.85 | 0 | 0 | 5.80 | 0 | 0 | 0 |
| 1.95 | 0 | 0 | 14.23 | 0 | 0 | 0 |
| 2.05 | 0 | 0 | 0.45 | 0 | 0 | 0 |
| 2.15 | 0 | 0 | 0 | 0 | 0 | 0 |
| 2.25 | 0 | 0 | 0 | 0 | 0 | 0 |
| 2.35 | 0 | 0.08 | 0 | 0 | 0 | 0 |
| 2.45 | 0.07 | 1.23 | 0 | 0 | 0 | 0 |
| 2.55 | 0.56 | 4.24 | 0 | 0 | 0 | 0 |
| 2.65 | 1.62 | 5.13 | 0.01 | 0 | 0 | 0 |
| 2.75 | 2.34 | 4.50 | 0.10 | 0 | 0 | 0 |
| 2.85 | 2.61 | 3.75 | 0.33 | 0 | 0 | 0 |
| 2.95 | 2.37 | 2.86 | 0.90 | 0 | 0 | 0 |
| 3.05 | 1.80 | 1.60 | 1.43 | 0 | 0 | 0 |
| 3.15 | 1.40 | 0.84 | 1.69 | 0 | 0 | 0 |
| 3.25 | 1.28 | 0.29 | 1.44 | 0 | 0 | 0 |
| 3.35 | 1.31 | 0.11 | 0.97 | 0 | 0 | 0 |
| 3.45 | 1.19 | 0.04 | 0.80 | 0 | 0 | 0 |
| 3.55 | 0.94 | 0.01 | 0.82 | 0 | 0 | 0 |
| 3.65 | 0.69 | 0.01 | 0.82 | 0.02 | 0.05 | 0 |
| 3.75 | 0.63 | 0.03 | 0.62 | 0.29 | 0.27 | 0 |
| 3.85 | 0.93 | 0.11 | 0.34 | 1.44 | 1.38 | 0.06 |
| 3.95 | 0.61 | 0.24 | 0.22 | 3.25 | 3.07 | 0.55 |
| 4.05 | 0.68 | 0.34 | 0.32 | 3.44 | 3.74 | 2.28 |
| 4.15 | 0.87 | 0.34 | 0.69 | 3.75 | 4.48 | 4.93 |
| 4.25 | 0.92 | 0.36 | 1.20 | 5.46 | 4.68 | 6.99 |
| 4.35 | 0.89 | 0.55 | 1.63 | 5.75 | 3.18 | 6.93 |
| 4.45 | 0.77 | 0.91 | 1.70 | 4.06 | 1.50 | 4.40 |
| 4.55 | 0.79 | 1.40 | 1.41 | 1.70 | 0.45 | 1.95 |
| 4.65 | 0.92 | 1.59 | 1.32 | 0.37 | 0.09 | 0.49 |
| 4.75 | 1.13 | 1.47 | 1.55 | 0.07 | 0.05 | 0.12 |
| 4.85 | 1.29 | 1.16 | 1.56 | 0 | 0.14 | 0 |
| 4.95 | 1.27 | 0.81 | 1.21 | 0 | 0.40 | 0 |
| 5.05 | 1.17 | 0.73 | 0.85 | 0.01 | 0.89 | 0 |
| 5.15 | 1.01 | 0.90 | 0.57 | 0.07 | 1.17 | 0.03 |
| 5.25 | 0.94 | 1.38 | 0.53 | 0.34 | 1.03 | 0.49 |
| 5.35 | 1.01 | 1.76 | 0.74 | 0.91 | 0.75 | 1.69 |
| 5.45 | 1.05 | 1.91 | 0.95 | 1.26 | 0.37 | 3.11 |
| 5.55 | 0.99 | 1.63 | 0.94 | 1.11 | 0.10 | 2.31 |
| 5.65 | 0.79 | 1.21 | 0.82 | 0.52 | 0.03 | 0.96 |
| 5.75 | 0.62 | 0.90 | 0.75 | 0.16 | 0.09 | 0.19 |
| 5.85 | 0.61 | 0.79 | 0.85 | 0.03 | 0.33 | 0.05 |
| 5.95 | 0.78 | 0.82 | 1.07 | 0 | 0.66 | 0 |

At 450 K:

| r (Å) | F–F | F–Ba | F–Au | Ba–Ba | Ba–Au | Au–Au |
| --- | --- | --- | --- | --- | --- | --- |
| 1.75 | 0 | 0 | 0.03 | 0 | 0 | 0 |
| 1.85 | 0 | 0 | 6.26 | 0 | 0 | 0 |
| 1.95 | 0 | 0 | 13.69 | 0 | 0 | 0 |
| 2.05 | 0 | 0 | 0.82 | 0 | 0 | 0 |
| 2.15 | 0 | 0 | 0 | 0 | 0 | 0 |
| 2.25 | 0 | 0 | 0 | 0 | 0 | 0 |
| 2.35 | 0.03 | 0.23 | 0 | 0 | 0 | 0 |
| 2.45 | 0.17 | 1.56 | 0 | 0 | 0 | 0 |
| 2.55 | 0.75 | 3.90 | 0.01 | 0 | 0 | 0 |
| 2.65 | 1.61 | 4.86 | 0.04 | 0 | 0 | 0 |
| 2.75 | 2.17 | 4.41 | 0.14 | 0 | 0 | 0 |
| 2.85 | 2.23 | 3.60 | 0.37 | 0 | 0 | 0 |
| 2.95 | 2.17 | 2.55 | 0.75 | 0 | 0 | 0 |
| 3.05 | 1.86 | 1.73 | 1.10 | 0 | 0 | 0 |
| 3.15 | 1.52 | 1.00 | 1.37 | 0 | 0 | 0 |
| 3.25 | 1.41 | 0.54 | 1.28 | 0 | 0 | 0 |
| 3.35 | 1.27 | 0.25 | 1.14 | 0 | 0 | 0 |
| 3.45 | 1.12 | 0.13 | 0.94 | 0 | 0 | 0 |
| 3.55 | 0.95 | 0.06 | 0.88 | 0.01 | 0 | 0 |
| 3.65 | 0.77 | 0.03 | 0.83 | 0.08 | 0.05 | 0 |
| 3.75 | 0.80 | 0.04 | 0.65 | 0.44 | 0.36 | 0.08 |
| 3.85 | 1.01 | 0.09 | 0.52 | 1.66 | 1.36 | 0.18 |
| 3.95 | 0.68 | 0.18 | 0.43 | 2.91 | 2.58 | 1.06 |
| 4.05 | 0.67 | 0.28 | 0.56 | 3.21 | 3.41 | 2.21 |
| 4.15 | 0.77 | 0.36 | 0.78 | 3.68 | 4.19 | 4.19 |
| 4.25 | 0.81 | 0.46 | 1.14 | 4.75 | 4.37 | 5.95 |
| 4.35 | 0.83 | 0.64 | 1.43 | 5.22 | 3.39 | 5.76 |
| 4.45 | 0.79 | 0.91 | 1.50 | 4.05 | 1.93 | 4.90 |
| 4.55 | 0.85 | 1.27 | 1.45 | 2.46 | 0.88 | 2.71 |
| 4.65 | 0.96 | 1.45 | 1.39 | 0.99 | 0.35 | 1.19 |
| 4.75 | 1.09 | 1.42 | 1.41 | 0.27 | 0.12 | 0.45 |
| 4.85 | 1.20 | 1.17 | 1.39 | 0.07 | 0.13 | 0.15 |
| 4.95 | 1.22 | 0.91 | 1.16 | 0.01 | 0.30 | 0.03 |
| 5.05 | 1.15 | 0.80 | 0.91 | 0.05 | 0.59 | 0.03 |
| 5.15 | 1.08 | 0.91 | 0.74 | 0.21 | 0.84 | 0.30 |
| 5.25 | 1.04 | 1.14 | 0.66 | 0.50 | 1.03 | 1.01 |
| 5.35 | 1.03 | 1.50 | 0.70 | 0.86 | 0.86 | 1.75 |
| 5.45 | 0.98 | 1.67 | 0.84 | 1.09 | 0.62 | 2.39 |
| 5.55 | 0.94 | 1.58 | 0.86 | 0.98 | 0.30 | 1.90 |
| 5.65 | 0.84 | 1.37 | 0.93 | 0.51 | 0.19 | 1.19 |
| 5.75 | 0.75 | 1.16 | 0.88 | 0.21 | 0.14 | 0.39 |
| 5.85 | 0.74 | 0.98 | 0.83 | 0.07 | 0.28 | 0.07 |
| 5.95 | 0.87 | 0.90 | 0.93 | 0.02 | 0.49 | 0.01 |

At 625 K:

| r (Å) | F–F | F–Ba | F–Au | Ba–Ba | Ba–Au | Au–Au |
| --- | --- | --- | --- | --- | --- | --- |
| 1.75 | 0 | 0 | 0.08 | 0 | 0 | 0 |
| 1.85 | 0 | 0 | 6.93 | 0 | 0 | 0 |
| 1.95 | 0 | 0 | 12.35 | 0 | 0 | 0 |
| 2.05 | 0 | 0 | 1.65 | 0 | 0 | 0 |
| 2.15 | 0 | 0 | 0.02 | 0 | 0 | 0 |
| 2.25 | 0.01 | 0.02 | 0 | 0 | 0 | 0 |
| 2.35 | 0.05 | 0.44 | 0 | 0 | 0 | 0 |
| 2.45 | 0.28 | 1.98 | 0 | 0 | 0 | 0 |
| 2.55 | 0.81 | 3.78 | 0.02 | 0 | 0 | 0 |
| 2.65 | 1.51 | 4.46 | 0.09 | 0 | 0 | 0 |
| 2.75 | 2.01 | 4.15 | 0.21 | 0 | 0 | 0 |
| 2.85 | 2.19 | 3.30 | 0.41 | 0 | 0 | 0 |
| 2.95 | 2.08 | 2.46 | 0.76 | 0 | 0 | 0 |
| 3.05 | 1.86 | 1.68 | 0.95 | 0 | 0 | 0 |
| 3.15 | 1.62 | 1.10 | 1.05 | 0 | 0 | 0 |
| 3.25 | 1.43 | 0.75 | 1.19 | 0 | 0 | 0 |
| 3.35 | 1.23 | 0.41 | 1.11 | 0 | 0 | 0 |
| 3.45 | 1.08 | 0.25 | 0.99 | 0 | 0 | 0.02 |
| 3.55 | 0.92 | 0.13 | 0.95 | 0.02 | 0.03 | 0 |
| 3.65 | 0.80 | 0.09 | 0.86 | 0.14 | 0.15 | 0.07 |
| 3.75 | 0.89 | 0.09 | 0.78 | 0.53 | 0.66 | 0.10 |
| 3.85 | 1.02 | 0.12 | 0.63 | 1.39 | 1.26 | 0.58 |
| 3.95 | 0.77 | 0.20 | 0.58 | 2.56 | 2.30 | 1.13 |
| 4.05 | 0.67 | 0.27 | 0.61 | 3.31 | 2.87 | 2.71 |
| 4.15 | 0.73 | 0.37 | 0.80 | 3.94 | 3.90 | 4.00 |
| 4.25 | 0.77 | 0.46 | 0.99 | 4.41 | 3.94 | 4.88 |
| 4.35 | 0.82 | 0.63 | 1.23 | 4.85 | 3.23 | 5.08 |
| 4.45 | 0.83 | 0.83 | 1.35 | 4.08 | 2.40 | 4.16 |
| 4.55 | 0.89 | 1.11 | 1.37 | 2.65 | 1.35 | 2.95 |
| 4.65 | 0.99 | 1.27 | 1.38 | 1.39 | 0.58 | 1.79 |
| 4.75 | 1.07 | 1.31 | 1.37 | 0.54 | 0.34 | 1.01 |
| 4.85 | 1.14 | 1.19 | 1.37 | 0.15 | 0.25 | 0.35 |
| 4.95 | 1.14 | 1.06 | 1.21 | 0.04 | 0.36 | 0.19 |
| 5.05 | 1.13 | 0.98 | 1.02 | 0.05 | 0.62 | 0.15 |
| 5.15 | 1.09 | 1.05 | 0.82 | 0.16 | 0.81 | 0.29 |
| 5.25 | 1.05 | 1.24 | 0.73 | 0.40 | 0.85 | 0.63 |
| 5.35 | 1.02 | 1.45 | 0.76 | 0.67 | 0.85 | 1.32 |
| 5.45 | 1.00 | 1.54 | 0.83 | 0.90 | 0.55 | 1.93 |
| 5.55 | 0.93 | 1.47 | 0.91 | 0.93 | 0.37 | 1.89 |
| 5.65 | 0.90 | 1.30 | 0.93 | 0.67 | 0.24 | 1.52 |
| 5.75 | 0.82 | 1.12 | 0.92 | 0.38 | 0.22 | 0.73 |
| 5.85 | 0.83 | 0.98 | 0.92 | 0.22 | 0.27 | 0.47 |
| 5.95 | 0.90 | 0.91 | 0.93 | 0.09 | 0.40 | 0.08 |

At 800 K:

| r (Å) | F–F | F–Ba | F–Au | Ba–Ba | Ba–Au | Au–Au |
| --- | --- | --- | --- | --- | --- | --- |
| 1.75 | 0 | 0 | 0.17 | 0 | 0 | 0 |
| 1.85 | 0 | 0 | 6.77 | 0 | 0 | 0 |
| 1.95 | 0 | 0 | 11.79 | 0 | 0 | 0 |
| 2.05 | 0 | 0 | 2.45 | 0 | 0 | 0 |
| 2.15 | 0 | 0.01 | 0.18 | 0 | 0 | 0 |
| 2.25 | 0.01 | 0.08 | 0 | 0 | 0 | 0 |
| 2.35 | 0.10 | 0.70 | 0 | 0 | 0 | 0 |
| 2.45 | 0.41 | 2.21 | 0.01 | 0 | 0 | 0 |
| 2.55 | 0.91 | 3.57 | 0.03 | 0 | 0 | 0 |
| 2.65 | 1.51 | 4.19 | 0.14 | 0 | 0 | 0 |
| 2.75 | 1.82 | 3.80 | 0.27 | 0 | 0 | 0 |
| 2.85 | 1.99 | 3.16 | 0.44 | 0 | 0 | 0 |
| 2.95 | 1.94 | 2.41 | 0.59 | 0 | 0 | 0 |
| 3.05 | 1.76 | 1.73 | 0.74 | 0 | 0 | 0 |
| 3.15 | 1.62 | 1.19 | 0.94 | 0 | 0 | 0 |
| 3.25 | 1.48 | 0.84 | 0.92 | 0 | 0 | 0 |
| 3.35 | 1.24 | 0.52 | 1.01 | 0 | 0 | 0 |
| 3.45 | 1.11 | 0.34 | 0.93 | 0.01 | 0 | 0 |
| 3.55 | 1.00 | 0.24 | 0.91 | 0.04 | 0.06 | 0.05 |
| 3.65 | 0.89 | 0.16 | 0.88 | 0.15 | 0.21 | 0.10 |
| 3.75 | 0.96 | 0.15 | 0.88 | 0.61 | 0.62 | 0.29 |
| 3.85 | 1.05 | 0.16 | 0.84 | 1.49 | 1.32 | 1.01 |
| 3.95 | 0.85 | 0.20 | 0.88 | 2.36 | 2.10 | 1.78 |
| 4.05 | 0.72 | 0.27 | 0.80 | 3.21 | 2.86 | 2.35 |
| 4.15 | 0.67 | 0.38 | 0.93 | 3.85 | 3.03 | 3.86 |
| 4.25 | 0.73 | 0.50 | 1.07 | 4.09 | 3.34 | 4.20 |
| 4.35 | 0.74 | 0.65 | 1.13 | 4.35 | 3.31 | 4.21 |
| 4.45 | 0.82 | 0.81 | 1.21 | 4.07 | 2.54 | 3.61 |
| 4.55 | 0.90 | 0.98 | 1.30 | 2.91 | 1.68 | 2.94 |
| 4.65 | 0.98 | 1.16 | 1.27 | 1.74 | 1.00 | 2.26 |
| 4.75 | 1.04 | 1.24 | 1.34 | 0.81 | 0.59 | 1.37 |
| 4.85 | 1.08 | 1.17 | 1.29 | 0.39 | 0.39 | 0.79 |
| 4.95 | 1.11 | 1.08 | 1.14 | 0.22 | 0.36 | 0.49 |
| 5.05 | 1.14 | 1.04 | 1.05 | 0.17 | 0.44 | 0.34 |
| 5.15 | 1.11 | 1.09 | 0.87 | 0.26 | 0.56 | 0.46 |
| 5.25 | 1.08 | 1.13 | 0.80 | 0.46 | 0.64 | 0.74 |
| 5.35 | 1.05 | 1.32 | 0.80 | 0.70 | 0.76 | 1.48 |
| 5.45 | 1.03 | 1.41 | 0.81 | 0.76 | 0.75 | 1.73 |
| 5.55 | 0.98 | 1.43 | 0.90 | 0.78 | 0.55 | 1.75 |
| 5.65 | 0.91 | 1.33 | 0.89 | 0.61 | 0.45 | 1.22 |
| 5.75 | 0.89 | 1.22 | 0.96 | 0.40 | 0.29 | 0.86 |
| 5.85 | 0.88 | 1.06 | 0.95 | 0.27 | 0.31 | 0.38 |
| 5.95 | 0.93 | 0.96 | 0.95 | 0.12 | 0.33 | 0.28 |

At 950 K:

| r (Å) | F–F | F–Ba | F–Au | Ba–Ba | Ba–Au | Au–Au |
| --- | --- | --- | --- | --- | --- | --- |
| 1.75 | 0 | 0 | 0.27 | 0 | 0 | 0 |
| 1.85 | 0 | 0 | 6.98 | 0 | 0 | 0 |
| 1.95 | 0 | 0 | 11.35 | 0 | 0 | 0 |
| 2.05 | 0 | 0 | 2.86 | 0 | 0 | 0 |
| 2.15 | 0.01 | 0.01 | 0.24 | 0 | 0 | 0 |
| 2.25 | 0.03 | 0.15 | 0.01 | 0 | 0 | 0 |
| 2.35 | 0.13 | 0.84 | 0 | 0 | 0 | 0 |
| 2.45 | 0.43 | 2.27 | 0.01 | 0 | 0 | 0 |
| 2.55 | 0.88 | 3.46 | 0.06 | 0 | 0 | 0 |
| 2.65 | 1.49 | 3.88 | 0.14 | 0 | 0 | 0 |
| 2.75 | 1.82 | 3.67 | 0.27 | 0 | 0 | 0 |
| 2.85 | 1.94 | 3.05 | 0.40 | 0 | 0 | 0 |
| 2.95 | 1.84 | 2.38 | 0.59 | 0 | 0 | 0 |
| 3.05 | 1.75 | 1.69 | 0.78 | 0 | 0 | 0 |
| 3.15 | 1.61 | 1.23 | 0.85 | 0 | 0 | 0 |
| 3.25 | 1.41 | 0.88 | 0.92 | 0 | 0 | 0 |
| 3.35 | 1.27 | 0.60 | 0.97 | 0 | 0 | 0 |
| 3.45 | 1.17 | 0.46 | 0.99 | 0 | 0 | 0 |
| 3.55 | 1.00 | 0.32 | 0.97 | 0.07 | 0.07 | 0.09 |
| 3.65 | 0.87 | 0.23 | 0.92 | 0.26 | 0.17 | 0.16 |
| 3.75 | 0.98 | 0.21 | 0.93 | 0.67 | 0.70 | 0.47 |
| 3.85 | 1.10 | 0.20 | 0.87 | 1.35 | 1.22 | 0.86 |
| 3.95 | 0.86 | 0.23 | 0.84 | 2.39 | 1.91 | 1.62 |
| 4.05 | 0.74 | 0.28 | 0.82 | 2.76 | 2.82 | 2.00 |
| 4.15 | 0.68 | 0.38 | 0.85 | 3.33 | 2.93 | 3.14 |
| 4.25 | 0.73 | 0.48 | 0.93 | 3.90 | 3.38 | 3.71 |
| 4.35 | 0.75 | 0.68 | 0.97 | 4.10 | 3.22 | 3.54 |
| 4.45 | 0.84 | 0.78 | 1.19 | 3.67 | 2.58 | 3.78 |
| 4.55 | 0.89 | 0.93 | 1.26 | 3.17 | 1.78 | 2.89 |
| 4.65 | 0.96 | 1.07 | 1.30 | 2.32 | 1.33 | 2.50 |
| 4.75 | 1.04 | 1.14 | 1.26 | 1.27 | 0.75 | 1.67 |
| 4.85 | 1.07 | 1.20 | 1.25 | 0.68 | 0.52 | 1.15 |
| 4.95 | 1.10 | 1.10 | 1.21 | 0.37 | 0.48 | 1.01 |
| 5.05 | 1.13 | 1.10 | 1.10 | 0.22 | 0.51 | 0.49 |
| 5.15 | 1.10 | 1.12 | 0.98 | 0.21 | 0.65 | 0.67 |
| 5.25 | 1.07 | 1.18 | 0.90 | 0.39 | 0.59 | 0.86 |
| 5.35 | 1.05 | 1.30 | 0.88 | 0.57 | 0.74 | 0.88 |
| 5.45 | 1.01 | 1.36 | 0.89 | 0.65 | 0.67 | 1.38 |
| 5.55 | 0.97 | 1.35 | 0.89 | 0.66 | 0.52 | 1.43 |
| 5.65 | 0.94 | 1.27 | 0.90 | 0.64 | 0.45 | 1.41 |
| 5.75 | 0.94 | 1.23 | 0.89 | 0.52 | 0.42 | 1.09 |
| 5.85 | 0.92 | 1.08 | 0.91 | 0.36 | 0.40 | 0.75 |
| 5.95 | 0.95 | 1.00 | 0.91 | 0.22 | 0.39 | 0.53 |

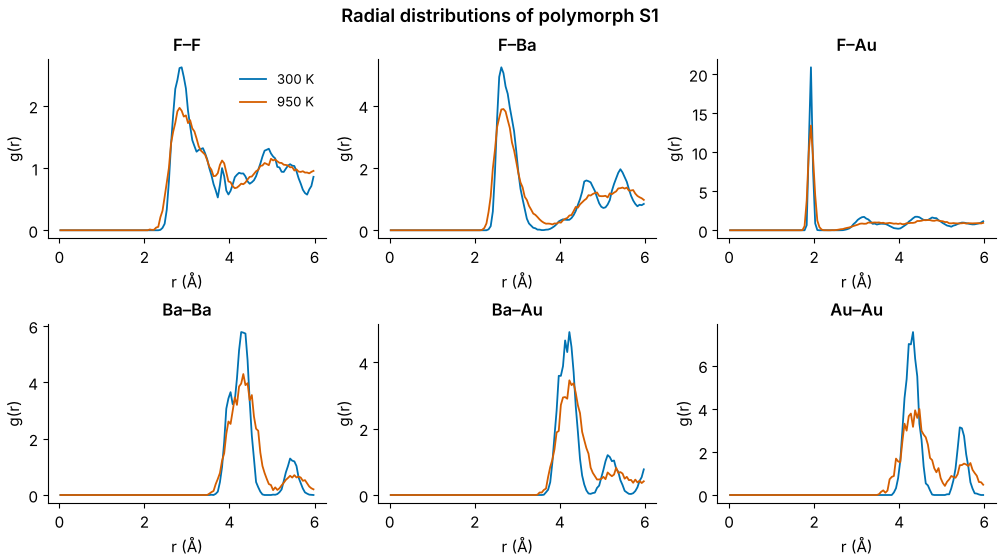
The radial distribution of each pair of elements in polymorph S1, at 300 and 950 K.

The number of neighbours is the integral of 4πr²ρ g(r) out to the minimum after the first peak, on the finer steps. A peak under 0.8 doesn't count, and a pair is left out unless g(r), smoothed, then falls to under 1 and under 0.6 of the peak within the range gathered.

| T (K) | Pair | Peak (Å) | Height | Minimum (Å) | Of the second round the first | Of the first round the second |
| --- | --- | --- | --- | --- | --- | --- |
| 300 | F–F | 2.88 | 2.6 | 4.00 | 10.64 | 10.64 |
| 450 | F–F | 2.78 | 2.3 | 4.05 | 10.92 | 10.92 |
| 625 | F–F | 2.88 | 2.2 | 4.10 | 11.12 | 11.12 |
| 800 | F–F | 2.88 | 2.0 | 4.15 | 11.34 | 11.34 |
| 950 | F–F | 2.83 | 2.0 | 4.20 | 11.47 | 11.47 |
| 300 | F–Ba | 2.62 | 5.2 | 3.60 | 2.86 | 10.00 |
| 450 | F–Ba | 2.68 | 4.9 | 3.70 | 2.86 | 10.00 |
| 625 | F–Ba | 2.73 | 4.5 | 3.70 | 2.85 | 9.99 |
| 800 | F–Ba | 2.62 | 4.2 | 3.75 | 2.85 | 9.98 |
| 950 | F–Ba | 2.68 | 3.9 | 3.85 | 2.86 | 10.01 |
| 300 | F–Au | 1.93 | 20.9 | 2.25 | 0.57 | 4.00 |
| 450 | F–Au | 1.93 | 18.9 | 2.30 | 0.57 | 4.00 |
| 625 | F–Au | 1.93 | 15.2 | 2.30 | 0.57 | 4.00 |
| 800 | F–Au | 1.93 | 14.5 | 2.35 | 0.57 | 4.00 |
| 950 | F–Au | 1.93 | 13.4 | 2.35 | 0.57 | 4.00 |
| 300 | Ba–Ba | 4.28 | 5.8 | 4.95 | 8.00 | 8.00 |
| 450 | Ba–Ba | 4.33 | 5.3 | 5.00 | 8.00 | 8.00 |
| 625 | Ba–Ba | 4.33 | 5.0 | 5.00 | 8.00 | 8.00 |
| 800 | Ba–Ba | 4.42 | 4.4 | 5.05 | 8.02 | 8.02 |
| 950 | Ba–Ba | 4.33 | 4.3 | 5.15 | 8.07 | 8.07 |
| 300 | Ba–Au | 4.23 | 4.9 | 4.75 | 3.00 | 6.00 |
| 450 | Ba–Au | 4.23 | 4.6 | 4.80 | 3.00 | 6.01 |
| 625 | Ba–Au | 4.23 | 4.1 | 4.85 | 3.01 | 6.03 |
| 800 | Ba–Au | 4.33 | 3.5 | 4.95 | 3.02 | 6.04 |
| 300 | Au–Au | 4.33 | 7.6 | 4.95 | 4.00 | 4.00 |
| 450 | Au–Au | 4.28 | 6.1 | 5.00 | 4.00 | 4.00 |
| 625 | Au–Au | 4.33 | 5.4 | 5.05 | 4.00 | 4.00 |
| 800 | Au–Au | 4.33 | 4.6 | 5.05 | 3.99 | 3.99 |
| 950 | Au–Au | 4.48 | 4.0 | 5.10 | 3.95 | 3.95 |

### Vibrational spectra

Each element's spectrum is the power of the Fourier transform of its velocities, in overlapping windows of 4 ps, with the frequencies corrected for the time step. For comparison the 720 harmonic modes of the same box were found at 0 K by finite displacements, up to 19.5 THz, and none is imaginary beyond 0.3i THz. The difference between the two is from expansion and anharmonic motion.

The spectrum of F in 1/THz, smoothed by a Gaussian of σ = 0.15 THz, up to 22.4 THz and without the empty rows:

| THz | Harmonic | 300 K | 450 K | 625 K | 800 K | 950 K |
| --- | --- | --- | --- | --- | --- | --- |
| 0.12 | 0.003 | 0.000 | 0.000 | 0.000 | 0.000 | 0.001 |
| 0.38 | 0.000 | 0.000 | 0.001 | 0.001 | 0.002 | 0.003 |
| 0.62 | 0.000 | 0.003 | 0.003 | 0.005 | 0.007 | 0.011 |
| 0.88 | 0.005 | 0.012 | 0.013 | 0.016 | 0.018 | 0.028 |
| 1.12 | 0.019 | 0.024 | 0.026 | 0.029 | 0.032 | 0.042 |
| 1.38 | 0.028 | 0.030 | 0.034 | 0.037 | 0.041 | 0.050 |
| 1.62 | 0.025 | 0.035 | 0.043 | 0.046 | 0.050 | 0.056 |
| 1.88 | 0.039 | 0.043 | 0.053 | 0.050 | 0.054 | 0.056 |
| 2.12 | 0.043 | 0.044 | 0.049 | 0.048 | 0.051 | 0.057 |
| 2.38 | 0.032 | 0.042 | 0.041 | 0.051 | 0.055 | 0.065 |
| 2.62 | 0.033 | 0.044 | 0.046 | 0.062 | 0.068 | 0.076 |
| 2.88 | 0.046 | 0.052 | 0.064 | 0.078 | 0.081 | 0.082 |
| 3.12 | 0.040 | 0.075 | 0.087 | 0.088 | 0.086 | 0.083 |
| 3.38 | 0.051 | 0.097 | 0.097 | 0.087 | 0.084 | 0.081 |
| 3.62 | 0.123 | 0.094 | 0.091 | 0.085 | 0.080 | 0.078 |
| 3.88 | 0.119 | 0.083 | 0.083 | 0.085 | 0.076 | 0.074 |
| 4.12 | 0.086 | 0.083 | 0.081 | 0.083 | 0.075 | 0.074 |
| 4.38 | 0.073 | 0.089 | 0.083 | 0.082 | 0.075 | 0.077 |
| 4.62 | 0.105 | 0.086 | 0.084 | 0.079 | 0.076 | 0.080 |
| 4.88 | 0.099 | 0.079 | 0.084 | 0.078 | 0.079 | 0.084 |
| 5.12 | 0.084 | 0.076 | 0.085 | 0.080 | 0.083 | 0.087 |
| 5.38 | 0.076 | 0.076 | 0.089 | 0.087 | 0.087 | 0.091 |
| 5.62 | 0.064 | 0.086 | 0.094 | 0.093 | 0.091 | 0.096 |
| 5.88 | 0.106 | 0.094 | 0.096 | 0.098 | 0.099 | 0.103 |
| 6.12 | 0.120 | 0.090 | 0.101 | 0.107 | 0.114 | 0.111 |
| 6.38 | 0.057 | 0.098 | 0.125 | 0.125 | 0.129 | 0.121 |
| 6.62 | 0.106 | 0.131 | 0.151 | 0.142 | 0.130 | 0.127 |
| 6.88 | 0.185 | 0.160 | 0.156 | 0.145 | 0.130 | 0.133 |
| 7.12 | 0.186 | 0.166 | 0.155 | 0.145 | 0.138 | 0.145 |
| 7.38 | 0.164 | 0.172 | 0.165 | 0.155 | 0.150 | 0.154 |
| 7.62 | 0.172 | 0.187 | 0.178 | 0.163 | 0.157 | 0.156 |
| 7.88 | 0.208 | 0.174 | 0.169 | 0.157 | 0.150 | 0.146 |
| 8.12 | 0.148 | 0.143 | 0.144 | 0.138 | 0.128 | 0.122 |
| 8.38 | 0.127 | 0.123 | 0.115 | 0.111 | 0.101 | 0.094 |
| 8.62 | 0.119 | 0.097 | 0.085 | 0.080 | 0.075 | 0.072 |
| 8.88 | 0.085 | 0.063 | 0.063 | 0.058 | 0.060 | 0.058 |
| 9.12 | 0.041 | 0.043 | 0.052 | 0.049 | 0.053 | 0.050 |
| 9.38 | 0.021 | 0.045 | 0.049 | 0.046 | 0.047 | 0.046 |
| 9.62 | 0.033 | 0.054 | 0.048 | 0.046 | 0.042 | 0.041 |
| 9.88 | 0.053 | 0.054 | 0.044 | 0.042 | 0.038 | 0.036 |
| 10.12 | 0.067 | 0.046 | 0.035 | 0.036 | 0.033 | 0.030 |
| 10.38 | 0.056 | 0.035 | 0.027 | 0.029 | 0.025 | 0.024 |
| 10.62 | 0.032 | 0.025 | 0.020 | 0.022 | 0.020 | 0.020 |
| 10.88 | 0.015 | 0.016 | 0.014 | 0.016 | 0.017 | 0.016 |
| 11.12 | 0.008 | 0.010 | 0.011 | 0.012 | 0.014 | 0.013 |
| 11.38 | 0.000 | 0.006 | 0.008 | 0.009 | 0.011 | 0.011 |
| 11.62 | 0.000 | 0.005 | 0.007 | 0.008 | 0.009 | 0.009 |
| 11.88 | 0.000 | 0.004 | 0.005 | 0.007 | 0.008 | 0.008 |
| 12.12 | 0.000 | 0.003 | 0.005 | 0.006 | 0.006 | 0.007 |
| 12.38 | 0.000 | 0.003 | 0.004 | 0.005 | 0.006 | 0.006 |
| 12.62 | 0.000 | 0.002 | 0.003 | 0.004 | 0.005 | 0.005 |
| 12.88 | 0.000 | 0.002 | 0.003 | 0.004 | 0.005 | 0.005 |
| 13.12 | 0.000 | 0.002 | 0.003 | 0.003 | 0.004 | 0.005 |
| 13.38 | 0.000 | 0.002 | 0.002 | 0.003 | 0.004 | 0.005 |
| 13.62 | 0.000 | 0.002 | 0.002 | 0.003 | 0.004 | 0.004 |
| 13.88 | 0.000 | 0.002 | 0.002 | 0.003 | 0.004 | 0.004 |
| 14.12 | 0.000 | 0.002 | 0.002 | 0.003 | 0.004 | 0.004 |
| 14.38 | 0.000 | 0.001 | 0.002 | 0.003 | 0.004 | 0.005 |
| 14.62 | 0.000 | 0.001 | 0.002 | 0.003 | 0.004 | 0.005 |
| 14.88 | 0.000 | 0.001 | 0.002 | 0.003 | 0.004 | 0.005 |
| 15.12 | 0.000 | 0.001 | 0.002 | 0.003 | 0.005 | 0.006 |
| 15.38 | 0.000 | 0.001 | 0.002 | 0.003 | 0.006 | 0.007 |
| 15.62 | 0.000 | 0.002 | 0.003 | 0.004 | 0.010 | 0.011 |
| 15.88 | 0.000 | 0.002 | 0.004 | 0.007 | 0.017 | 0.017 |
| 16.12 | 0.000 | 0.006 | 0.009 | 0.016 | 0.032 | 0.028 |
| 16.38 | 0.001 | 0.025 | 0.027 | 0.037 | 0.050 | 0.041 |
| 16.62 | 0.029 | 0.063 | 0.054 | 0.056 | 0.057 | 0.048 |
| 16.88 | 0.085 | 0.069 | 0.056 | 0.050 | 0.054 | 0.049 |
| 17.12 | 0.067 | 0.050 | 0.048 | 0.048 | 0.066 | 0.061 |
| 17.38 | 0.027 | 0.068 | 0.067 | 0.068 | 0.086 | 0.079 |
| 17.62 | 0.080 | 0.092 | 0.081 | 0.081 | 0.087 | 0.081 |
| 17.88 | 0.092 | 0.084 | 0.072 | 0.084 | 0.077 | 0.072 |
| 18.12 | 0.077 | 0.074 | 0.064 | 0.079 | 0.060 | 0.055 |
| 18.38 | 0.083 | 0.061 | 0.053 | 0.056 | 0.037 | 0.034 |
| 18.62 | 0.086 | 0.040 | 0.031 | 0.027 | 0.019 | 0.018 |
| 18.88 | 0.051 | 0.018 | 0.013 | 0.011 | 0.010 | 0.010 |
| 19.12 | 0.011 | 0.007 | 0.007 | 0.006 | 0.006 | 0.006 |
| 19.38 | 0.003 | 0.004 | 0.005 | 0.004 | 0.004 | 0.004 |
| 19.62 | 0.003 | 0.002 | 0.002 | 0.002 | 0.003 | 0.003 |
| 19.88 | 0.000 | 0.001 | 0.001 | 0.002 | 0.002 | 0.003 |
| 20.12 | 0.000 | 0.001 | 0.001 | 0.001 | 0.002 | 0.002 |
| 20.38 | 0.000 | 0.001 | 0.001 | 0.001 | 0.002 | 0.002 |
| 20.62 | 0.000 | 0.000 | 0.001 | 0.001 | 0.001 | 0.001 |
| 20.88 | 0.000 | 0.000 | 0.001 | 0.001 | 0.001 | 0.001 |
| 21.12 | 0.000 | 0.000 | 0.000 | 0.001 | 0.001 | 0.001 |
| 21.38 | 0.000 | 0.000 | 0.000 | 0.001 | 0.001 | 0.001 |
| 21.62 | 0.000 | 0.000 | 0.000 | 0.001 | 0.001 | 0.001 |
| 21.88 | 0.000 | 0.000 | 0.000 | 0.000 | 0.001 | 0.001 |
| 22.12 | 0.000 | 0.000 | 0.000 | 0.000 | 0.001 | 0.001 |

The spectrum of Ba in 1/THz, smoothed by a Gaussian of σ = 0.15 THz, up to 22.4 THz and without the empty rows:

| THz | Harmonic | 300 K | 450 K | 625 K | 800 K | 950 K |
| --- | --- | --- | --- | --- | --- | --- |
| 0.12 | 0.018 | 0.000 | 0.000 | 0.001 | 0.001 | 0.002 |
| 0.38 | 0.001 | 0.002 | 0.003 | 0.005 | 0.006 | 0.009 |
| 0.62 | 0.005 | 0.021 | 0.014 | 0.023 | 0.023 | 0.033 |
| 0.88 | 0.036 | 0.058 | 0.043 | 0.057 | 0.056 | 0.080 |
| 1.12 | 0.069 | 0.089 | 0.078 | 0.088 | 0.097 | 0.134 |
| 1.38 | 0.080 | 0.104 | 0.121 | 0.131 | 0.156 | 0.200 |
| 1.62 | 0.096 | 0.170 | 0.217 | 0.222 | 0.249 | 0.281 |
| 1.88 | 0.227 | 0.288 | 0.341 | 0.305 | 0.326 | 0.329 |
| 2.12 | 0.324 | 0.354 | 0.364 | 0.330 | 0.345 | 0.334 |
| 2.38 | 0.340 | 0.359 | 0.321 | 0.346 | 0.354 | 0.335 |
| 2.62 | 0.334 | 0.351 | 0.322 | 0.358 | 0.352 | 0.333 |
| 2.88 | 0.385 | 0.339 | 0.342 | 0.342 | 0.322 | 0.306 |
| 3.12 | 0.342 | 0.313 | 0.319 | 0.314 | 0.285 | 0.267 |
| 3.38 | 0.283 | 0.270 | 0.262 | 0.271 | 0.244 | 0.231 |
| 3.62 | 0.253 | 0.239 | 0.230 | 0.220 | 0.206 | 0.195 |
| 3.88 | 0.257 | 0.205 | 0.204 | 0.180 | 0.170 | 0.159 |
| 4.12 | 0.202 | 0.153 | 0.158 | 0.147 | 0.137 | 0.129 |
| 4.38 | 0.151 | 0.112 | 0.114 | 0.110 | 0.108 | 0.101 |
| 4.62 | 0.094 | 0.088 | 0.083 | 0.079 | 0.083 | 0.077 |
| 4.88 | 0.068 | 0.070 | 0.063 | 0.060 | 0.067 | 0.062 |
| 5.12 | 0.046 | 0.053 | 0.053 | 0.054 | 0.058 | 0.055 |
| 5.38 | 0.043 | 0.047 | 0.051 | 0.051 | 0.050 | 0.047 |
| 5.62 | 0.040 | 0.048 | 0.047 | 0.043 | 0.041 | 0.038 |
| 5.88 | 0.064 | 0.043 | 0.036 | 0.034 | 0.031 | 0.030 |
| 6.12 | 0.056 | 0.029 | 0.024 | 0.026 | 0.024 | 0.023 |
| 6.38 | 0.016 | 0.018 | 0.019 | 0.021 | 0.019 | 0.020 |
| 6.62 | 0.009 | 0.016 | 0.017 | 0.018 | 0.017 | 0.017 |
| 6.88 | 0.017 | 0.016 | 0.015 | 0.015 | 0.015 | 0.015 |
| 7.12 | 0.018 | 0.015 | 0.013 | 0.013 | 0.013 | 0.014 |
| 7.38 | 0.012 | 0.013 | 0.011 | 0.012 | 0.012 | 0.012 |
| 7.62 | 0.011 | 0.012 | 0.010 | 0.011 | 0.011 | 0.011 |
| 7.88 | 0.012 | 0.010 | 0.009 | 0.009 | 0.010 | 0.010 |
| 8.12 | 0.007 | 0.008 | 0.008 | 0.009 | 0.009 | 0.010 |
| 8.38 | 0.005 | 0.008 | 0.007 | 0.008 | 0.008 | 0.009 |
| 8.62 | 0.007 | 0.008 | 0.007 | 0.007 | 0.008 | 0.009 |
| 8.88 | 0.008 | 0.006 | 0.007 | 0.007 | 0.008 | 0.008 |
| 9.12 | 0.004 | 0.006 | 0.007 | 0.007 | 0.008 | 0.007 |
| 9.38 | 0.003 | 0.007 | 0.007 | 0.007 | 0.007 | 0.007 |
| 9.62 | 0.006 | 0.009 | 0.007 | 0.007 | 0.007 | 0.006 |
| 9.88 | 0.009 | 0.009 | 0.007 | 0.007 | 0.006 | 0.006 |
| 10.12 | 0.011 | 0.007 | 0.006 | 0.006 | 0.005 | 0.005 |
| 10.38 | 0.007 | 0.006 | 0.004 | 0.006 | 0.004 | 0.005 |
| 10.62 | 0.003 | 0.004 | 0.003 | 0.004 | 0.004 | 0.004 |
| 10.88 | 0.003 | 0.003 | 0.003 | 0.003 | 0.003 | 0.003 |
| 11.12 | 0.001 | 0.002 | 0.002 | 0.002 | 0.003 | 0.003 |
| 11.38 | 0.000 | 0.001 | 0.002 | 0.002 | 0.002 | 0.002 |
| 11.62 | 0.000 | 0.001 | 0.001 | 0.002 | 0.002 | 0.002 |
| 11.88 | 0.000 | 0.001 | 0.001 | 0.001 | 0.002 | 0.002 |
| 12.12 | 0.000 | 0.001 | 0.001 | 0.001 | 0.001 | 0.002 |
| 12.38 | 0.000 | 0.001 | 0.001 | 0.001 | 0.001 | 0.001 |
| 12.62 | 0.000 | 0.001 | 0.001 | 0.001 | 0.001 | 0.001 |
| 12.88 | 0.000 | 0.000 | 0.001 | 0.001 | 0.001 | 0.001 |
| 13.12 | 0.000 | 0.000 | 0.001 | 0.001 | 0.001 | 0.001 |
| 13.38 | 0.000 | 0.000 | 0.000 | 0.001 | 0.001 | 0.001 |
| 13.62 | 0.000 | 0.000 | 0.000 | 0.001 | 0.001 | 0.001 |
| 13.88 | 0.000 | 0.000 | 0.000 | 0.000 | 0.001 | 0.001 |
| 14.12 | 0.000 | 0.000 | 0.000 | 0.000 | 0.001 | 0.001 |
| 14.38 | 0.000 | 0.000 | 0.000 | 0.000 | 0.001 | 0.001 |
| 14.62 | 0.000 | 0.000 | 0.000 | 0.000 | 0.000 | 0.001 |

The spectrum of Au in 1/THz, smoothed by a Gaussian of σ = 0.15 THz, up to 22.4 THz and without the empty rows:

| THz | Harmonic | 300 K | 450 K | 625 K | 800 K | 950 K |
| --- | --- | --- | --- | --- | --- | --- |
| 0.12 | 0.026 | 0.000 | 0.001 | 0.001 | 0.002 | 0.003 |
| 0.38 | 0.002 | 0.002 | 0.004 | 0.007 | 0.012 | 0.019 |
| 0.62 | 0.001 | 0.020 | 0.029 | 0.049 | 0.071 | 0.112 |
| 0.88 | 0.039 | 0.134 | 0.163 | 0.198 | 0.228 | 0.324 |
| 1.12 | 0.285 | 0.361 | 0.378 | 0.401 | 0.412 | 0.496 |
| 1.38 | 0.494 | 0.495 | 0.494 | 0.518 | 0.524 | 0.552 |
| 1.62 | 0.433 | 0.548 | 0.583 | 0.574 | 0.584 | 0.527 |
| 1.88 | 0.615 | 0.558 | 0.597 | 0.504 | 0.490 | 0.373 |
| 2.12 | 0.557 | 0.402 | 0.385 | 0.304 | 0.272 | 0.199 |
| 2.38 | 0.253 | 0.218 | 0.174 | 0.162 | 0.138 | 0.117 |
| 2.62 | 0.146 | 0.116 | 0.095 | 0.098 | 0.087 | 0.083 |
| 2.88 | 0.084 | 0.067 | 0.064 | 0.063 | 0.060 | 0.060 |
| 3.12 | 0.044 | 0.045 | 0.046 | 0.043 | 0.042 | 0.043 |
| 3.38 | 0.026 | 0.030 | 0.032 | 0.032 | 0.030 | 0.032 |
| 3.62 | 0.020 | 0.021 | 0.024 | 0.026 | 0.023 | 0.025 |
| 3.88 | 0.017 | 0.018 | 0.019 | 0.020 | 0.019 | 0.021 |
| 4.12 | 0.013 | 0.015 | 0.015 | 0.016 | 0.018 | 0.019 |
| 4.38 | 0.009 | 0.014 | 0.014 | 0.014 | 0.016 | 0.016 |
| 4.62 | 0.010 | 0.012 | 0.012 | 0.012 | 0.014 | 0.014 |
| 4.88 | 0.008 | 0.010 | 0.010 | 0.011 | 0.013 | 0.013 |
| 5.12 | 0.005 | 0.008 | 0.009 | 0.010 | 0.012 | 0.013 |
| 5.38 | 0.003 | 0.007 | 0.009 | 0.011 | 0.011 | 0.013 |
| 5.62 | 0.002 | 0.007 | 0.009 | 0.011 | 0.011 | 0.013 |
| 5.88 | 0.005 | 0.007 | 0.009 | 0.011 | 0.012 | 0.014 |
| 6.12 | 0.004 | 0.008 | 0.010 | 0.012 | 0.015 | 0.017 |
| 6.38 | 0.002 | 0.010 | 0.014 | 0.016 | 0.019 | 0.021 |
| 6.62 | 0.008 | 0.017 | 0.020 | 0.022 | 0.025 | 0.028 |
| 6.88 | 0.022 | 0.027 | 0.028 | 0.031 | 0.035 | 0.038 |
| 7.12 | 0.042 | 0.041 | 0.039 | 0.045 | 0.048 | 0.052 |
| 7.38 | 0.040 | 0.057 | 0.054 | 0.059 | 0.056 | 0.061 |
| 7.62 | 0.059 | 0.069 | 0.064 | 0.063 | 0.058 | 0.062 |
| 7.88 | 0.066 | 0.065 | 0.061 | 0.059 | 0.052 | 0.054 |
| 8.12 | 0.054 | 0.055 | 0.052 | 0.049 | 0.042 | 0.040 |
| 8.38 | 0.054 | 0.042 | 0.039 | 0.035 | 0.030 | 0.025 |
| 8.62 | 0.037 | 0.026 | 0.023 | 0.019 | 0.017 | 0.014 |
| 8.88 | 0.020 | 0.012 | 0.011 | 0.008 | 0.009 | 0.008 |
| 9.12 | 0.005 | 0.004 | 0.005 | 0.005 | 0.006 | 0.006 |
| 9.38 | 0.002 | 0.002 | 0.003 | 0.004 | 0.004 | 0.005 |
| 9.62 | 0.001 | 0.002 | 0.003 | 0.003 | 0.004 | 0.004 |
| 9.88 | 0.001 | 0.002 | 0.002 | 0.003 | 0.003 | 0.004 |
| 10.12 | 0.001 | 0.002 | 0.002 | 0.003 | 0.003 | 0.003 |
| 10.38 | 0.001 | 0.001 | 0.002 | 0.002 | 0.002 | 0.003 |
| 10.62 | 0.000 | 0.001 | 0.001 | 0.002 | 0.002 | 0.002 |
| 10.88 | 0.000 | 0.001 | 0.001 | 0.002 | 0.002 | 0.002 |
| 11.12 | 0.000 | 0.001 | 0.001 | 0.002 | 0.002 | 0.002 |
| 11.38 | 0.000 | 0.001 | 0.001 | 0.001 | 0.001 | 0.002 |
| 11.62 | 0.000 | 0.001 | 0.001 | 0.001 | 0.001 | 0.001 |
| 11.88 | 0.000 | 0.001 | 0.001 | 0.001 | 0.001 | 0.001 |
| 12.12 | 0.000 | 0.001 | 0.001 | 0.001 | 0.001 | 0.001 |
| 12.38 | 0.000 | 0.001 | 0.001 | 0.001 | 0.001 | 0.001 |
| 12.62 | 0.000 | 0.000 | 0.001 | 0.001 | 0.001 | 0.001 |
| 12.88 | 0.000 | 0.000 | 0.001 | 0.001 | 0.001 | 0.001 |
| 13.12 | 0.000 | 0.000 | 0.000 | 0.001 | 0.001 | 0.001 |
| 13.38 | 0.000 | 0.000 | 0.000 | 0.001 | 0.001 | 0.001 |
| 13.62 | 0.000 | 0.000 | 0.001 | 0.001 | 0.001 | 0.001 |
| 13.88 | 0.000 | 0.000 | 0.001 | 0.001 | 0.001 | 0.001 |
| 14.12 | 0.000 | 0.000 | 0.001 | 0.001 | 0.001 | 0.001 |
| 14.38 | 0.000 | 0.000 | 0.001 | 0.001 | 0.001 | 0.001 |
| 14.62 | 0.000 | 0.000 | 0.001 | 0.001 | 0.001 | 0.002 |
| 14.88 | 0.000 | 0.000 | 0.001 | 0.001 | 0.002 | 0.002 |
| 15.12 | 0.000 | 0.000 | 0.001 | 0.001 | 0.002 | 0.002 |
| 15.38 | 0.000 | 0.000 | 0.001 | 0.001 | 0.002 | 0.003 |
| 15.62 | 0.000 | 0.001 | 0.001 | 0.001 | 0.003 | 0.003 |
| 15.88 | 0.000 | 0.001 | 0.001 | 0.002 | 0.004 | 0.004 |
| 16.12 | 0.000 | 0.001 | 0.002 | 0.003 | 0.006 | 0.006 |
| 16.38 | 0.000 | 0.003 | 0.004 | 0.005 | 0.009 | 0.009 |
| 16.62 | 0.003 | 0.008 | 0.007 | 0.008 | 0.013 | 0.014 |
| 16.88 | 0.010 | 0.010 | 0.009 | 0.011 | 0.021 | 0.022 |
| 17.12 | 0.008 | 0.014 | 0.016 | 0.021 | 0.036 | 0.037 |
| 17.38 | 0.009 | 0.031 | 0.033 | 0.040 | 0.056 | 0.054 |
| 17.62 | 0.027 | 0.056 | 0.050 | 0.057 | 0.066 | 0.063 |
| 17.88 | 0.049 | 0.070 | 0.057 | 0.077 | 0.069 | 0.065 |
| 18.12 | 0.075 | 0.076 | 0.063 | 0.086 | 0.061 | 0.054 |
| 18.38 | 0.095 | 0.069 | 0.056 | 0.063 | 0.040 | 0.034 |
| 18.62 | 0.100 | 0.047 | 0.034 | 0.030 | 0.020 | 0.017 |
| 18.88 | 0.061 | 0.021 | 0.014 | 0.013 | 0.010 | 0.009 |
| 19.12 | 0.013 | 0.009 | 0.008 | 0.007 | 0.006 | 0.005 |
| 19.38 | 0.004 | 0.005 | 0.006 | 0.004 | 0.003 | 0.003 |
| 19.62 | 0.004 | 0.002 | 0.002 | 0.002 | 0.002 | 0.002 |
| 19.88 | 0.000 | 0.001 | 0.001 | 0.001 | 0.001 | 0.002 |
| 20.12 | 0.000 | 0.000 | 0.001 | 0.001 | 0.001 | 0.001 |
| 20.38 | 0.000 | 0.000 | 0.000 | 0.001 | 0.001 | 0.001 |
| 20.62 | 0.000 | 0.000 | 0.000 | 0.000 | 0.001 | 0.001 |
| 20.88 | 0.000 | 0.000 | 0.000 | 0.000 | 0.001 | 0.001 |
| 21.12 | 0.000 | 0.000 | 0.000 | 0.000 | 0.001 | 0.001 |

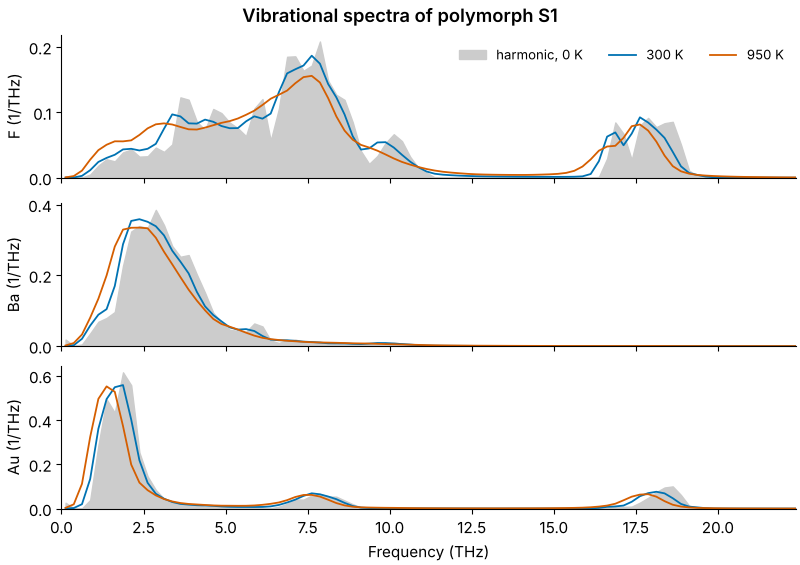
Each element's vibrational spectrum in polymorph S1, from its velocities at 300 and 950 K, over the harmonic spectrum of the same box at 0 K (grey). Each curve has an area of 1.

Each element's mean frequency is the first moment of its spectrum before smoothing, from 0.2 THz to a quarter above the highest harmonic mode. Broad tails count in it, so it can rise while the peaks fall. The table has it in THz, with the error from the scatter between parts of the run, and its change from the harmonic one.

| Element | Harmonic | 300 K | 450 K | 625 K | 800 K | 950 K |
| --- | --- | --- | --- | --- | --- | --- |
| F | 8.38 | 8.22 ± 0.05 (−1.9%) | 7.94 ± 0.04 (−5.2%) | 8.03 ± 0.06 (−4.2%) | 8.12 ± 0.04 (−3.2%) | 7.89 ± 0.07 (−5.9%) |
| Ba | 3.32 | 3.22 ± 0.02 (−3.0%) | 3.18 ± 0.01 (−4.0%) | 3.18 ± 0.02 (−4.3%) | 3.14 ± 0.04 (−5.3%) | 3.07 ± 0.03 (−7.5%) |
| Au | 4.40 | 4.26 ± 0.08 (−3.2%) | 4.00 ± 0.03 (−9.1%) | 4.27 ± 0.07 (−3.1%) | 4.21 ± 0.12 (−4.3%) | 4.10 ± 0.14 (−6.8%) |

## NMR shieldings of Ba2AuF7, polymorph S1

A magnetic field drives currents in the electrons, whose own field at a nucleus is −σB. The shielding tensor σ has principal values σ₁₁ ≤ σ₂₂ ≤ σ₃₃. Their mean is the isotropic shielding, which places a line under fast spinning. The span σ₃₃ − σ₁₁ and the skew, 3(mean − σ₂₂)/span, give the shape of a powder's line at rest. A spectrum shows shifts and not shieldings, δ = σ(reference) − σ, so each reference here is calculated too.

VASP finds the currents by linear response with gauge-including projectors (GIPAW), at a cutoff of 600 eV and with scalar relativity. It has that response neither for hybrids nor with the kinetic-energy density, so the functional is r²SCAN-L, the form of r²SCAN that takes the density's Laplacian in its place, on the structures as r²SCAN+rVV10 relaxed them. Its gaps are too narrow, which tends to stretch the differences between sites. The k-meshes are moved off Γ, which makes them converge faster, and each crystal is run on two. Their difference is the error bar, which leaves out the functional's error, vibrations and spin–orbit coupling. That last omission matters at and beside Au.

VASP lists each atom's tensor without and with the field of the sample's own magnetisation. The first is used here, and that field is added for a sphere from the valence electrons' susceptibility, since spherical cores add nothing to another nucleus's isotropic shielding. VASP has two approximations to that susceptibility, and this is the one called vGv, whereas its own second column takes pGv. The tensors are then averaged over the crystal's symmetry, of which VASP may use only a part.

Polymorph S1 has the space group C2/m and 20 atoms in its cell.

For reference, BaAu2F8 and BaF2 are relaxed in the same way and put through the same calculation. They made up the lowest mixture of competing phases at 0 K in the learned potential of the structure search. DFT may favour another mixture, so a sample that split could hold other phases, with other spectra.

### Ba2AuF7, polymorph S1

Within 0.02 Å its space group is C2/m, and its cell of 20 atoms has these vectors in Å, which fix x, y and z: a₁ = (0.0000, 5.4201, 0.0000); a₂ = (-1.1435, 0.0000, 6.4933); a₃ = (9.2092, -2.7101, 0.0000). Each atom's number in VASP's tables for this cell (a supercell has its own), its site and its fractional coordinates are:

```
  1 F1    0.05970 0.67585 0.11940
  2 F2    0.75019 0.00000 0.00000
  3 F3    0.43734 0.61704 0.87468
  4 F3    0.56266 0.38296 0.12532
  5 F1    0.94030 0.32415 0.88060
  6 F4    0.56525 0.90589 0.63817
  7 F4    0.43475 0.09411 0.36183
  8 F5    0.56150 0.39350 0.61764
  9 F5    0.43850 0.60650 0.38236
 10 F4    0.92708 0.09411 0.36183
 11 F4    0.07292 0.90589 0.63817
 12 F2    0.24981 0.00000 0.00000
 13 F5    0.05614 0.39350 0.61764
 14 F5    0.94386 0.60650 0.38236
 15 Ba1   0.42069 0.21895 0.84138
 16 Ba2   0.91969 0.70454 0.83939
 17 Ba1   0.57931 0.78105 0.15862
 18 Ba2   0.08031 0.29546 0.16061
 19 Au1   0.25453 0.75468 0.50905
 20 Au1   0.74548 0.24532 0.49095
```

| Site | Atoms in the cell | Neighbours (within 1.2 times either atom's nearest, as they are or scaled by covalent radii, with no atom but hydrogen between; a cation among anions lists only those) |
| --- | --- | --- |
| F1 | 2 | 4 Ba at 2.60–2.81 Å; 5 F at 2.87–2.91 Å |
| F2 | 2 | 4 Ba at 2.61–2.61 Å; 6 F at 2.71–2.92 Å |
| F3 | 2 | 4 Ba at 2.59–2.80 Å; 5 F at 2.91–2.99 Å |
| F4 | 4 | 1 Au at 1.94 Å; 2 Ba at 2.82–2.86 Å |
| F5 | 4 | 1 Au at 1.93 Å; 2 F at 2.87–2.91 Å; 2 Ba at 2.88–2.95 Å |
| Ba1 | 2 | 10 F at 2.59–2.88 Å |
| Ba2 | 2 | 10 F at 2.60–2.95 Å |
| Au1 | 2 | 4 F at 1.93–1.94 Å |

The main mesh makes the crystal repeat after at least 36.8 Å, with 168 k-points. On it r²SCAN-L's least direct gap is 2.15 eV. VASP's susceptibility, in 10⁻⁶ cm³ per mole of cells, and its tensors, in ppm, are:

```
Approximate magnetic susceptibility, vGv (10^-6 cm^3/mole)
     1       -186.768874          0.000000         -7.540013
     2          0.000000       -193.404367          0.000000
     3         -7.649531          0.000000       -188.726521

CSA tensor (J. Mason, Solid State Nucl. Magn. Reson. 2, 285 (1993))
  for chemical shielding  (including the isotropic core contribution)
  BDIR labels direction of applied magnetic field (i.e. B0)
  For BDIR==1, B0 along x-axis, etc.
  Induced field listed along cartesian directions for each BDIR
 ------------------------------------------------------------------------------------------
                 EXCLUDING G=0 CONTRIBUTION              INCLUDING G=0 CONTRIBUTION
 ------------------------------------------------------------------------------------------
  ion  BDIR            X           Y           Z                X           Y           Z
          (   iso_shield        span        skew ) (   iso_shield        span        skew )
 ------------------------------------------------------------------------------------------
    1     1     122.3608      0.0000    -12.2801         132.9452      0.0000    -11.9692
          2       0.0000    180.6270     -0.0000           0.0000    191.6151     -0.0000
          3      -8.7399      0.0000    118.7959          -8.4331      0.0000    129.4445
          (     140.5946     70.7087      0.3970 ) (     151.3349     70.7705      0.4150 )
    2     1     126.4936      0.0000     -7.8647         137.0780      0.0000     -7.5539
          2       0.0000     48.2710      0.0000           0.0000     59.2591      0.0000
          3      -8.7161      0.0000    159.3502          -8.4093      0.0000    169.9987
          (     111.3716    113.0525     -0.3489 ) (     122.1120    112.5726     -0.3500 )
    3     1     112.6597      0.0000     26.7514         123.2441      0.0000     27.0623
          2       0.0000    155.3749     -0.0000           0.0000    166.3630     -0.0000
          3      22.5874     -0.0000    129.5929          22.8942     -0.0000    140.2414
          (     132.5425     60.3304     -0.7293 ) (     143.2828     61.0047     -0.7300 )
    4     1     112.6597      0.0000     26.7514         123.2441      0.0000     27.0623
          2       0.0000    155.3749     -0.0000           0.0000    166.3630     -0.0000
          3      22.5874     -0.0000    129.5929          22.8942     -0.0000    140.2414
          (     132.5425     60.3304     -0.7293 ) (     143.2828     61.0047     -0.7300 )
    5     1     122.3608      0.0000    -12.2801         132.9452      0.0000    -11.9692
          2       0.0000    180.6270     -0.0000           0.0000    191.6151     -0.0000
          3      -8.7399      0.0000    118.7959          -8.4331      0.0000    129.4445
          (     140.5946     70.7087      0.3970 ) (     151.3349     70.7705      0.4150 )
    6     1     454.3462      2.2807    -92.2553         464.9306      2.2807    -91.9444
          2      10.2691    332.7486      2.5987          10.2691    343.7367      2.5987
          3     -96.7510    -13.7924    449.0231         -96.4442    -13.7924    459.6716
          (     412.0393    214.1420      0.7690 ) (     422.7796    213.4629      0.7688 )
    7     1     454.3462      2.2807    -92.2553         464.9306      2.2807    -91.9444
          2      10.2691    332.7486      2.5987          10.2691    343.7367      2.5987
          3     -96.7510    -13.7924    449.0231         -96.4442    -13.7924    459.6716
          (     412.0393    214.1420      0.7690 ) (     422.7796    213.4629      0.7688 )
    8     1     452.2922    -21.0811   -100.9953         462.8767    -21.0811   -100.6844
          2     -21.3845    327.3954    -25.8383         -21.3845    338.3835    -25.8383
          3    -104.8986    -11.4315    438.2970        -104.5918    -11.4315    448.9455
          (     405.9949    242.8414      0.5213 ) (     416.7352    242.1826      0.5201 )
    9     1     452.2922    -21.0811   -100.9953         462.8767    -21.0811   -100.6844
          2     -21.3845    327.3954    -25.8383         -21.3845    338.3835    -25.8383
          3    -104.8986    -11.4315    438.2970        -104.5918    -11.4315    448.9455
          (     405.9949    242.8414      0.5213 ) (     416.7352    242.1826      0.5201 )
   10     1     454.3462     -2.2807    -92.2553         464.9306     -2.2807    -91.9444
          2     -10.2691    332.7486     -2.5987         -10.2691    343.7367     -2.5987
          3     -96.7510     13.7924    449.0231         -96.4442     13.7924    459.6716
          (     412.0393    214.1420      0.7690 ) (     422.7796    213.4629      0.7688 )
   11     1     454.3462     -2.2807    -92.2553         464.9306     -2.2807    -91.9444
          2     -10.2691    332.7486     -2.5987         -10.2691    343.7367     -2.5987
          3     -96.7510     13.7924    449.0231         -96.4442     13.7924    459.6716
          (     412.0393    214.1420      0.7690 ) (     422.7796    213.4629      0.7688 )
   12     1     126.4936      0.0000     -7.8647         137.0780      0.0000     -7.5539
          2       0.0000     48.2710      0.0000           0.0000     59.2591      0.0000
          3      -8.7161      0.0000    159.3502          -8.4093      0.0000    169.9987
          (     111.3716    113.0525     -0.3489 ) (     122.1120    112.5726     -0.3500 )
   13     1     452.2922     21.0811   -100.9953         462.8767     21.0811   -100.6844
          2      21.3845    327.3954     25.8383          21.3845    338.3835     25.8383
          3    -104.8986     11.4315    438.2970        -104.5918     11.4315    448.9455
          (     405.9949    242.8414      0.5213 ) (     416.7352    242.1826      0.5201 )
   14     1     452.2922     21.0811   -100.9953         462.8767     21.0811   -100.6844
          2      21.3845    327.3954     25.8383          21.3845    338.3835     25.8383
          3    -104.8986     11.4315    438.2970        -104.5918     11.4315    448.9455
          (     405.9949    242.8414      0.5213 ) (     416.7352    242.1826      0.5201 )
   15     1    5378.2826      0.0000    -13.6454        5388.8670      0.0000    -13.3345
          2       0.0000   5377.1007     -0.0000           0.0000   5388.0888     -0.0000
          3       6.8515      0.0000   5442.4102           7.1583      0.0000   5453.0587
          (    5399.2645     65.4889      0.9694 ) (    5410.0049     65.1181      0.9807 )
   16     1    5398.3314      0.0000      6.6727        5408.9158      0.0000      6.9836
          2       0.0000   5394.4003     -0.0000           0.0000   5405.3884     -0.0000
          3       6.0189     -0.0000   5445.9690           6.3257     -0.0000   5456.6176
          (    5412.9002     52.3996      0.8817 ) (    5423.6406     52.1401      0.8996 )
   17     1    5378.2826      0.0000    -13.6454        5388.8670      0.0000    -13.3345
          2       0.0000   5377.1007     -0.0000           0.0000   5388.0888     -0.0000
          3       6.8515      0.0000   5442.4102           7.1583      0.0000   5453.0587
          (    5399.2645     65.4889      0.9694 ) (    5410.0049     65.1181      0.9807 )
   18     1    5398.3314      0.0000      6.6727        5408.9158      0.0000      6.9836
          2       0.0000   5394.4003     -0.0000           0.0000   5405.3884     -0.0000
          3       6.0189     -0.0000   5445.9690           6.3257     -0.0000   5456.6176
          (    5412.9002     52.3996      0.8817 ) (    5423.6406     52.1401      0.8996 )
   19     1      68.5318      0.0000   5069.9863          79.1163      0.0000   5070.2972
          2       0.0000   4699.6091     -0.0000           0.0000   4710.5972     -0.0000
          3    5072.7157     -0.0000   -343.0464        5073.0225     -0.0000   -332.3979
          (    1475.0315  10151.0492     -0.9530 ) (    1485.7719  10151.6638     -0.9530 )
   20     1      68.5318      0.0000   5069.9863          79.1163      0.0000   5070.2972
          2       0.0000   4699.6091     -0.0000           0.0000   4710.5972     -0.0000
          3    5072.7157     -0.0000   -343.0464        5073.0225     -0.0000   -332.3979
          (    1475.0315  10151.0492     -0.9530 ) (    1485.7719  10151.6638     -0.9530 )
```

The susceptibility's mean is -189.6. For a cell of 324.1 Å³ that is -0.972×10⁻⁶ by volume, so the sample's own field adds −(8π/3) × (-0.972) = 8.14 ppm. Atom 1's tensor without that term has the diagonal 122.36, 180.63, 118.80, whose mean is 140.59. With the term, and averaged over like atoms, F1 has 148.73 ppm. Like atoms differ by at most 0.00 ppm before they are averaged.

| Site | σ₁₁ | σ₂₂ | σ₃₃ | Isotropic |
| --- | --- | --- | --- | --- |
| F1 | 118.3 | 139.0 | 188.9 | 148.7 |
| F2 | 56.6 | 132.7 | 169.3 | 119.5 |
| F3 | 102.8 | 155.6 | 163.7 | 140.7 |
| F4 | 340.7 | 365.5 | 554.3 | 420.2 |
| F5 | 314.0 | 372.2 | 556.2 | 414.1 |
| Ba1 | 5385.4 | 5386.2 | 5450.7 | 5407.4 |
| Ba2 | 5402.7 | 5405.4 | 5455.0 | 5421.0 |
| Au1 | -5205.0 | 4707.9 | 4946.6 | 1483.2 |

The coarser mesh makes the crystal repeat after at least 26.4 Å, with 80 k-points. On it r²SCAN-L's least direct gap is 2.15 eV. VASP's susceptibility, in 10⁻⁶ cm³ per mole of cells, and its tensors, in ppm, are:

```
Approximate magnetic susceptibility, vGv (10^-6 cm^3/mole)
     1       -185.384200          0.000000         -7.443328
     2          0.000000       -192.206237          0.000000
     3         -7.630164          0.000000       -187.640651

CSA tensor (J. Mason, Solid State Nucl. Magn. Reson. 2, 285 (1993))
  for chemical shielding  (including the isotropic core contribution)
  BDIR labels direction of applied magnetic field (i.e. B0)
  For BDIR==1, B0 along x-axis, etc.
  Induced field listed along cartesian directions for each BDIR
 ------------------------------------------------------------------------------------------
                 EXCLUDING G=0 CONTRIBUTION              INCLUDING G=0 CONTRIBUTION
 ------------------------------------------------------------------------------------------
  ion  BDIR            X           Y           Z                X           Y           Z
          (   iso_shield        span        skew ) (   iso_shield        span        skew )
 ------------------------------------------------------------------------------------------
    1     1     122.4621      0.0000    -12.3109         132.9974      0.0000    -12.0031
          2       0.0000    180.7815     -0.0000           0.0000    191.7263     -0.0000
          3      -8.7977      0.0000    118.9195          -8.4945      0.0000    129.5318
          (     140.7210     70.7926      0.3953 ) (     151.4185     70.8560      0.4132 )
    2     1     126.8659      0.0000     -7.8655         137.4013      0.0000     -7.5578
          2       0.0000     48.6243      0.0000           0.0000     59.5691      0.0000
          3      -8.6911     -0.0000    159.7229          -8.3880     -0.0000    170.3352
          (     111.7377    113.0665     -0.3492 ) (     122.4352    112.5947     -0.3500 )
    3     1     112.7164      0.0000     26.7514         123.2517      0.0000     27.0591
          2       0.0000    155.4423     -0.0000           0.0000    166.3872     -0.0000
          3      22.6305     -0.0000    129.6695          22.9337     -0.0000    140.2818
          (     132.6094     60.3548     -0.7301 ) (     143.3069     61.0273     -0.7308 )
    4     1     112.7164      0.0000     26.7514         123.2517      0.0000     27.0591
          2       0.0000    155.4423     -0.0000           0.0000    166.3872     -0.0000
          3      22.6305     -0.0000    129.6695          22.9337     -0.0000    140.2818
          (     132.6094     60.3548     -0.7301 ) (     143.3069     61.0273     -0.7308 )
    5     1     122.4621      0.0000    -12.3109         132.9974      0.0000    -12.0031
          2       0.0000    180.7815     -0.0000           0.0000    191.7263     -0.0000
          3      -8.7977      0.0000    118.9195          -8.4945      0.0000    129.5318
          (     140.7210     70.7926      0.3953 ) (     151.4185     70.8560      0.4132 )
    6     1     454.3385      2.2842    -92.2468         464.8738      2.2842    -91.9390
          2      10.2877    332.7458      2.6318          10.2877    343.6907      2.6318
          3     -96.7408    -13.7498    449.0608         -96.4377    -13.7498    459.6731
          (     412.0484    214.1481      0.7687 ) (     422.7459    213.4727      0.7686 )
    7     1     454.3385      2.2842    -92.2468         464.8738      2.2842    -91.9390
          2      10.2877    332.7458      2.6318          10.2877    343.6907      2.6318
          3     -96.7408    -13.7498    449.0608         -96.4377    -13.7498    459.6731
          (     412.0484    214.1481      0.7687 ) (     422.7459    213.4727      0.7686 )
    8     1     452.3291    -21.1013   -100.9857         462.8645    -21.1013   -100.6779
          2     -21.4252    327.4460    -25.8824         -21.4252    338.3908    -25.8824
          3    -104.8727    -11.4818    438.3716        -104.5695    -11.4818    448.9839
          (     406.0489    242.8717      0.5204 ) (     416.7464    242.2174      0.5193 )
    9     1     452.3291    -21.1013   -100.9857         462.8645    -21.1013   -100.6779
          2     -21.4252    327.4460    -25.8824         -21.4252    338.3908    -25.8824
          3    -104.8727    -11.4818    438.3716        -104.5695    -11.4818    448.9839
          (     406.0489    242.8717      0.5204 ) (     416.7464    242.2174      0.5193 )
   10     1     454.3385     -2.2842    -92.2468         464.8738     -2.2842    -91.9390
          2     -10.2877    332.7458     -2.6318         -10.2877    343.6907     -2.6318
          3     -96.7408     13.7498    449.0608         -96.4377     13.7498    459.6731
          (     412.0484    214.1481      0.7687 ) (     422.7459    213.4727      0.7686 )
   11     1     454.3385     -2.2842    -92.2468         464.8738     -2.2842    -91.9390
          2     -10.2877    332.7458     -2.6318         -10.2877    343.6907     -2.6318
          3     -96.7408     13.7498    449.0608         -96.4377     13.7498    459.6731
          (     412.0484    214.1481      0.7687 ) (     422.7459    213.4727      0.7686 )
   12     1     126.8659      0.0000     -7.8655         137.4013      0.0000     -7.5578
          2       0.0000     48.6243      0.0000           0.0000     59.5691      0.0000
          3      -8.6911     -0.0000    159.7229          -8.3880     -0.0000    170.3352
          (     111.7377    113.0665     -0.3492 ) (     122.4352    112.5947     -0.3500 )
   13     1     452.3291     21.1013   -100.9857         462.8645     21.1013   -100.6779
          2      21.4252    327.4460     25.8824          21.4252    338.3908     25.8824
          3    -104.8727     11.4818    438.3716        -104.5695     11.4818    448.9839
          (     406.0489    242.8717      0.5204 ) (     416.7464    242.2174      0.5193 )
   14     1     452.3291     21.1013   -100.9857         462.8645     21.1013   -100.6779
          2      21.4252    327.4460     25.8824          21.4252    338.3908     25.8824
          3    -104.8727     11.4818    438.3716        -104.5695     11.4818    448.9839
          (     406.0489    242.8717      0.5204 ) (     416.7464    242.2174      0.5193 )
   15     1    5376.6740      0.0000    -13.4457        5387.2094      0.0000    -13.1379
          2       0.0000   5375.6078     -0.0000           0.0000   5386.5526     -0.0000
          3       7.1372     -0.0000   5440.9985           7.4404     -0.0000   5451.6108
          (    5397.7601     65.5451      0.9722 ) (    5408.4576     65.1840      0.9837 )
   16     1    5396.7329      0.0000      6.7041        5407.2682      0.0000      7.0119
          2       0.0000   5392.8213     -0.0000           0.0000   5403.7661     -0.0000
          3       5.9156     -0.0000   5444.1263           6.2188     -0.0000   5454.7386
          (    5411.2268     52.1307      0.8816 ) (    5421.9243     51.8771      0.8999 )
   17     1    5376.6740      0.0000    -13.4457        5387.2094      0.0000    -13.1379
          2       0.0000   5375.6078     -0.0000           0.0000   5386.5526     -0.0000
          3       7.1372     -0.0000   5440.9985           7.4404     -0.0000   5451.6108
          (    5397.7601     65.5451      0.9722 ) (    5408.4576     65.1840      0.9837 )
   18     1    5396.7329      0.0000      6.7041        5407.2682      0.0000      7.0119
          2       0.0000   5392.8213     -0.0000           0.0000   5403.7661     -0.0000
          3       5.9156     -0.0000   5444.1263           6.2188     -0.0000   5454.7386
          (    5411.2268     52.1307      0.8816 ) (    5421.9243     51.8771      0.8999 )
   19     1      70.0705      0.0000   5070.0528          80.6058      0.0000   5070.3605
          2       0.0000   4701.7772     -0.0000           0.0000   4712.7220     -0.0000
          3    5072.8359     -0.0000   -341.4375        5073.1391     -0.0000   -330.8252
          (    1476.8034  10151.2329     -0.9531 ) (    1487.5009  10151.8402     -0.9531 )
   20     1      70.0705      0.0000   5070.0528          80.6058      0.0000   5070.3605
          2       0.0000   4701.7772     -0.0000           0.0000   4712.7220     -0.0000
          3    5072.8359     -0.0000   -341.4375        5073.1391     -0.0000   -330.8252
          (    1476.8034  10151.2329     -0.9531 ) (    1487.5009  10151.8402     -0.9531 )
```

The susceptibility's mean is -188.4. For a cell of 324.1 Å³ that is -0.965×10⁻⁶ by volume, so the sample's own field adds −(8π/3) × (-0.965) = 8.09 ppm. Atom 1's tensor without that term has the diagonal 122.46, 180.78, 118.92, whose mean is 140.72. With the term, and averaged over like atoms, F1 has 148.81 ppm. Like atoms differ by at most 0.00 ppm before they are averaged.

| Site | σ₁₁ | σ₂₂ | σ₃₃ | Isotropic |
| --- | --- | --- | --- | --- |
| F1 | 118.3 | 139.1 | 189.0 | 148.8 |
| F2 | 56.9 | 133.0 | 169.6 | 119.8 |
| F3 | 102.8 | 155.6 | 163.7 | 140.7 |
| F4 | 340.7 | 365.5 | 554.2 | 420.1 |
| F5 | 314.0 | 372.2 | 556.2 | 414.1 |
| Ba1 | 5383.9 | 5384.5 | 5449.2 | 5405.8 |
| Ba2 | 5401.1 | 5403.8 | 5453.1 | 5419.3 |
| Au1 | -5203.6 | 4710.0 | 4948.3 | 1484.9 |

| Site | Atoms | Isotropic shielding (ppm) | Span (ppm) | Skew |
| --- | --- | --- | --- | --- |
| F1 | 2 | 148.7 ± 0.1 | 70.6 ± 0.1 | +0.41 |
| F2 | 2 | 119.5 ± 0.3 | 112.7 ± <0.1 | -0.35 |
| F3 | 2 | 140.7 ± <0.1 | 60.9 ± <0.1 | -0.73 |
| F4 | 4 | 420.2 ± <0.1 | 213.6 ± <0.1 | +0.77 |
| F5 | 4 | 414.1 ± <0.1 | 242.2 ± <0.1 | +0.52 |
| Ba1 | 2 | 5407.4 ± 1.6 | 65.3 ± 0.1 | +0.98 |
| Ba2 | 2 | 5421.0 ± 1.7 | 52.3 ± 0.3 | +0.90 |
| Au1 | 2 | 1483.2 ± 1.7 | 10151.7 ± 0.2 | -0.95 |

### BaAu2F8, a competing phase

Within 0.02 Å its space group is I-4, and its cell of 22 atoms has these vectors in Å, which fix x, y and z: a₁ = (0.0000, 0.0000, 7.3060); a₂ = (-4.8502, -4.8502, 3.6530); a₃ = (4.8502, -4.8502, -3.6530). Each atom's number in VASP's tables for this cell (a supercell has its own), its site and its fractional coordinates are:

```
  1 F1    0.87088 0.10114 0.40807
  2 F1    0.53720 0.59193 0.10114
  3 F1    0.02799 0.40807 0.89886
  4 F1    0.56394 0.89886 0.59193
  5 F2    0.25440 0.23976 0.67717
  6 F2    0.42278 0.32283 0.23976
  7 F3    0.10017 0.00581 0.79429
  8 F3    0.69413 0.20571 0.00581
  9 F3    0.89403 0.79429 0.99419
 10 F3    0.31168 0.99419 0.20571
 11 F4    0.28146 0.69891 0.34449
 12 F4    0.06302 0.65551 0.69891
 13 F4    0.01962 0.34449 0.30109
 14 F4    0.63589 0.30109 0.65551
 15 F2    0.81698 0.76024 0.32283
 16 F2    0.50585 0.67717 0.76024
 17 Ba1   0.75000 0.50000 0.50000
 18 Ba2   0.50000 0.00000 0.00000
 19 Au1   0.59337 0.44146 0.88213
 20 Au1   0.96517 0.88213 0.55854
 21 Au1   0.15270 0.55854 0.11787
 22 Au1   0.28876 0.11787 0.44146
```

| Site | Atoms in the cell | Neighbours (within 1.2 times either atom's nearest, as they are or scaled by covalent radii, with no atom but hydrogen between; a cation among anions lists only those) |
| --- | --- | --- |
| F1 | 4 | 1 Au at 1.94 Å; 1 Ba at 2.82 Å |
| F2 | 4 | 1 Au at 1.94 Å; 2 Ba at 2.77–3.00 Å |
| F3 | 4 | 1 Au at 1.92 Å; 1 Ba at 2.57 Å |
| F4 | 4 | 1 Au at 1.93 Å; 1 Ba at 2.74 Å |
| Ba1 | 1 | 12 F at 2.74–3.00 Å |
| Ba2 | 1 | 8 F at 2.57–2.77 Å |
| Au1 | 4 | 4 F at 1.92–1.94 Å |

The main mesh makes the crystal repeat after at least 36.5 Å, with 160 k-points. On it r²SCAN-L's least direct gap is 2.82 eV. VASP's susceptibility, in 10⁻⁶ cm³ per mole of cells, and its tensors, in ppm, are:

```
Approximate magnetic susceptibility, vGv (10^-6 cm^3/mole)
     1       -203.419049          0.054053         -0.000000
     2         -0.054053       -203.419049          0.000000
     3         -0.000000          0.000000       -188.314715

CSA tensor (J. Mason, Solid State Nucl. Magn. Reson. 2, 285 (1993))
  for chemical shielding  (including the isotropic core contribution)
  BDIR labels direction of applied magnetic field (i.e. B0)
  For BDIR==1, B0 along x-axis, etc.
  Induced field listed along cartesian directions for each BDIR
 ------------------------------------------------------------------------------------------
                 EXCLUDING G=0 CONTRIBUTION              INCLUDING G=0 CONTRIBUTION
 ------------------------------------------------------------------------------------------
  ion  BDIR            X           Y           Z                X           Y           Z
          (   iso_shield        span        skew ) (   iso_shield        span        skew )
 ------------------------------------------------------------------------------------------
    1     1     364.6101     17.7567     29.5186         374.9853     17.7489     29.5186
          2      53.5915    373.8791     61.9522          53.5993    384.2543     61.9522
          3      38.0681     77.8842    472.0891          38.0681     77.8842    481.4784
          (     403.5261    194.8727      0.6547 ) (     413.5726    194.2501      0.6552 )
    2     1     373.8791    -53.5915     61.9522         384.2543    -53.5993     61.9522
          2     -17.7567    364.6101    -29.5186         -17.7489    374.9853    -29.5186
          3      77.8842    -38.0681    472.0891          77.8842    -38.0681    481.4784
          (     403.5261    194.8727      0.6547 ) (     413.5726    194.2501      0.6552 )
    3     1     373.8791    -53.5915    -61.9522         384.2543    -53.5993    -61.9522
          2     -17.7567    364.6101     29.5186         -17.7489    374.9853     29.5186
          3     -77.8842     38.0681    472.0891         -77.8842     38.0681    481.4784
          (     403.5261    194.8727      0.6547 ) (     413.5726    194.2501      0.6552 )
    4     1     364.6101     17.7567    -29.5186         374.9853     17.7489    -29.5186
          2      53.5915    373.8791    -61.9522          53.5993    384.2543    -61.9522
          3     -38.0681    -77.8842    472.0891         -38.0681    -77.8842    481.4784
          (     403.5261    194.8727      0.6547 ) (     413.5726    194.2501      0.6552 )
    5     1     372.2522      6.1329    -38.6971         382.6274      6.1251    -38.6971
          2      28.3366    372.5868    -60.3224          28.3443    382.9619    -60.3224
          3     -27.2829    -66.9227    485.4158         -27.2829    -66.9227    494.8051
          (     410.0849    179.4467      0.7815 ) (     420.1315    178.8251      0.7799 )
    6     1     372.5868    -28.3366    -60.3224         382.9619    -28.3443    -60.3224
          2      -6.1329    372.2522     38.6971          -6.1251    382.6274     38.6971
          3     -66.9227     27.2829    485.4158         -66.9227     27.2829    494.8051
          (     410.0849    179.4467      0.7815 ) (     420.1315    178.8251      0.7799 )
    7     1     324.5123     -4.7076     73.3316         334.8875     -4.7154     73.3316
          2      23.7200    363.8782     57.8418          23.7278    374.2534     57.8418
          3      83.3739      2.7821    498.8358          83.3739      2.7821    508.2251
          (     395.7421    240.3475      0.4704 ) (     405.7887    239.6456      0.4680 )
    8     1     363.8782    -23.7200     57.8418         374.2534    -23.7278     57.8418
          2       4.7076    324.5123    -73.3316           4.7154    334.8875    -73.3316
          3       2.7821    -83.3739    498.8358           2.7821    -83.3739    508.2251
          (     395.7421    240.3475      0.4704 ) (     405.7887    239.6456      0.4680 )
    9     1     363.8782    -23.7200    -57.8418         374.2534    -23.7278    -57.8418
          2       4.7076    324.5123     73.3316           4.7154    334.8875     73.3316
          3      -2.7821     83.3739    498.8358          -2.7821     83.3739    508.2251
          (     395.7421    240.3475      0.4704 ) (     405.7887    239.6456      0.4680 )
   10     1     324.5123     -4.7076    -73.3316         334.8875     -4.7154    -73.3316
          2      23.7200    363.8782    -57.8418          23.7278    374.2534    -57.8418
          3     -83.3739     -2.7821    498.8358         -83.3739     -2.7821    508.2251
          (     395.7421    240.3475      0.4704 ) (     405.7887    239.6456      0.4680 )
   11     1     341.2549    -24.8951    -49.2105         351.6301    -24.9028    -49.2105
          2     -42.4742    336.2939     37.0318         -42.4664    346.6691     37.0318
          3     -32.4406     21.1832    489.0433         -32.4406     21.1832    498.4327
          (     388.8641    202.8446      0.5110 ) (     398.9106    201.9798      0.5100 )
   12     1     336.2939     42.4742     37.0318         346.6691     42.4664     37.0318
          2      24.8951    341.2549     49.2105          24.9028    351.6301     49.2105
          3      21.1832     32.4406    489.0433          21.1832     32.4406    498.4327
          (     388.8641    202.8446      0.5110 ) (     398.9106    201.9798      0.5100 )
   13     1     336.2939     42.4742    -37.0318         346.6691     42.4664    -37.0318
          2      24.8951    341.2549    -49.2105          24.9028    351.6301    -49.2105
          3     -21.1832    -32.4406    489.0433         -21.1832    -32.4406    498.4327
          (     388.8641    202.8446      0.5110 ) (     398.9106    201.9798      0.5100 )
   14     1     341.2549    -24.8951     49.2105         351.6301    -24.9028     49.2105
          2     -42.4742    336.2939    -37.0318         -42.4664    346.6691    -37.0318
          3      32.4406    -21.1832    489.0433          32.4406    -21.1832    498.4327
          (     388.8641    202.8446      0.5110 ) (     398.9106    201.9798      0.5100 )
   15     1     372.2522      6.1329     38.6971         382.6274      6.1251     38.6971
          2      28.3366    372.5868     60.3224          28.3443    382.9619     60.3224
          3      27.2829     66.9227    485.4158          27.2829     66.9227    494.8051
          (     410.0849    179.4467      0.7815 ) (     420.1315    178.8251      0.7799 )
   16     1     372.5868    -28.3366     60.3224         382.9619    -28.3443     60.3224
          2      -6.1329    372.2522    -38.6971          -6.1251    382.6274    -38.6971
          3      66.9227    -27.2829    485.4158          66.9227    -27.2829    494.8051
          (     410.0849    179.4467      0.7815 ) (     420.1315    178.8251      0.7799 )
   17     1    5561.3309     17.4255     -0.0000        5571.7061     17.4177     -0.0000
          2     -17.4255   5561.3309      0.0000         -17.4177   5571.7061     -0.0000
          3      -0.0000      0.0000   5585.5471          -0.0000      0.0000   5594.9364
          (    5569.4029     24.2162      1.0000 ) (    5579.4495     23.2303      1.0000 )
   18     1    5474.2996     -3.8558     -0.0000        5484.6748     -3.8636     -0.0000
          2       3.8558   5474.2996      0.0000           3.8636   5484.6748      0.0000
          3       0.0000      0.0000   5539.2225           0.0000      0.0000   5548.6118
          (    5495.9405     64.9229      1.0000 ) (    5505.9871     63.9370      1.0000 )
   19     1    3359.4536    917.4049  -3488.3342        3369.8288    917.3971  -3488.3342
          2     855.0154   4226.6183   2034.4552         855.0232   4236.9935   2034.4552
          3   -3424.0315   2046.1971  -2841.4050       -3424.0315   2046.1971  -2832.0156
          (    1581.5557   9830.1690     -0.9712 ) (    1591.6022   9830.7586     -0.9712 )
   20     1    4226.6183   -855.0154  -2034.4552        4236.9935   -855.0232  -2034.4552
          2    -917.4049   3359.4536  -3488.3342        -917.3971   3369.8288  -3488.3342
          3   -2046.1971  -3424.0315  -2841.4050       -2046.1971  -3424.0315  -2832.0156
          (    1581.5557   9830.1690     -0.9712 ) (    1591.6022   9830.7586     -0.9712 )
   21     1    3359.4536    917.4049   3488.3342        3369.8288    917.3971   3488.3342
          2     855.0154   4226.6183  -2034.4552         855.0232   4236.9935  -2034.4552
          3    3424.0315  -2046.1971  -2841.4050        3424.0315  -2046.1971  -2832.0156
          (    1581.5557   9830.1690     -0.9712 ) (    1591.6022   9830.7586     -0.9712 )
   22     1    4226.6183   -855.0154   2034.4552        4236.9935   -855.0232   2034.4552
          2    -917.4049   3359.4536   3488.3342        -917.3971   3369.8288   3488.3342
          3    2046.1971   3424.0315  -2841.4050        2046.1971   3424.0315  -2832.0156
          (    1581.5557   9830.1690     -0.9712 ) (    1591.6022   9830.7586     -0.9712 )
```

The susceptibility's mean is -198.4. For a cell of 343.7 Å³ that is -0.958×10⁻⁶ by volume, so the sample's own field adds −(8π/3) × (-0.958) = 8.03 ppm. Atom 1's tensor without that term has the diagonal 364.61, 373.88, 472.09, whose mean is 403.53. With the term, and averaged over like atoms, F1 has 411.55 ppm. Like atoms differ by at most 0.00 ppm before they are averaged.

| Site | σ₁₁ | σ₂₂ | σ₃₃ | Isotropic |
| --- | --- | --- | --- | --- |
| F1 | 335.5 | 369.1 | 530.0 | 411.6 |
| F2 | 351.9 | 371.5 | 530.9 | 418.1 |
| F3 | 302.6 | 366.3 | 542.5 | 403.8 |
| F4 | 312.9 | 362.5 | 515.3 | 396.9 |
| Ba1 | 5569.6 | 5569.6 | 5593.2 | 5577.4 |
| Ba2 | 5482.5 | 5482.5 | 5546.8 | 5504.0 |
| Au1 | -4916.9 | 4772.1 | 4913.6 | 1589.6 |

The coarser mesh makes the crystal repeat after at least 29.1 Å, with 72 k-points. On it r²SCAN-L's least direct gap is 2.81 eV. VASP's susceptibility, in 10⁻⁶ cm³ per mole of cells, and its tensors, in ppm, are:

```
Approximate magnetic susceptibility, vGv (10^-6 cm^3/mole)
     1       -203.159164         -0.071305         -0.000000
     2          0.071305       -203.159164          0.000000
     3         -0.000000          0.000000       -188.195465

CSA tensor (J. Mason, Solid State Nucl. Magn. Reson. 2, 285 (1993))
  for chemical shielding  (including the isotropic core contribution)
  BDIR labels direction of applied magnetic field (i.e. B0)
  For BDIR==1, B0 along x-axis, etc.
  Induced field listed along cartesian directions for each BDIR
 ------------------------------------------------------------------------------------------
                 EXCLUDING G=0 CONTRIBUTION              INCLUDING G=0 CONTRIBUTION
 ------------------------------------------------------------------------------------------
  ion  BDIR            X           Y           Z                X           Y           Z
          (   iso_shield        span        skew ) (   iso_shield        span        skew )
 ------------------------------------------------------------------------------------------
    1     1     364.5852     17.7427     29.5527         374.9466     17.7396     29.5527
          2      53.5785    373.9200     61.9355          53.5815    384.2813     61.9355
          3      38.0983     77.8799    472.0765          38.0983     77.8799    481.4645
          (     403.5272    194.8305      0.6555 ) (     413.5641    194.2158      0.6560 )
    2     1     373.9200    -53.5785     61.9355         384.2813    -53.5815     61.9355
          2     -17.7427    364.5852    -29.5527         -17.7396    374.9466    -29.5527
          3      77.8799    -38.0983    472.0765          77.8799    -38.0983    481.4645
          (     403.5272    194.8305      0.6555 ) (     413.5641    194.2158      0.6560 )
    3     1     373.9200    -53.5785    -61.9355         384.2813    -53.5815    -61.9355
          2     -17.7427    364.5852     29.5527         -17.7396    374.9466     29.5527
          3     -77.8799     38.0983    472.0765         -77.8799     38.0983    481.4645
          (     403.5272    194.8305      0.6555 ) (     413.5641    194.2158      0.6560 )
    4     1     364.5852     17.7427    -29.5527         374.9466     17.7396    -29.5527
          2      53.5785    373.9200    -61.9355          53.5815    384.2813    -61.9355
          3     -38.0983    -77.8799    472.0765         -38.0983    -77.8799    481.4645
          (     403.5272    194.8305      0.6555 ) (     413.5641    194.2158      0.6560 )
    5     1     372.2657      6.1415    -38.6835         382.6271      6.1385    -38.6835
          2      28.3465    372.5442    -60.3410          28.3495    382.9056    -60.3410
          3     -27.2692    -66.9446    485.3875         -27.2692    -66.9446    494.7756
          (     410.0658    179.4859      0.7807 ) (     420.1028    178.8723      0.7791 )
    6     1     372.5442    -28.3465    -60.3410         382.9056    -28.3495    -60.3410
          2      -6.1415    372.2657     38.6835          -6.1385    382.6271     38.6835
          3     -66.9446     27.2692    485.3875         -66.9446     27.2692    494.7756
          (     410.0658    179.4859      0.7807 ) (     420.1028    178.8723      0.7791 )
    7     1     324.5168     -4.7036     73.3349         334.8782     -4.7066     73.3349
          2      23.7206    363.8917     57.8373          23.7236    374.2531     57.8373
          3      83.3837      2.7830    498.8477          83.3837      2.7830    508.2357
          (     395.7521    240.3611      0.4703 ) (     405.7890    239.6682      0.4679 )
    8     1     363.8917    -23.7206     57.8373         374.2531    -23.7236     57.8373
          2       4.7036    324.5168    -73.3349           4.7066    334.8782    -73.3349
          3       2.7830    -83.3837    498.8477           2.7830    -83.3837    508.2357
          (     395.7521    240.3611      0.4703 ) (     405.7890    239.6682      0.4679 )
    9     1     363.8917    -23.7206    -57.8373         374.2531    -23.7236    -57.8373
          2       4.7036    324.5168     73.3349           4.7066    334.8782     73.3349
          3      -2.7830     83.3837    498.8477          -2.7830     83.3837    508.2357
          (     395.7521    240.3611      0.4703 ) (     405.7890    239.6682      0.4679 )
   10     1     324.5168     -4.7036    -73.3349         334.8782     -4.7066    -73.3349
          2      23.7206    363.8917    -57.8373          23.7236    374.2531    -57.8373
          3     -83.3837     -2.7830    498.8477         -83.3837     -2.7830    508.2357
          (     395.7521    240.3611      0.4703 ) (     405.7890    239.6682      0.4679 )
   11     1     341.2308    -24.8953    -49.1907         351.5922    -24.8983    -49.1907
          2     -42.4742    336.2240     37.0479         -42.4711    346.5853     37.0479
          3     -32.4241     21.2053    489.0129         -32.4241     21.2053    498.4009
          (     388.8225    202.8562      0.5110 ) (     398.8595    202.0024      0.5101 )
   12     1     336.2240     42.4742     37.0479         346.5853     42.4711     37.0479
          2      24.8953    341.2308     49.1907          24.8983    351.5922     49.1907
          3      21.2053     32.4241    489.0129          21.2053     32.4241    498.4009
          (     388.8225    202.8562      0.5110 ) (     398.8595    202.0024      0.5101 )
   13     1     336.2240     42.4742    -37.0479         346.5853     42.4711    -37.0479
          2      24.8953    341.2308    -49.1907          24.8983    351.5922    -49.1907
          3     -21.2053    -32.4241    489.0129         -21.2053    -32.4241    498.4009
          (     388.8225    202.8562      0.5110 ) (     398.8595    202.0024      0.5101 )
   14     1     341.2308    -24.8953     49.1907         351.5922    -24.8983     49.1907
          2     -42.4742    336.2240    -37.0479         -42.4711    346.5853    -37.0479
          3      32.4241    -21.2053    489.0129          32.4241    -21.2053    498.4009
          (     388.8225    202.8562      0.5110 ) (     398.8595    202.0024      0.5101 )
   15     1     372.2657      6.1415     38.6835         382.6271      6.1385     38.6835
          2      28.3465    372.5442     60.3410          28.3495    382.9056     60.3410
          3      27.2692     66.9446    485.3875          27.2692     66.9446    494.7756
          (     410.0658    179.4859      0.7807 ) (     420.1028    178.8723      0.7791 )
   16     1     372.5442    -28.3465     60.3410         382.9056    -28.3495     60.3410
          2      -6.1415    372.2657    -38.6835          -6.1385    382.6271    -38.6835
          3      66.9446    -27.2692    485.3875          66.9446    -27.2692    494.7756
          (     410.0658    179.4859      0.7807 ) (     420.1028    178.8723      0.7791 )
   17     1    5563.5610     17.4718      0.0000        5573.9224     17.4687     -0.0000
          2     -17.4718   5563.5610      0.0000         -17.4687   5573.9224      0.0000
          3       0.0000      0.0000   5584.3816           0.0000      0.0000   5593.7696
          (    5570.5012     20.8206      1.0000 ) (    5580.5381     19.8473      1.0000 )
   18     1    5477.1477     -3.7729      0.0000        5487.5091     -3.7759     -0.0000
          2       3.7729   5477.1477     -0.0000           3.7759   5487.5091     -0.0000
          3      -0.0000     -0.0000   5540.6378          -0.0000     -0.0000   5550.0259
          (    5498.3111     63.4901      1.0000 ) (    5508.3480     62.5168      1.0000 )
   19     1    3358.8611    917.4387  -3488.4873        3369.2225    917.4357  -3488.4873
          2     855.0544   4225.9614   2034.5181         855.0575   4236.3227   2034.5181
          3   -3424.0855   2046.2666  -2841.7836       -3424.0855   2046.2666  -2832.3956
          (    1581.0130   9830.2295     -0.9712 ) (    1591.0499   9830.8116     -0.9712 )
   20     1    4225.9614   -855.0544  -2034.5181        4236.3227   -855.0575  -2034.5181
          2    -917.4387   3358.8611  -3488.4873        -917.4357   3369.2225  -3488.4873
          3   -2046.2666  -3424.0855  -2841.7836       -2046.2666  -3424.0855  -2832.3956
          (    1581.0130   9830.2295     -0.9712 ) (    1591.0499   9830.8116     -0.9712 )
   21     1    3358.8611    917.4387   3488.4873        3369.2225    917.4357   3488.4873
          2     855.0544   4225.9614  -2034.5181         855.0575   4236.3227  -2034.5181
          3    3424.0855  -2046.2666  -2841.7836        3424.0855  -2046.2666  -2832.3956
          (    1581.0130   9830.2295     -0.9712 ) (    1591.0499   9830.8116     -0.9712 )
   22     1    4225.9614   -855.0544   2034.5181        4236.3227   -855.0575   2034.5181
          2    -917.4387   3358.8611   3488.4873        -917.4357   3369.2225   3488.4873
          3    2046.2666   3424.0855  -2841.7836        2046.2666   3424.0855  -2832.3956
          (    1581.0130   9830.2295     -0.9712 ) (    1591.0499   9830.8116     -0.9712 )
```

The susceptibility's mean is -198.2. For a cell of 343.7 Å³ that is -0.957×10⁻⁶ by volume, so the sample's own field adds −(8π/3) × (-0.957) = 8.02 ppm. Atom 1's tensor without that term has the diagonal 364.59, 373.92, 472.08, whose mean is 403.53. With the term, and averaged over like atoms, F1 has 411.55 ppm. Like atoms differ by at most 0.00 ppm before they are averaged.

| Site | σ₁₁ | σ₂₂ | σ₃₃ | Isotropic |
| --- | --- | --- | --- | --- |
| F1 | 335.6 | 369.0 | 530.0 | 411.5 |
| F2 | 351.8 | 371.5 | 530.9 | 418.1 |
| F3 | 302.6 | 366.3 | 542.5 | 403.8 |
| F4 | 312.9 | 362.4 | 515.2 | 396.8 |
| Ba1 | 5571.8 | 5571.8 | 5592.0 | 5578.5 |
| Ba2 | 5485.4 | 5485.4 | 5548.3 | 5506.3 |
| Au1 | -4917.5 | 4771.5 | 4913.1 | 1589.0 |

| Site | Atoms | Isotropic shielding (ppm) | Span (ppm) | Skew |
| --- | --- | --- | --- | --- |
| F1 | 4 | 411.6 ± <0.1 | 194.5 ± <0.1 | +0.66 |
| F2 | 4 | 418.1 ± <0.1 | 179.1 ± <0.1 | +0.78 |
| F3 | 4 | 403.8 ± <0.1 | 239.9 ± <0.1 | +0.47 |
| F4 | 4 | 396.9 ± 0.1 | 202.3 ± <0.1 | +0.51 |
| Ba1 | 1 | 5577.4 ± 1.1 | 23.6 ± 3.4 | +1.00 |
| Ba2 | 1 | 5504.0 ± 2.4 | 64.3 ± 1.4 | +1.00 |
| Au1 | 4 | 1589.6 ± 0.6 | 9830.5 ± 0.1 | -0.97 |

### BaF2, a competing phase

Within 0.02 Å its space group is Fm-3m, and its cell of 3 atoms has these vectors in Å, which fix x, y and z: a₁ = (0.0000, 3.0827, 3.0827); a₂ = (3.0827, 0.0000, 3.0827); a₃ = (3.0827, 3.0827, 0.0000). Each atom's number in VASP's tables for this cell (a supercell has its own), its site and its fractional coordinates are:

```
  1 F1    0.75000 0.75000 0.75000
  2 F1    0.25000 0.25000 0.25000
  3 Ba1   0.50000 0.50000 0.50000
```

| Site | Atoms in the cell | Neighbours (within 1.2 times either atom's nearest, as they are or scaled by covalent radii, with no atom but hydrogen between; a cation among anions lists only those) |
| --- | --- | --- |
| F1 | 2 | 4 Ba at 2.67 Å; 6 F at 3.08 Å |
| Ba1 | 1 | 8 F at 2.67 Å |

The main mesh makes the crystal repeat after at least 24.7 Å, with 256 k-points. On it r²SCAN-L's least direct gap is 7.42 eV. VASP's susceptibility, in 10⁻⁶ cm³ per mole of cells, and its tensors, in ppm, are:

```
Approximate magnetic susceptibility, vGv (10^-6 cm^3/mole)
     1        -31.739410          0.000000          0.000000
     2          0.000000        -31.739410          0.000000
     3         -0.000000          0.000000        -31.739410

CSA tensor (J. Mason, Solid State Nucl. Magn. Reson. 2, 285 (1993))
  for chemical shielding  (including the isotropic core contribution)
  BDIR labels direction of applied magnetic field (i.e. B0)
  For BDIR==1, B0 along x-axis, etc.
  Induced field listed along cartesian directions for each BDIR
 ------------------------------------------------------------------------------------------
                 EXCLUDING G=0 CONTRIBUTION              INCLUDING G=0 CONTRIBUTION
 ------------------------------------------------------------------------------------------
  ion  BDIR            X           Y           Z                X           Y           Z
          (   iso_shield        span        skew ) (   iso_shield        span        skew )
 ------------------------------------------------------------------------------------------
    1     1     132.1152     -0.0000      0.0000         142.4668     -0.0000      0.0000
          2       0.0000    132.1152      0.0000           0.0000    142.4668      0.0000
          3      -0.0000      0.0000    132.1152          -0.0000      0.0000    142.4668
          (     132.1152      0.0000      0.0000 ) (     142.4668      0.0000      0.0000 )
    2     1     132.1152     -0.0000      0.0000         142.4668     -0.0000      0.0000
          2       0.0000    132.1152      0.0000           0.0000    142.4668      0.0000
          3      -0.0000     -0.0000    132.1152          -0.0000     -0.0000    142.4668
          (     132.1152      0.0000      0.0000 ) (     142.4668      0.0000      0.0000 )
    3     1    5383.5213     -0.0000     -0.0000        5393.8729     -0.0000     -0.0000
          2      -0.0000   5383.5213     -0.0000          -0.0000   5393.8729     -0.0000
          3       0.0000      0.0000   5383.5213           0.0000      0.0000   5393.8729
          (    5383.5213      0.0000      0.0000 ) (    5393.8729      0.0000      0.0000 )
```

The susceptibility's mean is -31.7. For a cell of 58.6 Å³ that is -0.900×10⁻⁶ by volume, so the sample's own field adds −(8π/3) × (-0.900) = 7.54 ppm. Atom 1's tensor without that term has the diagonal 132.12, 132.12, 132.12, whose mean is 132.12. With the term, and averaged over like atoms, F1 has 139.65 ppm. Like atoms differ by at most 0.00 ppm before they are averaged.

| Site | σ₁₁ | σ₂₂ | σ₃₃ | Isotropic |
| --- | --- | --- | --- | --- |
| F1 | 139.7 | 139.7 | 139.7 | 139.7 |
| Ba1 | 5391.1 | 5391.1 | 5391.1 | 5391.1 |

The coarser mesh makes the crystal repeat after at least 18.5 Å, with 108 k-points. On it r²SCAN-L's least direct gap is 7.65 eV. VASP's susceptibility, in 10⁻⁶ cm³ per mole of cells, and its tensors, in ppm, are:

```
Approximate magnetic susceptibility, vGv (10^-6 cm^3/mole)
     1        -31.757519          0.000000         -0.000000
     2         -0.000000        -31.757519          0.000000
     3          0.000000         -0.000000        -31.757519

CSA tensor (J. Mason, Solid State Nucl. Magn. Reson. 2, 285 (1993))
  for chemical shielding  (including the isotropic core contribution)
  BDIR labels direction of applied magnetic field (i.e. B0)
  For BDIR==1, B0 along x-axis, etc.
  Induced field listed along cartesian directions for each BDIR
 ------------------------------------------------------------------------------------------
                 EXCLUDING G=0 CONTRIBUTION              INCLUDING G=0 CONTRIBUTION
 ------------------------------------------------------------------------------------------
  ion  BDIR            X           Y           Z                X           Y           Z
          (   iso_shield        span        skew ) (   iso_shield        span        skew )
 ------------------------------------------------------------------------------------------
    1     1     132.2191     -0.0000      0.0000         142.5427     -0.0000      0.0000
          2      -0.0000    132.2191     -0.0000          -0.0000    142.5427     -0.0000
          3       0.0000     -0.0000    132.2191           0.0000     -0.0000    142.5427
          (     132.2191      0.0000      0.0000 ) (     142.5427      0.0000      0.0000 )
    2     1     132.2191     -0.0000      0.0000         142.5427     -0.0000      0.0000
          2      -0.0000    132.2191     -0.0000          -0.0000    142.5427     -0.0000
          3       0.0000     -0.0000    132.2191           0.0000     -0.0000    142.5427
          (     132.2191      0.0000      0.0000 ) (     142.5427      0.0000      0.0000 )
    3     1    5383.7443      0.0000      0.0000        5394.0679      0.0000      0.0000
          2       0.0000   5383.7443      0.0000           0.0000   5394.0679      0.0000
          3      -0.0000      0.0000   5383.7443          -0.0000      0.0000   5394.0679
          (    5383.7443      0.0000      0.0000 ) (    5394.0679      0.0000      0.0000 )
```

The susceptibility's mean is -31.8. For a cell of 58.6 Å³ that is -0.900×10⁻⁶ by volume, so the sample's own field adds −(8π/3) × (-0.900) = 7.54 ppm. Atom 1's tensor without that term has the diagonal 132.22, 132.22, 132.22, whose mean is 132.22. With the term, and averaged over like atoms, F1 has 139.76 ppm. Like atoms differ by at most 0.00 ppm before they are averaged.

| Site | σ₁₁ | σ₂₂ | σ₃₃ | Isotropic |
| --- | --- | --- | --- | --- |
| F1 | 139.8 | 139.8 | 139.8 | 139.8 |
| Ba1 | 5391.3 | 5391.3 | 5391.3 | 5391.3 |

| Site | Atoms | Isotropic shielding (ppm) | Span (ppm) | Skew |
| --- | --- | --- | --- | --- |
| F1 | 2 | 139.7 ± 0.1 | 0.0 ± <0.1 | none |
| Ba1 | 1 | 5391.1 ± 0.2 | 0.0 ± <0.1 | none |

### Shifts

F's mean shielding in BaAu2F8 is 407.6 ppm, so F1 has a shift of 407.6 − (148.7) = +258.8 ppm. The others follow in the same way.

| Element | Reference | Its mean shielding (ppm) |
| --- | --- | --- |
| F | BaAu2F8 | 407.6 |
| Ba | BaAu2F8 | 5540.7 |
| Au | BaAu2F8 | 1589.6 |

| Phase | Site | Reference | Shift (ppm) |
| --- | --- | --- | --- |
| S1 | F1 | BaAu2F8 | +258.8 ± 0.1 |
| S1 | F2 | BaAu2F8 | +288.1 ± 0.3 |
| S1 | F3 | BaAu2F8 | +266.9 ± <0.1 |
| S1 | F4 | BaAu2F8 | -12.6 ± <0.1 |
| S1 | F5 | BaAu2F8 | -6.6 ± <0.1 |
| BaAu2F8 | F1 | BaAu2F8 | -4.0 ± <0.1 |
| BaAu2F8 | F2 | BaAu2F8 | -10.5 ± <0.1 |
| BaAu2F8 | F3 | BaAu2F8 | +3.8 ± <0.1 |
| BaAu2F8 | F4 | BaAu2F8 | +10.7 ± <0.1 |
| BaF2 | F1 | BaAu2F8 | +267.9 ± 0.1 |
| S1 | Ba1 | BaAu2F8 | +133.3 ± 3.3 |
| S1 | Ba2 | BaAu2F8 | +119.7 ± 3.5 |
| BaAu2F8 | Ba1 | BaAu2F8 | -36.7 ± 0.6 |
| BaAu2F8 | Ba2 | BaAu2F8 | +36.7 ± 0.6 |
| BaF2 | Ba1 | BaAu2F8 | +149.6 ± 1.5 |
| S1 | Au1 | BaAu2F8 | +106.4 ± 2.3 |

### Pictures

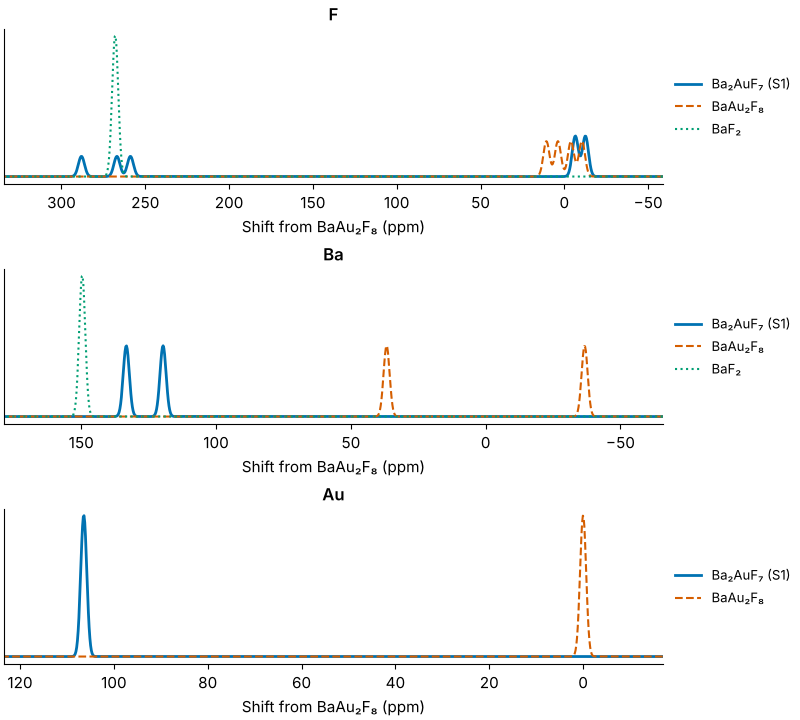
The isotropic NMR lines of Ba2AuF7 (S1) and of its competing phases, as fast spinning would leave them, in r²SCAN-L. Areas follow the numbers of atoms. The widths are only for drawing, and quadrupolar shifts and broadening are left out.

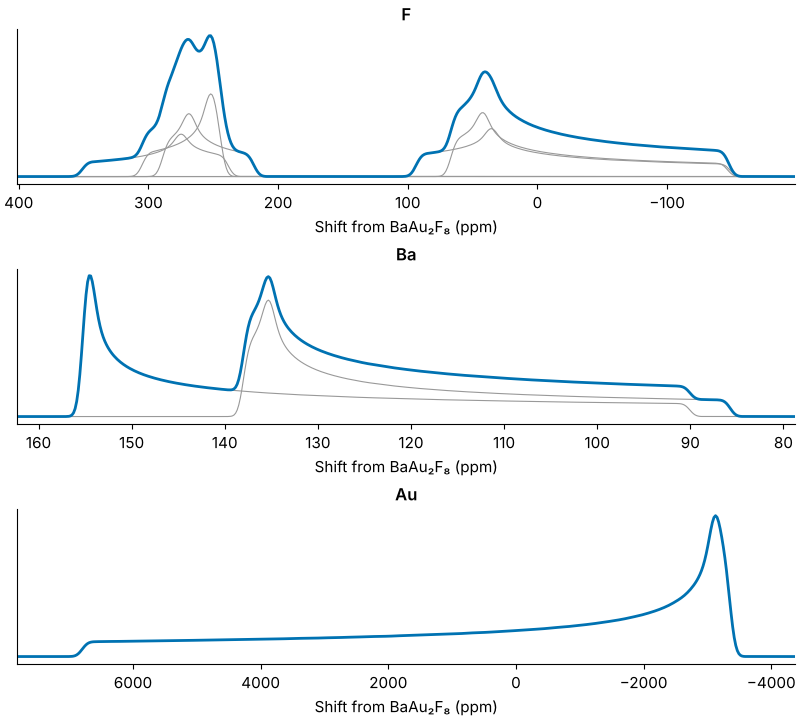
The lines of a powder of Ba2AuF7 (S1) at rest, from the shieldings' anisotropy alone. Thick lines are the sums, and thin ones single sites. Quadrupolar and dipolar broadening are left out.


Each is the whole time from the start to the converged result. Like runs can differ several times over from one machine to another.

```
```

## X-ray absorption at the K edges of Ba2AuF7, polymorph S1

At a K edge an X-ray lifts a 1s electron into the empty states that have p character at the same atom. The edge's place follows the atom's charge, and its shape the neighbours' arrangement, so it is a fingerprint of the site that needs no long-range order. An electron-loss spectrum at small angles has the same shape.

The hole pulls those states down, so it is put in. For each absorbing site a supercell is converged in r²SCAN at a cutoff of 450 eV, with the atoms held and one electron taken from that atom's 1s shell. With that density held, many more bands are found on a mesh at least as fine, and VASP sums the dipole transitions into the imaginary permittivity ε₂. It prints that multiplied by the factor CH_AMPLIFICATION, and the cross-section is σ = ωε₂V/c, with V the supercell's volume.

A transition's energy is the cost of making the hole, plus the empty level's own energy, which in a metal is counted from the Fermi level. That holds a constant of the absorber's PAW file, so only differences between crystals have meaning. The absorbing atom can have a fuller PAW file than the others, with its hole or without, so one supercell's energy and count of electrons can differ from one absorbing element to the next. The holes are made on sites that are picked to differ in the ground state's core levels and in neighbours, and each stands for the sites that are most like it in both. Quadrupole transitions, spin–orbit coupling, vibrations, multiplets and the hole's lifetime are left out.

Polymorph S1 has the space group C2/m and 20 atoms in its cell.

For reference, BaAu2F8 and BaF2 are relaxed in the same way and put through the same calculation. They made up the lowest mixture of competing phases at 0 K in the learned potential of the structure search. DFT may favour another mixture, so a sample that split could hold other phases, with other spectra.

### Ba2AuF7, polymorph S1

Within 0.02 Å its space group is C2/m, and its cell of 20 atoms has these vectors in Å, which fix x, y and z: a₁ = (0.0000, 5.4201, 0.0000); a₂ = (-1.1519, 0.0000, 6.4918); a₃ = (9.2092, -2.7101, 0.0119). Each atom's number in VASP's tables for this cell (a supercell has its own), its site and its fractional coordinates are:

(This output is printed above, under “NMR shieldings of Ba2AuF7, polymorph S1”.)

(This table is printed above, under “NMR shieldings of Ba2AuF7, polymorph S1”.)

Its holes are made in a supercell of 40 atoms, in which a hole's images lie at least 8.5 Å away. The electron leaves the cell, whose charge a uniform background cancels.

With this electronic permittivity, from r²SCAN for independent particles, the images' energy is 0.824 eV.

```
  frequency dependent      REAL DIELECTRIC FUNCTION (independent particle, no local field effects) density-density
     E(ev)        X           Y           Z          XY          YZ          ZX
  --------------------------------------------------------------------------------------------------------------
    0.000000    2.847771    3.017566    2.823814    0.000000   -0.000000    0.306848
```

A hole in F2's 1s shell, on a 2×2×2 mesh. The settings with the hole are below, and then the last cycles without it and with it.

```
ENCUT = 450
LREAL = Auto
NBANDS = 168
ISMEAR = 0
SIGMA = 0.03
METAGGA = R2SCAN
ICORELEVEL = 2
CLNT = 1
CLN = 1
CLL = 0
CLZ = 1
NELECT = 320.0

       N       E                     dE             d eps       ncg     rms          rms(c)
DAV:   8    -0.620693836091E+03    0.47859E-04   -0.17625E-04  2264   0.716E-02    0.152E-02
DAV:   9    -0.620693841837E+03   -0.57458E-05   -0.70207E-05  1688   0.293E-02
   1 F= -.62069384E+03 E0= -.62069384E+03  d E =-.324438E-19
the core state eigenenergies are
   1-  1s   -666.8476

       N       E                     dE             d eps       ncg     rms          rms(c)
DAV:  12    -0.799712504890E+03    0.49554E-04   -0.32725E-04  2832   0.746E-02    0.420E-02
DAV:  13    -0.799712513090E+03   -0.82005E-05   -0.91596E-05  1880   0.436E-02
   1 F= -.79971251E+03 E0= -.79971251E+03  d E =-.116532E-23
```

The transitions use 528 bands on a 3×3×3 mesh, and are amplified 20000 times. These are VASP's rows round the strongest, with the energy in eV on its own scale and ε₂ along xx, yy and zz, cut of the off-diagonal columns, which aren't used:

```
    670.700147677963      1.032934474912      0.024854868381      1.377769150335
    670.723064752541      1.140343290485      0.019307111770      1.399988490370
    670.745981827119      1.557987289446      0.012882391399      1.344389111366
    670.768898901698      2.472355380131      0.010532517584      1.502714089701
    670.791815976276      3.567264715023      0.013037722802      2.012405788412
    670.814733050854      4.272815848641      0.018540163443      2.679880049264
    670.837650125432      4.271223604272      0.024633601224      3.145911327842
    670.860567200010      3.704179826104      0.029487733011      3.166885338385
    670.883484274589      3.131076074501      0.034610783165      2.759855491415
    670.906401349167      2.985342871905      0.048866377957      2.139530653907
    670.929318423745      3.015876109117      0.085562515560      1.576740896576
    670.952235498323      2.686212093751      0.144546592899      1.189907750461
    670.975152572901      1.944453131423      0.202626040205      0.895982062957
```

In the strongest row the mean of xx, yy and zz is 2.48, so before any further broadening σ = 670.8 eV × (2.48/20000) × 648 Å³/(ħc = 1973.3 eV Å) = 2.73 Mb, as 1 Å² is 100 Mb. The table's scale differs from the bands' by a constant, and on theirs that row is at 7.45 eV.

With the PAW file's arbitrary constant, the hole changes the energy by (-799.713) − (-620.694) = -179.019 eV, and the lowest empty level is at 1.704 eV. So on the scale with that constant, which isn't the photon's energy, the transitions begin at -177.315 eV. This site stands for F1, F2.

A hole in F3's 1s shell, on a 2×2×2 mesh. The settings with the hole are below, and then the last cycles without it and with it.

```
ENCUT = 450
LREAL = Auto
NBANDS = 168
ISMEAR = 0
SIGMA = 0.03
METAGGA = R2SCAN
ICORELEVEL = 2
CLNT = 1
CLN = 1
CLL = 0
CLZ = 1
NELECT = 320.0

       N       E                     dE             d eps       ncg     rms          rms(c)
DAV:   8    -0.620696338094E+03    0.48440E-04   -0.18231E-04  2280   0.724E-02    0.148E-02
DAV:   9    -0.620696344850E+03   -0.67559E-05   -0.64818E-05  1616   0.294E-02
   1 F= -.62069634E+03 E0= -.62069634E+03  d E =-.984294E-17
the core state eigenenergies are
   1-  1s   -667.0561

       N       E                     dE             d eps       ncg     rms          rms(c)
DAV:  12    -0.799624124970E+03    0.50387E-04   -0.66575E-04  3144   0.119E-01    0.433E-02
DAV:  13    -0.799624117229E+03    0.77407E-05   -0.15089E-04  2336   0.504E-02
   1 F= -.79962412E+03 E0= -.79962412E+03  d E =-.269836E-22
```

The transitions use 528 bands on a 3×3×3 mesh, and are amplified 20000 times. These are VASP's rows round the strongest, with the energy in eV on its own scale and ε₂ along xx, yy and zz, cut of the off-diagonal columns, which aren't used:

```
    670.700487838841      0.145480737222      0.007370265480      0.037655919275
    670.723383647934      0.437979963225      0.024492701707      0.111143949418
    670.746279457028      0.979647221234      0.056562021355      0.267471651765
    670.769175266122      1.674665822053      0.093730834434      0.512161797755
    670.792071075216      2.424734702455      0.121996331369      0.849935602698
    670.814966884310      3.153129370469      0.141583426429      1.242429841671
    670.837862693404      3.508544481509      0.157005984348      1.494260921954
    670.860758502498      3.114394923495      0.166030612326      1.398502977727
    670.883654311592      2.246537633836      0.169094657363      1.057365976760
    670.906550120686      1.505058382970      0.160608372465      0.741630847609
    670.929445929780      1.024544485643      0.132904767066      0.522374658461
    670.952341738874      0.645253477525      0.103624350892      0.347089892391
    670.975237547968      0.354956106778      0.096484398646      0.235588196424
```

In the strongest row the mean of xx, yy and zz is 1.72, so before any further broadening σ = 670.8 eV × (1.72/20000) × 648 Å³/(ħc = 1973.3 eV Å) = 1.9 Mb, as 1 Å² is 100 Mb. The table's scale differs from the bands' by a constant, and on theirs that row is at 7.45 eV.

With the PAW file's arbitrary constant, the hole changes the energy by (-799.624) − (-620.696) = -178.928 eV, and the lowest empty level is at 1.625 eV. So on the scale with that constant, which isn't the photon's energy, the transitions begin at -177.303 eV. This site stands for F3.

A hole in F4's 1s shell, on a 2×2×2 mesh. The settings with the hole are below, and then the last cycles without it and with it.

```
ENCUT = 450
LREAL = Auto
NBANDS = 168
ISMEAR = 0
SIGMA = 0.03
METAGGA = R2SCAN
ICORELEVEL = 2
CLNT = 1
CLN = 1
CLL = 0
CLZ = 1
NELECT = 320.0

       N       E                     dE             d eps       ncg     rms          rms(c)
DAV:   8    -0.620706171985E+03    0.57855E-04   -0.18655E-04  2312   0.910E-02    0.184E-02
DAV:   9    -0.620706178182E+03   -0.61972E-05   -0.89400E-05  1752   0.368E-02
   1 F= -.62070618E+03 E0= -.62070618E+03  d E =-.397599E-15
the core state eigenenergies are
   1-  1s   -669.6952

       N       E                     dE             d eps       ncg     rms          rms(c)
DAV:  25    -0.797418725523E+03   -0.18186E-03   -0.36526E-04  2752   0.594E-02    0.491E-02
DAV:  26    -0.797418740718E+03   -0.15195E-04   -0.87708E-06  1520   0.129E-02
   1 F= -.79741874E+03 E0= -.79741863E+03  d E =-.219322E-03
```

The transitions use 528 bands on a 3×3×3 mesh, and are amplified 20000 times. These are VASP's rows round the strongest, with the energy in eV on its own scale and ε₂ along xx, yy and zz, cut of the off-diagonal columns, which aren't used:

```
    662.935945377959      0.011814336483      0.018868903003      0.009275274366
    662.959089485931      0.038843923147      0.063262790895      0.034946465928
    662.982233593902      0.208224286250      0.341159699084      0.195278002502
    663.005377701873      0.874066712962      1.433796216802      0.824238804734
    663.028521809845      2.456373619228      4.032298444848      2.319943704943
    663.051665917816      4.550818296882      7.475970167438      4.303193162736
    663.074810025787      5.551459178085      9.126924872811      5.255387073903
    663.097954133758      4.458810725248      7.336558276732      4.225672613891
    663.121098241730      2.357666061885      3.882610797111      2.236742491200
    663.144242349701      0.820535254243      1.352429385642      0.779220505643
    663.167386457672      0.187892616445      0.309960263748      0.178595789718
    663.190530565644      0.028295661483      0.046719094477      0.026918243438
    663.213674673615      0.002800871218      0.004628519391      0.002666563746
```

In the strongest row the mean of xx, yy and zz is 6.64, so before any further broadening σ = 663.1 eV × (6.64/20000) × 648 Å³/(ħc = 1973.3 eV Å) = 7.24 Mb, as 1 Å² is 100 Mb. The table's scale differs from the bands' by a constant, and on theirs that row is at -0.31 eV.

With the PAW file's arbitrary constant, the hole changes the energy by (-797.419) − (-620.706) = -176.712 eV, and the lowest empty level is at -0.318 eV. So on the scale with that constant, which isn't the photon's energy, the transitions begin at -177.030 eV. This site stands for F4.

A hole in F5's 1s shell, on a 2×2×2 mesh. The hole pulls an empty level down to the valence top or below it, and the gap, which is negative if an empty level of one spin lies under a filled one of the other, goes from 2.08 to 0.07 eV. Electrons flow into that level, and the charge may spread. The settings with the hole are below, and then the last cycles without it and with it.

```
ENCUT = 450
LREAL = Auto
NBANDS = 168
ISMEAR = 0
SIGMA = 0.03
METAGGA = R2SCAN
ICORELEVEL = 2
CLNT = 1
CLN = 1
CLL = 0
CLZ = 1
NELECT = 320.0

       N       E                     dE             d eps       ncg     rms          rms(c)
DAV:   8    -0.620711423866E+03    0.64326E-04   -0.19640E-04  2384   0.867E-02    0.192E-02
DAV:   9    -0.620711431014E+03   -0.71477E-05   -0.80407E-05  1696   0.341E-02
   1 F= -.62071143E+03 E0= -.62071143E+03  d E =-.523243E-14
the core state eigenenergies are
   1-  1s   -669.5249

       N       E                     dE             d eps       ncg     rms          rms(c)
DAV:  20    -0.797654541972E+03   -0.71331E-04   -0.36368E-05  1504   0.272E-02    0.713E-02
DAV:  21    -0.797654551942E+03   -0.99703E-05   -0.12734E-04  2288   0.451E-02
   1 F= -.79765455E+03 E0= -.79765333E+03  d E =-.244917E-02
```

The transitions use 528 bands on a 3×3×3 mesh, and are amplified 20000 times. These are VASP's rows round the strongest, with the energy in eV on its own scale and ε₂ along xx, yy and zz, cut of the off-diagonal columns, which aren't used:

```
    662.896795927612      0.008546944601      0.015475261789      0.008693265461
    662.919885733343      0.051960698647      0.094295126322      0.049933275591
    662.942975539074      0.284083357491      0.515990220538      0.269819066662
    662.966065344804      1.099525396959      1.998282137136      1.043636604999
    662.989155150535      2.853303835602      5.188583740191      2.711100649453
    663.012244956266      4.918874515461      8.950012081345      4.679724324430
    663.035334761996      5.626740096363     10.244159002842      5.360145485010
    663.058424567727      4.270893137379      7.780338477602      4.073713845071
    663.081514373458      2.150896979329      3.920603647600      2.054093084768
    663.104604179188      0.718477403227      1.310354190964      0.686929607014
    663.127693984919      0.159087885029      0.290295697737      0.152265314554
    663.150783790650      0.023331034974      0.042594106558      0.022352583750
    663.173873596381      0.002264006748      0.004135130700      0.002171038965
```

In the strongest row the mean of xx, yy and zz is 7.08, so before any further broadening σ = 663.0 eV × (7.08/20000) × 648 Å³/(ħc = 1973.3 eV Å) = 7.71 Mb, as 1 Å² is 100 Mb. The table's scale differs from the bands' by a constant, and on theirs that row is at -0.35 eV.

With the PAW file's arbitrary constant, the hole changes the energy by (-797.653) − (-620.711) = -176.942 eV, and the lowest empty level is at -0.362 eV. So on the scale with that constant, which isn't the photon's energy, the transitions begin at -177.303 eV. This site stands for F5.

A hole in Ba2's 1s shell, on a 2×2×2 mesh. The settings with the hole are below, and then the last cycles without it and with it.

```
ENCUT = 450
LREAL = Auto
NBANDS = 168
ISMEAR = 0
SIGMA = 0.03
METAGGA = R2SCAN
ICORELEVEL = 2
CLNT = 2
CLN = 1
CLL = 0
CLZ = 1
NELECT = 320.0

       N       E                     dE             d eps       ncg     rms          rms(c)
DAV:   8    -0.622195666550E+03    0.51536E-04   -0.15897E-04  2232   0.744E-02    0.268E-02
DAV:   9    -0.622195672789E+03   -0.62386E-05   -0.12142E-04  1776   0.652E-02
   1 F= -.62219567E+03 E0= -.62219567E+03  d E =-.857054E-14
the core state eigenenergies are
  29-  1s -37376.6303  2s  -5929.0494  2p  -5322.5012  3s  -1256.3031  3p  -1060.6858
       3d   -776.9538  4s   -244.4241  4p   -180.7166  4d    -87.6908

       N       E                     dE             d eps       ncg     rms          rms(c)
DAV:   4    -0.486226489440E+02    0.12118E-05   -0.50602E-06  1520   0.104E-02    0.599E-03
DAV:   5    -0.486226476713E+02    0.12727E-05   -0.25871E-06  1512   0.787E-03
   1 F= -.48622648E+02 E0= -.48622648E+02  d E =-.173063E-11
```

The transitions use 528 bands on a 3×3×3 mesh, and are amplified 5e+07 times. These are VASP's rows round the strongest, with the energy in eV on its own scale and ε₂ along xx, yy and zz, cut of the off-diagonal columns, which aren't used:

```
  37264.403934064350      0.405000145955      0.301896225453      0.294925920015
  37264.428761618408      0.475360542600      0.355278017625      0.339591416490
  37264.453589172466      0.515885323505      0.347784472874      0.441632043542
  37264.478416726524      0.559489760031      0.327779480228      0.578958685910
  37264.503244280582      0.632623844145      0.376161151619      0.724512435315
  37264.528071834640      0.722624100797      0.497347702414      0.806167454597
  37264.552899388698      0.741044256696      0.589601666384      0.770409948402
  37264.577726942749      0.605203691733      0.561070174955      0.651660980438
  37264.602554496807      0.394778234453      0.469605440916      0.542599688973
  37264.627382050865      0.254963933686      0.428714896829      0.497813515925
  37264.652209604923      0.201248807166      0.448863631023      0.500586116261
  37264.677037158981      0.172732868385      0.469886220332      0.505811320180
  37264.701864713039      0.156954345945      0.475473368347      0.494038034821
```

In the strongest row the mean of xx, yy and zz is 0.7, so before any further broadening σ = 37264.6 eV × (0.7/5e+07) × 648 Å³/(ħc = 1973.3 eV Å) = 0.0171 Mb, as 1 Å² is 100 Mb. The table's scale differs from the bands' by a constant, and on theirs that row is at 15.96 eV.

With the PAW file's arbitrary constant, the hole changes the energy by (-48.623) − (-622.196) = 573.573 eV, and the lowest empty level is at 0.771 eV. So on the scale with that constant, which isn't the photon's energy, the transitions begin at 574.344 eV. This site stands for Ba1, Ba2.

### BaAu2F8, a competing phase

Within 0.02 Å its space group is I-4, and its cell of 22 atoms has these vectors in Å, which fix x, y and z: a₁ = (0.0000, 0.0000, -7.3060); a₂ = (4.8502, -4.8502, -3.6530); a₃ = (-4.8502, -4.8502, 3.6530). Each atom's number in VASP's tables for this cell (a supercell has its own), its site and its fractional coordinates are:

(This output is printed above, under “NMR shieldings of Ba2AuF7, polymorph S1”.)

(This table is printed above, under “NMR shieldings of Ba2AuF7, polymorph S1”.)

Its holes are made in a supercell of 66 atoms, in which a hole's images lie at least 9.7 Å away. The electron leaves the cell, whose charge a uniform background cancels.

With this electronic permittivity, from r²SCAN for independent particles, the images' energy is 0.648 eV.

```
  frequency dependent      REAL DIELECTRIC FUNCTION (independent particle, no local field effects) density-density
     E(ev)        X           Y           Z
  ------------------------------------------------
    0.000000    3.298439    3.298439    2.660557
```

Only the diagonal is shown and used.

A hole in F1's 1s shell, on a 2×2×2 mesh. The settings with the hole are below, and then the last cycles without it and with it.

```
ENCUT = 450
LREAL = Auto
NBANDS = 274
ISMEAR = 0
SIGMA = 0.03
METAGGA = R2SCAN
ICORELEVEL = 2
CLNT = 1
CLN = 1
CLL = 0
CLZ = 1
NELECT = 528.0

       N       E                     dE             d eps       ncg     rms          rms(c)
DAV:   7    -0.105101992722E+04   -0.12076E-03   -0.28610E-04  4215   0.456E-02    0.288E-02
DAV:   8    -0.105101994408E+04   -0.16855E-04   -0.25419E-05  2640   0.283E-02
   1 F= -.10510199E+04 E0= -.10510199E+04  d E =-.500226E-21
the core state eigenenergies are
   1-  1s   -669.1551

       N       E                     dE             d eps       ncg     rms          rms(c)
DAV:  13    -0.122817118974E+04   -0.46404E-04   -0.96504E-04  4815   0.837E-02    0.810E-02
DAV:  14    -0.122817118791E+04    0.18317E-05   -0.51646E-05  2880   0.322E-02
   1 F= -.12281712E+04 E0= -.12281712E+04  d E =-.289513E-19
```

The transitions use 900 bands on a 3×3×3 mesh, and are amplified 20000 times. These are VASP's rows round the strongest, with the energy in eV on its own scale and ε₂ along xx, yy and zz, cut of the off-diagonal columns, which aren't used:

```
    663.051256554200      0.008548990777      0.000226901443      0.001252559398
    663.074688072329      0.084431737039      0.002242144921      0.012367612686
    663.098119590459      0.538468670982      0.014307746471      0.078855933878
    663.121551108588      2.217782755672      0.058965721616      0.324701276448
    663.144982626717      5.899566948450      0.156959290826      0.863522473284
    663.168414144847     10.136797015191      0.269879342455      1.483339223041
    663.191845662976     11.251111138457      0.299765100428      1.645960287771
    663.215277181106      8.067441007597      0.215105640551      1.179892006488
    663.238708699235      3.737232798111      0.099726066990      0.546434128841
    663.262140217364      1.118569081195      0.029872701451      0.163504896470
    663.285571735494      0.216318545040      0.005781858203      0.031611238102
    663.309003253623      0.027030757710      0.000723104126      0.003948987297
    663.332434771753      0.002182561127      0.000058436325      0.000318767565
```

In the strongest row the mean of xx, yy and zz is 4.4, so before any further broadening σ = 663.2 eV × (4.4/20000) × 1031 Å³/(ħc = 1973.3 eV Å) = 7.62 Mb, as 1 Å² is 100 Mb. The table's scale differs from the bands' by a constant, and on theirs that row is at -0.19 eV.

With the PAW file's arbitrary constant, the hole changes the energy by (-1228.171) − (-1051.020) = -177.151 eV, and the lowest empty level is at -0.200 eV. So on the scale with that constant, which isn't the photon's energy, the transitions begin at -177.351 eV. This site stands for F1.

A hole in F2's 1s shell, on a 2×2×2 mesh. The settings with the hole are below, and then the last cycles without it and with it.

```
ENCUT = 450
LREAL = Auto
NBANDS = 274
ISMEAR = 0
SIGMA = 0.03
METAGGA = R2SCAN
ICORELEVEL = 2
CLNT = 1
CLN = 1
CLL = 0
CLZ = 1
NELECT = 528.0

       N       E                     dE             d eps       ncg     rms          rms(c)
DAV:   7    -0.105101914774E+04   -0.10492E-03   -0.23282E-04  3825   0.394E-02    0.270E-02
DAV:   8    -0.105101916058E+04   -0.12839E-04   -0.22205E-05  2640   0.257E-02
   1 F= -.10510192E+04 E0= -.10510192E+04  d E =-.426190E-21
the core state eigenenergies are
   1-  1s   -669.2994

       N       E                     dE             d eps       ncg     rms          rms(c)
DAV:  13    -0.122796636046E+04   -0.13997E-04   -0.14520E-03  4830   0.110E-01    0.822E-02
DAV:  14    -0.122796635836E+04    0.21014E-05   -0.12067E-04  3570   0.418E-02
   1 F= -.12279664E+04 E0= -.12279664E+04  d E =-.156314E-11
```

The transitions use 900 bands on a 3×3×3 mesh, and are amplified 20000 times. These are VASP's rows round the strongest, with the energy in eV on its own scale and ε₂ along xx, yy and zz, cut of the off-diagonal columns, which aren't used:

```
    663.055825844589      0.001151260184      0.011843744122      0.001936377528
    663.079309002135      0.010670555933      0.109780939868      0.017948651587
    663.102792159681      0.063625930273      0.654633433941      0.107030339544
    663.126275317226      0.244070077557      2.511322503457      0.410596290333
    663.149758474772      0.602320976408      6.197829482445      1.013341764572
    663.173241632318      0.956256175784      9.840322902011      1.608901395249
    663.196724789863      0.976681801311     10.051049910496      1.643369575193
    663.220207947409      0.641747637943      6.604586422325      1.079874158956
    663.243691104955      0.271273622805      2.791976178656      0.456502240395
    663.267174262500      0.073770499923      0.759293076338      0.124149307899
    663.290657420046      0.012905936484      0.132842973810      0.021720863465
    663.314140577592      0.001452538747      0.014951987525      0.002444787022
    663.337623735138      0.000105171267      0.001082655338      0.000177025533
```

In the strongest row the mean of xx, yy and zz is 4.22, so before any further broadening σ = 663.2 eV × (4.22/20000) × 1031 Å³/(ħc = 1973.3 eV Å) = 7.32 Mb, as 1 Å² is 100 Mb. The table's scale differs from the bands' by a constant, and on theirs that row is at -0.19 eV.

With the PAW file's arbitrary constant, the hole changes the energy by (-1227.966) − (-1051.019) = -176.947 eV, and the lowest empty level is at -0.198 eV. So on the scale with that constant, which isn't the photon's energy, the transitions begin at -177.145 eV. This site stands for F2.

A hole in F3's 1s shell, on a 2×2×2 mesh. The settings with the hole are below, and then the last cycles without it and with it.

```
ENCUT = 450
LREAL = Auto
NBANDS = 274
ISMEAR = 0
SIGMA = 0.03
METAGGA = R2SCAN
ICORELEVEL = 2
CLNT = 1
CLN = 1
CLL = 0
CLZ = 1
NELECT = 528.0

       N       E                     dE             d eps       ncg     rms          rms(c)
DAV:   7    -0.105102748617E+04   -0.96666E-04   -0.23598E-04  3945   0.401E-02    0.276E-02
DAV:   8    -0.105102749996E+04   -0.13784E-04   -0.21389E-05  2640   0.237E-02
   1 F= -.10510275E+04 E0= -.10510275E+04  d E =-.391052E-21
the core state eigenenergies are
   1-  1s   -669.0158

       N       E                     dE             d eps       ncg     rms          rms(c)
DAV:  13    -0.122823111051E+04    0.35245E-04   -0.95842E-04  4800   0.813E-02    0.742E-02
DAV:  14    -0.122823110660E+04    0.39096E-05   -0.50303E-05  2865   0.250E-02
   1 F= -.12282311E+04 E0= -.12282311E+04  d E =-.450799E-21
```

The transitions use 900 bands on a 3×3×3 mesh, and are amplified 20000 times. These are VASP's rows round the strongest, with the energy in eV on its own scale and ε₂ along xx, yy and zz, cut of the off-diagonal columns, which aren't used:

```
    663.000426030724      0.000396692488      0.004410570318      0.000408780339
    663.023872797893      0.004408681255      0.049047496493      0.004546045344
    663.047319565062      0.031596345719      0.351729597810      0.032602231391
    663.070766332232      0.146026942284      1.626541160456      0.150773408660
    663.094213099401      0.435202070372      4.850412770942      0.449634314002
    663.117659866570      0.836380579320      9.327014370701      0.864657653213
    663.141106633739      1.036488654139     11.565093288885      1.072188635881
    663.164553400909      0.828256481188      9.246766915232      0.857298739826
    663.188000168078      0.426772446431      4.767121577801      0.441996062171
    663.211446935247      0.141791522616      1.584670469058      0.146933458164
    663.234893702416      0.030375068781      0.339647676789      0.031494128814
    663.258340469586      0.004195539428      0.046937020604      0.004352465395
    663.281787236755      0.000373638854      0.004182053481      0.000387817926
```

In the strongest row the mean of xx, yy and zz is 4.56, so before any further broadening σ = 663.1 eV × (4.56/20000) × 1031 Å³/(ħc = 1973.3 eV Å) = 7.9 Mb, as 1 Å² is 100 Mb. The table's scale differs from the bands' by a constant, and on theirs that row is at -0.24 eV.

With the PAW file's arbitrary constant, the hole changes the energy by (-1228.231) − (-1051.027) = -177.204 eV, and the lowest empty level is at -0.245 eV. So on the scale with that constant, which isn't the photon's energy, the transitions begin at -177.449 eV. This site stands for F3, F4.

The K edge of Ba1 gave nothing, since the electrons didn't settle.

A hole in Ba2's 1s shell, on a 2×2×2 mesh. The settings with the hole are below, and then the last cycles without it and with it.

```
ENCUT = 450
LREAL = Auto
NBANDS = 274
ISMEAR = 0
SIGMA = 0.03
METAGGA = R2SCAN
ICORELEVEL = 2
CLNT = 2
CLN = 1
CLL = 0
CLZ = 1
NELECT = 528.0

       N       E                     dE             d eps       ncg     rms          rms(c)
DAV:   8    -0.105248386964E+04    0.73758E-04   -0.31001E-04  2050   0.977E-02    0.417E-02
DAV:   9    -0.105248391385E+04   -0.44209E-04   -0.42138E-04  2450   0.631E-02
   1 F= -.10524839E+04 E0= -.10524839E+04  d E =-.373391E-21
the core state eigenenergies are
  49-  1s -37377.2583  2s  -5929.6798  2p  -5323.1315  3s  -1256.9314  3p  -1061.3141
       3d   -777.5826  4s   -245.0464  4p   -181.3383  4d    -88.3115

       N       E                     dE             d eps       ncg     rms          rms(c)
DAV:  29    -0.478118624153E+03    0.89129E-03   -0.30092E-03  2470   0.160E-01    0.495E-01
DAV:  30    -0.478118569378E+03    0.54775E-04   -0.45024E-04  2170   0.538E-02
   1 F= -.47811857E+03 E0= -.47811857E+03  d E =-.801131E-20
```

The transitions use 900 bands on a 3×3×3 mesh, and are amplified 5e+07 times. These are VASP's rows round the strongest, with the energy in eV on its own scale and ε₂ along xx, yy and zz, cut of the off-diagonal columns, which aren't used:

```
  37263.131876531275      0.412441390017      0.412441390017      0.179666234061
  37263.156724833825      0.460018249087      0.460018249087      0.202393229772
  37263.181573136375      0.449176878229      0.449176878229      0.165920191582
  37263.206421438917      0.415868108611      0.415868108611      0.109140472713
  37263.231269741467      0.484599117678      0.484599117678      0.085560930139
  37263.256118044017      0.702011459394      0.702011459394      0.117275039058
  37263.280966346560      0.837417447131      0.837417447131      0.179477792400
  37263.305814649109      0.678232559371      0.678232559371      0.219974695032
  37263.330662951659      0.378782508297      0.378782508297      0.208577502475
  37263.355511254202      0.188807691573      0.188807691573      0.193176377863
  37263.380359556752      0.151803315663      0.151803315663      0.266453774689
  37263.405207859301      0.199561798770      0.199561798770      0.424733598522
  37263.430056161844      0.254374339046      0.254374339046      0.516727944305
```

In the strongest row the mean of xx, yy and zz is 0.618, so before any further broadening σ = 37263.3 eV × (0.618/5e+07) × 1031 Å³/(ħc = 1973.3 eV Å) = 0.0241 Mb, as 1 Å² is 100 Mb. The table's scale differs from the bands' by a constant, and on theirs that row is at 14.69 eV.

With the PAW file's arbitrary constant, the hole changes the energy by (-478.119) − (-1052.484) = 574.365 eV, and the lowest empty level is at -0.017 eV. So on the scale with that constant, which isn't the photon's energy, the transitions begin at 574.349 eV. This site stands for Ba1, Ba2.

### BaF2, a competing phase

Within 0.02 Å its space group is Fm-3m, and its cell of 3 atoms has these vectors in Å, which fix x, y and z: a₁ = (0.0000, 3.0827, 3.0827); a₂ = (3.0827, 0.0000, 3.0827); a₃ = (3.0827, 3.0827, 0.0000). Each atom's number in VASP's tables for this cell (a supercell has its own), its site and its fractional coordinates are:

```
  1 F1    0.75000 0.75000 0.75000
  2 F1    0.25000 0.25000 0.25000
  3 Ba1   0.50000 0.50000 0.50000
```

| Site | Atoms in the cell | Neighbours (within 1.2 times either atom's nearest, as they are or scaled by covalent radii, with no atom but hydrogen between; a cation among anions lists only those) |
| --- | --- | --- |
| F1 | 2 | 4 Ba at 2.67 Å; 6 F at 3.08 Å |
| Ba1 | 1 | 8 F at 2.67 Å |

Its holes are made in a supercell of 24 atoms, in which a hole's images lie at least 8.7 Å away. The electron leaves the cell, whose charge a uniform background cancels.

With this electronic permittivity, from r²SCAN for independent particles, the images' energy is 1.129 eV.

```
  frequency dependent      REAL DIELECTRIC FUNCTION (independent particle, no local field effects) density-density
     E(ev)        X           Y           Z          XY          YZ          ZX
  --------------------------------------------------------------------------------------------------------------
    0.000000    2.372053    2.372053    2.372053   -0.000000    0.000000   -0.000000
```

A hole in F1's 1s shell, on a 3×3×3 mesh. The settings with the hole are below, and then the last cycles without it and with it.

```
ENCUT = 450
LREAL = Auto
NBANDS = 104
ISMEAR = 0
SIGMA = 0.03
METAGGA = R2SCAN
ICORELEVEL = 2
CLNT = 1
CLN = 1
CLL = 0
CLZ = 1
NELECT = 192.0

       N       E                     dE             d eps       ncg     rms          rms(c)
DAV:   7    -0.360467191996E+03   -0.45775E-04   -0.16303E-04   960   0.789E-02    0.147E-02
DAV:   8    -0.360467189418E+03    0.25781E-05   -0.16179E-05   448   0.327E-02
   1 F= -.36046719E+03 E0= -.36046719E+03  d E =-.711231E-25
the core state eigenenergies are
   1-  1s   -668.3037

       N       E                     dE             d eps       ncg     rms          rms(c)
DAV:  13    -0.538148110546E+03   -0.28969E-04   -0.31187E-05   560   0.345E-02    0.228E-02
DAV:  14    -0.538148109434E+03    0.11118E-05   -0.71123E-05   712   0.451E-02
   1 F= -.53814811E+03 E0= -.53814811E+03  d E =-.612938E-17
```

The transitions use 368 bands on a 4×4×4 mesh, and are amplified 20000 times. These are VASP's rows round the strongest, with the energy in eV on its own scale and ε₂ along xx, yy and zz, cut of the off-diagonal columns, which aren't used:

```
    672.408510904504      0.379308930081      0.379308930081      0.379308930081
    672.431778530599      0.543486699634      0.543486699634      0.543486699634
    672.455046156694      0.985561420248      0.985561420248      0.985561420248
    672.478313782789      2.223997631963      2.223997631963      2.223997631963
    672.501581408883      4.560786217731      4.560786217731      4.560786217731
    672.524849034978      7.075084863616      7.075084863616      7.075084863616
    672.548116661073      7.908345522683      7.908345522683      7.908345522683
    672.571384287168      6.406128095039      6.406128095039      6.406128095039
    672.594651913262      3.935508750555      3.935508750555      3.935508750555
    672.617919539357      2.104625016674      2.104625016674      2.104625016674
    672.641187165452      1.371165624799      1.371165624799      1.371165624799
    672.664454791546      1.350308985298      1.350308985298      1.350308985298
    672.687722417641      1.460682282033      1.460682282033      1.460682282033
```

In the strongest row the mean of xx, yy and zz is 7.91, so before any further broadening σ = 672.5 eV × (7.91/20000) × 469 Å³/(ħc = 1973.3 eV Å) = 6.32 Mb, as 1 Å² is 100 Mb. The table's scale differs from the bands' by a constant, and on theirs that row is at 9.17 eV.

With the PAW file's arbitrary constant, the hole changes the energy by (-538.148) − (-360.467) = -177.681 eV, and the lowest empty level is at 4.707 eV. So on the scale with that constant, which isn't the photon's energy, the transitions begin at -172.974 eV. This site stands for F1.

A hole in Ba1's 1s shell, on a 3×3×3 mesh. The settings with the hole are below, and then the last cycles without it and with it.

```
ENCUT = 450
LREAL = Auto
NBANDS = 104
ISMEAR = 0
SIGMA = 0.03
METAGGA = R2SCAN
ICORELEVEL = 2
CLNT = 2
CLN = 1
CLL = 0
CLZ = 1
NELECT = 192.0

       N       E                     dE             d eps       ncg     rms          rms(c)
DAV:   7    -0.361976384772E+03   -0.25514E-04   -0.17069E-04   808   0.584E-02    0.191E-02
DAV:   8    -0.361976383252E+03    0.15199E-05   -0.19715E-05   488   0.420E-02
   1 F= -.36197638E+03 E0= -.36197638E+03  d E =-.404068E-26
the core state eigenenergies are
  17-  1s -37377.4336  2s  -5929.8564  2p  -5323.3077  3s  -1257.1148  3p  -1061.4975
       3d   -777.7651  4s   -245.2449  4p   -181.5384  4d    -88.5150

       N       E                     dE             d eps       ncg     rms          rms(c)
DAV:  31     0.212333705455E+03    0.18200E-04   -0.25342E-04   880   0.671E-02    0.759E-02
DAV:  32     0.212333712653E+03    0.71975E-05   -0.33390E-05   536   0.290E-02
   1 F= 0.21233371E+03 E0= 0.21233371E+03  d E =-.288951E-24
```

The transitions use 368 bands on a 4×4×4 mesh, and are amplified 5e+07 times. These are VASP's rows round the strongest, with the energy in eV on its own scale and ε₂ along xx, yy and zz, cut of the off-diagonal columns, which aren't used:

```
  37265.643601419943      0.140325682357      0.140325682357      0.140325682357
  37265.668440004512      0.109657411126      0.109657411126      0.109657411126
  37265.693278589082      0.272879048450      0.272879048450      0.272879048450
  37265.718117173652      0.685914832036      0.685914832036      0.685914832036
  37265.742955758222      1.349148136293      1.349148136293      1.349148136293
  37265.767794342792      2.069339254954      2.069339254954      2.069339254954
  37265.792632927361      2.403899411044      2.403899411044      2.403899411044
  37265.817471511931      2.070074911660      2.070074911660      2.070074911660
  37265.842310096501      1.436659970660      1.436659970660      1.436659970660
  37265.867148681078      1.043566708198      1.043566708198      1.043566708198
  37265.891987265648      0.865628313823      0.865628313823      0.865628313823
  37265.916825850218      0.637815793505      0.637815793505      0.637815793505
  37265.941664434788      0.398872346072      0.398872346072      0.398872346072
```

In the strongest row the mean of xx, yy and zz is 2.4, so before any further broadening σ = 37265.8 eV × (2.4/5e+07) × 469 Å³/(ħc = 1973.3 eV Å) = 0.0426 Mb, as 1 Å² is 100 Mb. The table's scale differs from the bands' by a constant, and on theirs that row is at 17.20 eV.

With the PAW file's arbitrary constant, the hole changes the energy by (212.334) − (-361.976) = 574.310 eV, and the lowest empty level is at 0.055 eV. So on the scale with that constant, which isn't the photon's energy, the transitions begin at 574.365 eV. This site stands for Ba1.

### The spectra

Each is the mean over directions and sites, broadened by a Gaussian of 0.7 eV and a Lorentzian of 0.4 eV. Energies are counted from where the reference's curve first reaches half its greatest height. Two crystals' maxima need not be the same features. So the reference's whole curve is moved, in steps of 0.01 eV up to 4 either way, and scaled, until it fits the other best by least squares, leaving out the last 4 eV. The misfit is the root mean square of what is left, as a share of the curve's own, and the shift is given only where that is under 15%. Transitions are kept up to 20 eV above the lowest empty level, or until bands run out, so an edge with weak low states ends soon after its main peak. A charged cell's images would raise a tightly bound final state by their energy and lower a free one by as much, so they aren't corrected for. The error bar is the largest of the difference between two crystals' image energies, the fit's own uncertainty, taken as half the range of shifts whose misfit is within a tenth of the best, and the spectra's step of 0.05 eV. Au's edge in Ba2AuF7 wasn't calculated. Ba's curve in BaAu2F8 rests only on Ba2 (of 2 sites). No edge came from Ba1, which may differ. In S1 these sites' edges stand in for their element's other sites: F2, F3, F4 and F5 (of 5 sites); Ba2 (of 2 sites). A hole on F closes or all but closes the gap in Ba2AuF7, so its charge may spread there.

#### F

The curves' zero, the half height of BaAu2F8's, lies at -177.83 eV on the scale with the file's constant. The cross-sections are in Mb per atom.

| Energy (eV) | Ba2AuF7 (S1) | BaAu2F8 | BaF2 |
| --- | --- | --- | --- |
| -2.60 | 0.00244 | 0.00491 | 0 |
| -2.35 | 0.00288 | 0.00584 | 0 |
| -2.10 | 0.00344 | 0.00707 | 0 |
| -1.85 | 0.00419 | 0.00876 | 0 |
| -1.60 | 0.00523 | 0.0111 | 0 |
| -1.35 | 0.00672 | 0.0147 | 0 |
| -1.10 | 0.00899 | 0.0204 | 0 |
| -0.85 | 0.0128 | 0.0309 | 0 |
| -0.60 | 0.02 | 0.053 | 0 |
| -0.35 | 0.0361 | 0.106 | 0.00113 |
| -0.10 | 0.0748 | 0.227 | 0.00148 |
| +0.15 | 0.154 | 0.415 | 0.0017 |
| +0.40 | 0.258 | 0.557 | 0.00193 |
| +0.65 | 0.315 | 0.52 | 0.00224 |
| +0.90 | 0.27 | 0.345 | 0.00255 |
| +1.15 | 0.168 | 0.179 | 0.00288 |
| +1.40 | 0.0848 | 0.0865 | 0.00329 |
| +1.65 | 0.0424 | 0.0472 | 0.00387 |
| +1.90 | 0.0254 | 0.0317 | 0.00485 |
| +2.15 | 0.019 | 0.0261 | 0.00593 |
| +2.40 | 0.017 | 0.0253 | 0.00716 |
| +2.65 | 0.0165 | 0.0253 | 0.00856 |
| +2.90 | 0.0161 | 0.0237 | 0.0105 |
| +3.15 | 0.0158 | 0.0212 | 0.0129 |
| +3.40 | 0.0164 | 0.02 | 0.0169 |
| +3.65 | 0.0188 | 0.0218 | 0.022 |
| +3.90 | 0.0237 | 0.0278 | 0.0293 |
| +4.15 | 0.0323 | 0.0431 | 0.0418 |
| +4.40 | 0.048 | 0.0804 | 0.0679 |
| +4.65 | 0.0797 | 0.152 | 0.13 |
| +4.90 | 0.135 | 0.234 | 0.267 |
| +5.15 | 0.201 | 0.26 | 0.478 |
| +5.40 | 0.245 | 0.21 | 0.632 |
| +5.65 | 0.264 | 0.152 | 0.584 |
| +5.90 | 0.297 | 0.14 | 0.402 |
| +6.15 | 0.357 | 0.167 | 0.26 |
| +6.40 | 0.411 | 0.201 | 0.204 |
| +6.65 | 0.429 | 0.222 | 0.187 |
| +6.90 | 0.423 | 0.231 | 0.194 |
| +7.15 | 0.411 | 0.239 | 0.252 |
| +7.40 | 0.408 | 0.257 | 0.375 |
| +7.65 | 0.438 | 0.292 | 0.516 |
| +7.90 | 0.499 | 0.344 | 0.595 |
| +8.15 | 0.549 | 0.403 | 0.593 |
| +8.40 | 0.542 | 0.462 | 0.581 |
| +8.65 | 0.486 | 0.514 | 0.634 |
| +8.90 | 0.423 | 0.532 | 0.763 |
| +9.15 | 0.37 | 0.5 | 0.879 |
| +9.40 | 0.327 | 0.432 | 0.829 |
| +9.65 | 0.296 | 0.358 | 0.594 |
| +9.90 | 0.279 | 0.297 | 0.347 |
| +10.15 | 0.27 | 0.251 | 0.209 |
| +10.40 | 0.264 | 0.223 | 0.16 |
| +10.65 | 0.256 | 0.213 | 0.147 |
| +10.90 | 0.245 | 0.224 | 0.144 |
| +11.15 | 0.231 | 0.246 | 0.14 |
| +11.40 | 0.218 | 0.269 | 0.143 |
| +11.65 | 0.211 | 0.286 | 0.166 |
| +11.90 | 0.211 | 0.301 | 0.216 |
| +12.15 | 0.22 | 0.312 | 0.29 |
| +12.40 | 0.238 | 0.317 | 0.366 |
| +12.65 | 0.26 | 0.319 | 0.402 |
| +12.90 | 0.283 | 0.324 | 0.38 |
| +13.15 | 0.303 | 0.334 | 0.332 |
| +13.40 | 0.321 | 0.344 | 0.296 |
| +13.65 | 0.34 | 0.35 | 0.283 |
| +13.90 | 0.359 | 0.349 | 0.289 |
| +14.15 | 0.371 | 0.344 | 0.304 |
| +14.40 | 0.38 | 0.341 | 0.306 |
| +14.65 | 0.391 | 0.344 | 0.283 |
| +14.90 | 0.405 | 0.353 | 0.242 |
| +15.15 | 0.415 | 0.37 | 0.212 |
| +15.40 | 0.419 | 0.391 | 0.212 |
| +15.65 | 0.416 | 0.409 | 0.24 |
| +15.90 | 0.407 | 0.413 | 0.27 |
| +16.15 | 0.393 | 0.399 | 0.278 |
| +16.40 | 0.377 | 0.376 | 0.272 |
| +16.65 | 0.359 | 0.358 | 0.274 |
| +16.90 | 0.339 | 0.349 | 0.283 |
| +17.15 | 0.32 | 0.346 | 0.287 |
| +17.40 | 0.305 | 0.346 | 0.28 |
| +17.65 | 0.295 | 0.346 | 0.263 |
| +17.90 | 0.292 | 0.346 | 0.252 |
| +18.15 | 0.3 | 0.347 | 0.253 |
| +18.40 | 0.313 | 0.345 | 0.263 |
| +18.65 | 0.322 | 0.339 | 0.278 |
| +18.90 | 0.323 | 0.328 | 0.299 |
| +19.15 | 0.316 | 0.314 | 0.318 |
| +19.40 | 0.303 |  | 0.325 |
| +19.65 |  |  | 0.318 |
| +19.90 |  |  | 0.316 |
| +20.15 |  |  | 0.347 |
| +20.40 |  |  | 0.41 |
| +20.65 |  |  | 0.469 |
| +20.90 |  |  | 0.486 |
| +21.15 |  |  | 0.462 |
| +21.40 |  |  | 0.414 |
| +21.65 |  |  | 0.35 |
| +21.90 |  |  | 0.282 |
| +22.15 |  |  | 0.232 |
| +22.40 |  |  | 0.214 |
| +22.65 |  |  | 0.217 |
| +22.90 |  |  | 0.224 |
| +23.15 |  |  | 0.236 |
| +23.40 |  |  | 0.263 |
| +23.65 |  |  | 0.303 |

#### Ba

The curves' zero, the half height of BaAu2F8's, lies at 585.24 eV on the scale with the file's constant. The cross-sections are in Mb per atom.

| Energy (eV) | Ba2AuF7 (S1) | BaAu2F8 | BaF2 |
| --- | --- | --- | --- |
| -13.90 | 0 | 0 | 0 |
| -13.65 | 0 | 0 | 0 |
| -13.40 | 0 | 0 | 0 |
| -13.15 | 0 | 0 | 0 |
| -12.90 | 0 | 0 | 0 |
| -12.65 | 0 | 0 | 0 |
| -12.40 | 0 | 0 | 0 |
| -12.15 | 0 | 0 | 0.0000121 |
| -11.90 | 0 | 0 | 0.0000211 |
| -11.65 | 0.0000121 | 0.0000154 | 0.0000432 |
| -11.40 | 0.0000222 | 0.0000275 | 0.0000938 |
| -11.15 | 0.0000377 | 0.0000464 | 0.000171 |
| -10.90 | 0.0000514 | 0.0000606 | 0.000221 |
| -10.65 | 0.000059 | 0.0000588 | 0.000191 |
| -10.40 | 0.0000727 | 0.0000486 | 0.000115 |
| -10.15 | 0.000101 | 0.0000471 | 0.000058 |
| -9.90 | 0.000119 | 0.0000644 | 0.0000319 |
| -9.65 | 0.000104 | 0.000119 | 0.0000224 |
| -9.40 | 0.0000694 | 0.00024 | 0.0000187 |
| -9.15 | 0.0000434 | 0.000412 | 0.0000174 |
| -8.90 | 0.0000332 | 0.00051 | 0.0000183 |
| -8.65 | 0.000032 | 0.000433 | 0.0000205 |
| -8.40 | 0.0000351 | 0.000266 | 0.0000259 |
| -8.15 | 0.0000412 | 0.00014 | 0.0000312 |
| -7.90 | 0.00005 | 0.0000827 | 0.0000377 |
| -7.65 | 0.0000638 | 0.0000639 | 0.0000439 |
| -7.40 | 0.0000869 | 0.000062 | 0.0000511 |
| -7.15 | 0.000131 | 0.0000716 | 0.0000605 |
| -6.90 | 0.000225 | 0.0000982 | 0.000073 |
| -6.65 | 0.000411 | 0.000155 | 0.0000901 |
| -6.40 | 0.000716 | 0.000244 | 0.000116 |
| -6.15 | 0.00107 | 0.000346 | 0.00016 |
| -5.90 | 0.00131 | 0.000479 | 0.000243 |
| -5.65 | 0.00129 | 0.000697 | 0.000404 |
| -5.40 | 0.00107 | 0.000988 | 0.000722 |
| -5.15 | 0.000818 | 0.00124 | 0.00127 |
| -4.90 | 0.000663 | 0.00139 | 0.00195 |
| -4.65 | 0.00063 | 0.00144 | 0.00237 |
| -4.40 | 0.000727 | 0.00137 | 0.00232 |
| -4.15 | 0.000995 | 0.00118 | 0.002 |
| -3.90 | 0.00143 | 0.000945 | 0.00168 |
| -3.65 | 0.00192 | 0.000761 | 0.00152 |
| -3.40 | 0.00235 | 0.000658 | 0.00172 |
| -3.15 | 0.00268 | 0.000652 | 0.00241 |
| -2.90 | 0.00283 | 0.000756 | 0.0035 |
| -2.65 | 0.00283 | 0.000938 | 0.00453 |
| -2.40 | 0.00275 | 0.00115 | 0.00489 |
| -2.15 | 0.00271 | 0.00139 | 0.00437 |
| -1.90 | 0.00277 | 0.0016 | 0.00339 |
| -1.65 | 0.00296 | 0.00175 | 0.00249 |
| -1.40 | 0.00313 | 0.00189 | 0.00196 |
| -1.15 | 0.00316 | 0.00213 | 0.00173 |
| -0.90 | 0.00314 | 0.00256 | 0.0016 |
| -0.65 | 0.00322 | 0.00322 | 0.00161 |
| -0.40 | 0.00346 | 0.00414 | 0.00188 |
| -0.15 | 0.00381 | 0.00523 | 0.00241 |
| +0.10 | 0.00436 | 0.00618 | 0.00298 |
| +0.35 | 0.00512 | 0.00678 | 0.00341 |
| +0.60 | 0.00581 | 0.0071 | 0.00374 |
| +0.85 | 0.00604 | 0.00719 | 0.00402 |
| +1.10 | 0.00585 | 0.00708 | 0.0043 |
| +1.35 | 0.00563 | 0.00684 | 0.00474 |
| +1.60 | 0.00558 | 0.00669 | 0.00548 |
| +1.85 | 0.00564 | 0.00673 | 0.00645 |
| +2.10 | 0.0058 | 0.00682 | 0.00738 |
| +2.35 | 0.00618 | 0.00689 | 0.00804 |
| +2.60 | 0.00668 | 0.007 | 0.00874 |
| +2.85 | 0.00707 | 0.00725 | 0.00995 |
| +3.10 | 0.00736 | 0.00789 | 0.0113 |
| +3.35 | 0.00768 | 0.00907 | 0.0116 |
| +3.60 | 0.00812 | 0.0104 | 0.0104 |
| +3.85 | 0.0087 | 0.0113 | 0.00869 |
| +4.10 | 0.00939 | 0.0115 | 0.00734 |
| +4.35 | 0.0101 | 0.011 | 0.00694 |
| +4.60 | 0.0105 | 0.0101 | 0.00731 |
| +4.85 | 0.0107 | 0.00928 | 0.00742 |
| +5.10 | 0.0106 | 0.00878 | 0.00695 |
| +5.35 | 0.0103 | 0.00851 | 0.0066 |
| +5.60 | 0.0101 | 0.0083 | 0.00676 |
| +5.85 | 0.00985 | 0.00819 | 0.00753 |
| +6.10 | 0.00938 | 0.00821 | 0.00849 |
| +6.35 | 0.00885 | 0.00828 | 0.00849 |
| +6.60 | 0.00839 | 0.00831 | 0.00726 |
| +6.85 | 0.00802 | 0.00821 | 0.00588 |
| +7.10 | 0.00779 | 0.00778 | 0.00515 |
| +7.35 | 0.00779 | 0.00681 | 0.00521 |
| +7.60 | 0.00791 | 0.00557 | 0.00584 |
| +7.85 | 0.00785 | 0.00458 | 0.00642 |

| Element | Phase | Reference | Up to five most prominent maxima, in eV (height in Mb) | Misfit to the reference (%) | Shift that aligns them (eV) |
| --- | --- | --- | --- | --- | --- |
| F | Ba2AuF7 (S1) | BaAu2F8 | +0.7 (0.315), +6.7 (0.43), +8.2 (0.554), +15.4 (0.419), +18.8 (0.324) | 34.9 | shapes differ |
| F | BaAu2F8 | BaAu2F8 | +0.5 (0.567), +5.1 (0.261), +8.8 (0.532), +15.8 (0.414) | the reference |  |
| F | BaF2 | BaAu2F8 | +5.4 (0.641), +9.2 (0.887), +12.6 (0.402), +17.1 (0.287), +20.8 (0.486) | 54.0 | shapes differ |
| Ba | Ba2AuF7 (S1) | BaAu2F8 | -5.8 (0.00133), +0.9 (0.00604), +4.8 (0.0107) | 21.6 | shapes differ |
| Ba | BaAu2F8 | BaAu2F8 | -8.9 (0.00051), -4.6 (0.00144), +0.9 (0.00719), +4.0 (0.0115) | the reference |  |
| Ba | BaF2 | BaAu2F8 | -4.6 (0.00241), -2.5 (0.00489), +3.2 (0.0116), +4.8 (0.00746), +6.2 (0.00867) | 24.6 | shapes differ |

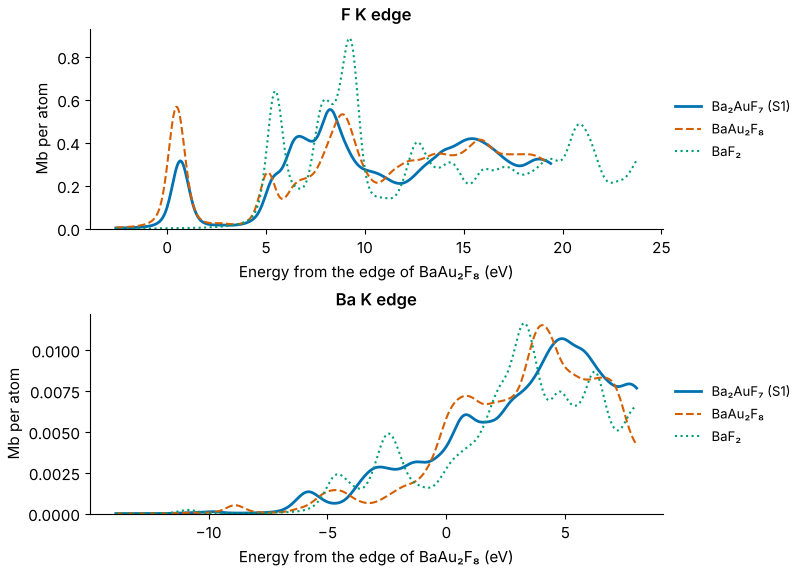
The K edges of a powder of Ba2AuF7 (S1) and of its competing phases, with a whole core hole, in r²SCAN. Lines are broadened by a Gaussian of 0.7 eV and a Lorentzian of 0.4 eV. The hole's lifetime isn't included, and would blur a heavy element's edge much more.

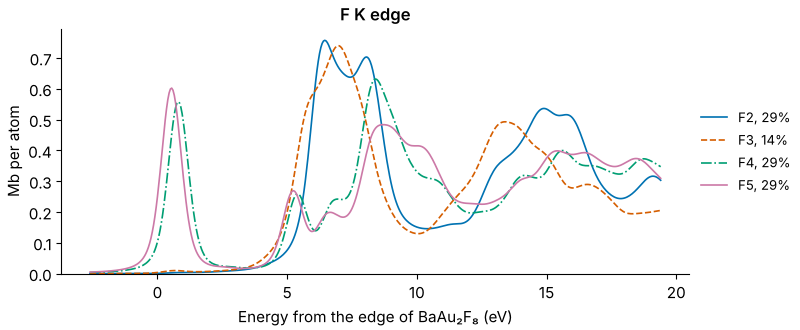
The K edges of single sites of Ba2AuF7 (S1), each with the share of the element's atoms that it stands for.


Each is the whole time from the start to the converged result. Like runs can differ several times over from one machine to another.

```
```

## Surface energies, cleavage and equilibrium shape of Ba₂AuF₇, polymorph S1

### Set-up

The slabs are cut from polymorph S1, as DFT relaxed it. Miller indices refer to the conventional C2/m cell with a = 18.418, b = 5.420 and c = 6.593 Å, α = 90.0°, β = 100.0° and γ = 90.0°.

A face's energy γ is what it costs to make a unit of its area, found from a slab with two faces: γ = (E_slab − N e_crystal)/2A, where the slab has N atoms and A is the area of one side. It sets which faces a crystal shows, where it cleaves, and how much small particles or thin films pay for their surface.

The many faces and cuts are ranked first in PET-MAD, an open machine-learned potential trained on r²SCAN, with the D3 dispersion correction added. The faces tried are the lattice's densest planes and those whose planes of atoms lie furthest apart. Each is cut between every two planes of atoms, through a plane whose atoms can be shared between the two sides, and along the path that breaks the weakest bonds, which needn't be flat. Every slab has the crystal's own composition. The lowest cuts are relaxed with their middle held, first in their own symmetry and then after a random shake of 0.1 Å.

### The ranking in PET-MAD

| Face | Spacing of lattice planes (Å) | Widest empty space between planes of atoms (Å) | Faces of its kind, with their opposites |
| --- | --- | --- | --- |
| (100) | 9.07 | 1.82 | 2 |
| (001) | 6.49 | 1.38 | 2 |
| (2 0 −1) | 5.78 | 0.78 | 2 |
| (110) | 5.19 | 0.88 | 4 |
| (201) | 4.89 | 0.94 | 2 |
| (1 1 −1) | 4.16 | 1.39 | 4 |
| (4 0 −1) | 4.06 | 0.43 | 2 |
| (310) | 4.04 | 1.45 | 4 |
| (111) | 3.96 | 0.77 | 4 |
| (3 1 −1) | 3.62 | 0.69 | 4 |
| (010) | 2.71 | 1.33 | 2 |

For the cuts that were relaxed the program returned the following, with energies in J/m². Each relaxation has at most 90 steps, and a shake is kept only if it gains over 0.02 J/m² and 4%. A result is rejected if an atom moves over 3 Å, atoms come too close, the slab swells by 2.4 Å or its surface energy falls below −0.03 J/m², which may also drop a real reconstruction. Broken bonds are counted for one surface cell, whose area is given. A bond's cutoff is put in the widest gap among that pair's distances in the crystal, between 1.15 and 1.4 times the shortest, which gives 2.46 Å for Au–F and 3.30 Å for Ba–F.

| Face | Atoms | Area (Å²) | Like sides | Broken bonds | Largest move (Å) | As cut | Relaxed | Shaken |
| --- | --- | --- | --- | --- | --- | --- | --- | --- |
| (100) | 40 | 35.7 | yes | 4 Au–F | 1.09 | 2.965 | 0.397 | 0.396 |
| (100) | 40 | 35.7 | yes | 8 Ba–F | 2.29 | 0.799 | 0.403 | 0.402 |
| (3 1 −1) | 80 | 89.5 | yes | 12 Ba–F | 1.53 | 0.556 | 0.423 | 0.423 |
| (3 1 −1) | 80 | 89.5 | yes | 12 Ba–F | 1.69 | 0.623 | 0.423 | 0.423 |
| (1 1 −1) | 80 | 78.0 | yes | 12 Ba–F | 2.68 | 0.829 | 0.498 | 0.498 |
| (1 1 −1) | 80 | 78.0 | yes | 12 Ba–F | 0.47 | 0.641 | 0.499 | 0.499 |
| (2 0 −1) | 60 | 56.1 | yes | 8 Ba–F | 0.27 | 0.581 | 0.533 | 0.533 |
| (111) | 80 | 81.8 | yes | 16 Ba–F | 2.23 | 0.784 | 0.553 | 0.553 |
| (2 0 −1) | 60 | 56.1 | yes | 8 Ba–F | 0.25 | 0.647 | 0.553 | 0.552 |
| (001) | 60 | 49.9 | yes | 8 Ba–F | 0.29 | 0.608 | 0.553 | 0.553 |
| (010) | 80 | 119.6 | yes | 20 Ba–F | 0.25 | 0.733 | 0.573 | 0.572 |
| (3 1 −1) | 80 | 89.5 | no | 12 Ba–F | 0.70 | 0.766 | 0.583 | 0.583 |
| (001) | 60 | 49.9 | yes | 8 Ba–F | 0.25 | 0.689 | 0.590 | 0.590 |
| (310) | 80 | 80.3 | yes | 16 Ba–F | 1.68 | 0.840 | 0.609 | 0.609 |
| (201) | 60 | 66.2 | yes | 12 Ba–F, 2 Au–F | 2.21 | 1.359 | 0.611 | 0.611 |
| (201) | 60 | 66.2 | yes | 12 Ba–F, 2 Au–F | 2.27 | 1.359 | 0.612 | 0.612 |
| (201) | 60 | 66.2 | yes | 16 Ba–F | 2.27 | 1.027 | 0.612 | 0.612 |
| (201) | 60 | 66.2 | no | 12 Ba–F, 2 Au–F | 2.80 | 1.449 | 0.612 | 0.612 |
| (201) | 60 | 66.2 | yes | 8 Ba–F, 4 Au–F | 1.05 | 1.929 | 0.612 | 0.612 |
| (4 0 −1) | 80 | 79.8 | yes | 12 Ba–F | 0.22 | 0.718 | 0.622 | 0.622 |
| (110) | 60 | 62.4 | yes | 12 Ba–F, 2 Au–F | 2.42 | 1.789 | 0.640 | 0.639 |
| (1 1 −1) | 80 | 78.0 | yes | 4 Au–F, 12 Ba–F | 1.75 | 2.126 | 0.649 | 0.648 |
| (4 0 −1) | 80 | 79.8 | yes | 16 Ba–F | 2.08 | 1.292 | 0.654 | 0.654 |
| (4 0 −1) | 80 | 79.8 | no | 14 Ba–F | 1.92 | 0.835 | 0.660 | 0.660 |
| (310) | 80 | 80.3 | no | 18 Ba–F | 0.40 | 0.857 | 0.669 | 0.669 |
| (4 0 −1) | 80 | 79.8 | no | 14 Ba–F | 1.12 | 0.828 | 0.677 | 0.677 |
| (2 0 −1) | 60 | 56.1 | no | 10 Ba–F, 1 Au–F | 2.38 | 1.328 | 0.692 | 0.692 |
| (310) | 80 | 80.3 | no | 18 Ba–F | 0.38 | 0.924 | 0.721 | 0.721 |
| (1 1 −1) | 80 | 78.0 | no | 2 Au–F, 12 Ba–F | 2.79 | 1.394 | 0.729 | 0.728 |
| (201) | 60 | 66.2 | no | 14 Ba–F | 1.83 | 0.953 | 0.762 | 0.761 |
| (4 0 −1) | 80 | 79.8 | no | 14 Ba–F | 0.37 | 0.941 | 0.762 | 0.762 |
| (4 0 −1) | 80 | 79.8 | no | 1 Au–F, 12 Ba–F | 1.45 | 1.041 | 0.779 | 0.779 |
| (4 0 −1) | 80 | 79.8 | no | 14 Ba–F | 1.91 | 1.060 | 0.812 | 0.812 |
| (110) | 60 | 62.4 | no | 12 Ba–F | 0.44 | 1.070 | 0.826 | 0.826 |
| (100) | 40 | 35.7 | yes | 8 Ba–F | 0.21 | 0.928 | 0.829 | 0.829 |
| (100) | 40 | 35.7 | no | 1 Au–F, 6 Ba–F | 2.52 | 1.239 | 0.850 | 0.850 |
| (110) | 60 | 62.4 | no | 12 Ba–F | 0.93 | 1.104 | 0.857 | 0.857 |
| (111) | 80 | 81.8 | no | 12 Ba–F, 2 Au–F | 1.82 | 1.253 | 0.860 | rejected |
| (310) | 160 | 160.6 | no | 28 Ba–F, 2 Au–F | 1.77 | 1.141 | 0.867 | 0.867 |
| (310) | 80 | 80.3 | no | 14 Ba–F, 1 Au–F | 1.77 | 1.141 | 0.867 | 0.867 |
| (2 0 −1) | 60 | 56.1 | no | 8 Ba–F | 0.88 | 1.185 | 0.880 | 0.880 |
| (110) | 60 | 62.4 | no | 12 Ba–F, 1 Au–F | 2.57 | 1.466 | 0.922 | 0.918 |
| (110) | 60 | 62.4 | no | 10 Ba–F, 1 Au–F | 0.56 | 1.160 | 0.933 | 0.933 |
| (111) | 80 | 81.8 | no | 2 Au–F, 12 Ba–F | 2.77 | 1.396 | 0.943 | 0.942 |
| (001) | 60 | 49.9 | no | 8 Ba–F | 0.85 | 1.279 | 0.960 | 0.960 |
| (201) | 60 | 66.2 | no | 14 Ba–F | 1.97 | 1.232 | 0.982 | 0.982 |
| (110) | 60 | 62.4 | no | 10 Ba–F, 2 Au–F | 1.24 | 1.512 | 1.056 | 1.056 |
| (001) | 60 | 49.9 | no | 8 Ba–F, 1 Au–F | 2.12 | 1.299 | 1.063 | 1.063 |
| (111) | 80 | 81.8 | no | 16 Ba–F | 1.54 | 1.546 | 1.073 | 1.073 |
| (111) | 80 | 81.8 | yes | 12 Ba–F, 2 Au–F | 2.54 | 1.459 | 1.135 | 1.135 |
| (100) | 40 | 35.7 | no | 4 Ba–F, 2 Au–F | 1.43 | 1.758 | 1.349 | 1.320 |
| (100) | 40 | 35.7 | no | 8 Ba–F | 0.55 | 1.781 | 1.403 | 1.403 |
| (111) | 80 | 81.8 | yes | 20 Ba–F |  | 1.296 | rejected | rejected |
| (310) | 80 | 80.3 | yes | 12 Ba–F, 2 Au–F |  | 1.314 | rejected | rejected |
| (310) | 80 | 80.3 | yes | 12 Ba–F, 2 Au–F |  | 1.321 | rejected | rejected |
| (1 1 −1) | 80 | 78.0 | no | 1 Au–F, 14 Ba–F |  | 1.403 | rejected | rejected |
| (010) | 80 | 119.6 | no | 20 Ba–F, 4 Au–F |  | 2.060 | rejected | rejected |
| (3 1 −1) | 80 | 89.5 | yes | 4 Au–F, 20 Ba–F |  | 2.494 | rejected | rejected |
| (3 1 −1) | 80 | 89.5 | yes | 4 Au–F, 20 Ba–F |  | 2.532 | rejected | rejected |

A face's best cut is its lowest, though a tie within 5% goes to one with like sides, and then to the one with fewest atoms.

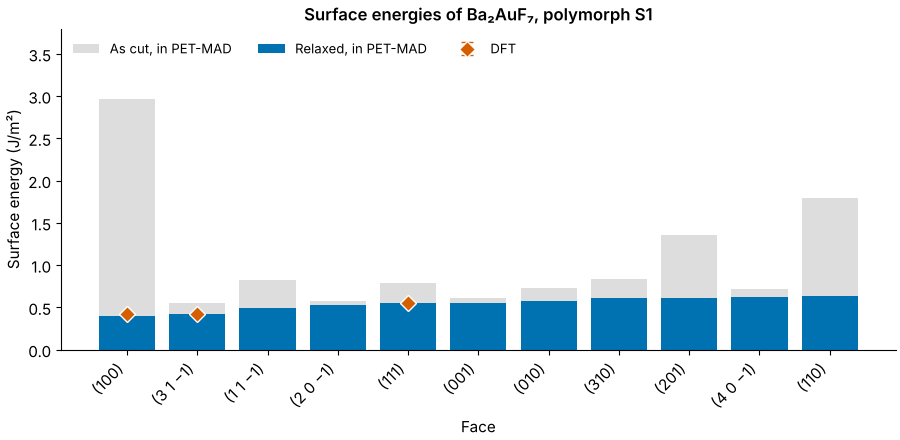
The energy of each face's best cut, before and after relaxing in PET-MAD, and in DFT for the faces that were run there, with their numerical errors where those are larger than the markers.

### The equilibrium shape

By Wulff's construction, the shape of least surface energy for its volume has each face at a distance from the centre in proportion to its γ. A face whose plane lies outside the others' doesn't appear. Where a slab's sides differ, both get their mean energy.

| Face | γ (J/m²) | Share of the area |
| --- | --- | --- |
| (100) | 0.397 | 25% |
| (3 1 −1) | 0.423 | 38% |
| (1 1 −1) | 0.498 | 9% |
| (2 0 −1) | 0.533 | 3% |
| (111) | 0.553 | 12% |
| (001) | 0.553 | 9% |
| (010) | 0.573 | 2% |
| (310) | 0.609 | none |
| (201) | 0.611 | 1% |
| (4 0 −1) | 0.622 | none |
| (110) | 0.640 | none |

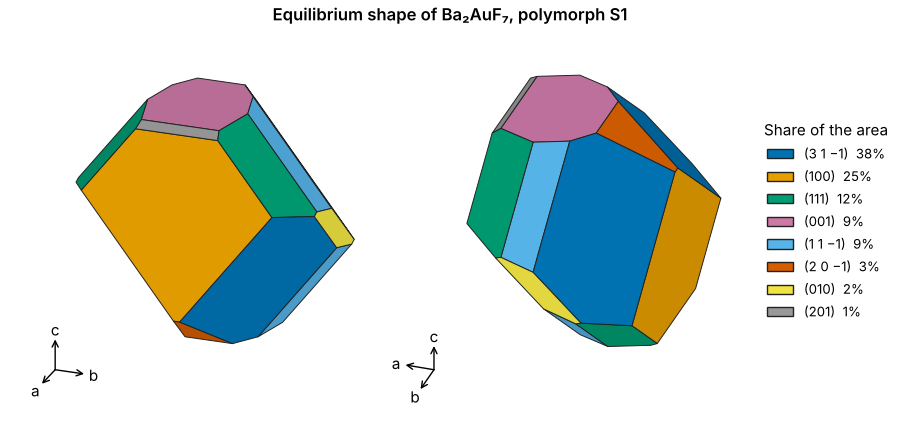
The equilibrium shape by Wulff's construction from PET-MAD's surface energies, seen from two directions. Faces that symmetry makes equal share a colour with their opposites, and the arrows are the cell's edges.

The mean over the area is Σ share × γ = 0.460 J/m², and the faces' spread about it is 14% of that. With the distances in units of γ, the shape has an area of 3.706 and a volume of 0.5676, so its shape factor A/V^(2/3) is 5.41, against (36π)^(1/3) = 4.84 for a sphere. The crystal has 16.21 Å³ an atom, so a particle whose volume is that of a cube of side L has a surface energy per atom of 28.68 meV/Å² × 5.41 × 16.21 Å³/L, which is 50 meV for 5 nm, 13 meV for 20 nm and 3 meV for 100 nm.

### Slabs in DFT

The faces (3 1 −1), (100) and (111) are calculated in r²SCAN+rVV10, in VASP with a 600 eV cutoff. Each run starts from PET-MAD's slab. After each DFT point, the next geometry is the least of PET-MAD's energy with its slope corrected to DFT's forces, within 0.2 Å.

#### The (3 1 −1) face

The slab has 80 atoms in 4 repeats of the crystal, and as cut is 14.5 Å thick between its outermost atoms, with 15.8 Å of vacuum. Its surface cell is 8.535 by 10.703 Å at 78.5°, with an area of 89.51 Å², and its k-mesh is 2×2×1. The cut breaks 12 Ba–F bonds in each surface cell. For speed the projectors are applied in real space, here and in the crystal's run. A symmetry turns one side into the other, so the slab has no dipole. The 28 atoms nearest the middle are held.

The crystal itself is calculated first, in a cell with the same surface vectors and a 2×2×5 mesh, so that errors of the mesh cancel. VASP printed:

```
  FREE ENERGIE OF THE ION-ELECTRON SYSTEM (eV)
  ---------------------------------------------------
  free  energy   TOTEN  =      -308.89417303 eV

  energy  without entropy=     -308.89417303  energy(sigma->0) =     -308.89417303

 POSITION                                       TOTAL-FORCE (eV/Angst)
 -----------------------------------------------------------------------------------
      3.29485      2.29660      0.34710        -0.000014      0.000255     -0.000161
      5.95295      1.57717      1.26478        -0.000287      0.000176      0.000302
      3.71462     11.91699      3.27373         0.000112     -0.002529      0.001575
      0.07484      2.77541      1.06488        -0.000112      0.002529     -0.001575
      3.93660     10.29343      0.37068         0.000014     -0.000255      0.000161
     -0.46285      9.20482      2.87461         0.002346     -0.002903      0.000439
      4.25232      5.48759      1.46400        -0.002346      0.002903     -0.000439
      5.46552      7.99070      1.15447        -0.001357     -0.000565      0.001992
     -1.67605      6.70170      3.18414         0.001357      0.000565     -0.001992
      2.55774      6.52264      3.24662         0.000604      0.001102     -0.003542
      1.23172      8.16977      1.09199        -0.000604     -0.001102      0.003542
      4.23325      2.62757      3.07383         0.000287     -0.000176     -0.000302
      3.76296      9.03063      2.94549         0.001149     -0.002095     -0.000645
      0.02651      5.66178      1.39312        -0.001149      0.002095      0.000645
      1.72819     10.83581      2.01319         0.000998     -0.003233      0.002826
      5.92481     10.79092      1.97183         0.000792     -0.003744      0.002927
      2.06127      3.85659      2.32542        -0.000998      0.003233     -0.002826
      6.39974      3.90149      2.36678        -0.000792      0.003744     -0.002927
     -0.22637      7.42241      2.13710         0.000232      0.000186      0.000112
      4.01583      7.27000      2.20151        -0.000232     -0.000186     -0.000112
 -----------------------------------------------------------------------------------
    total drift:                               -0.108090     -0.007742      0.086706
```

Its 20 atoms have −308.8942 eV, or −15.44471 eV each, and its largest force is 0.005 eV/Å. Those leftover forces are taken off the slab's, and the work that they do is added back to its energy, so that only the face moves the atoms.

The slab's point 1:

```
       N       E                     dE             d eps       ncg     rms          rms(c)
DAV:   1    -0.123106693515E+04   -0.12311E+04   -0.18755E+01  5760   0.180E+01    0.129E+01
DAV:   2    -0.123107785334E+04   -0.10918E-01   -0.21014E+00  5790   0.731E+00    0.102E+01
DAV:   3    -0.123091389442E+04    0.16396E+00   -0.60648E-01  6885   0.367E+00    0.466E+00
DAV:   4    -0.123090702571E+04    0.68687E-02   -0.25873E-01  6540   0.154E+00    0.235E+00
DAV:   5    -0.123088317739E+04    0.23848E-01   -0.67386E-02  6615   0.164E+00    0.120E+00
DAV:   6    -0.123087888735E+04    0.42900E-02   -0.12949E-02  6675   0.476E-01    0.638E-01
DAV:   7    -0.123087616941E+04    0.27179E-02   -0.76798E-03  6540   0.315E-01    0.179E-01
DAV:   8    -0.123087584816E+04    0.32126E-03   -0.28934E-03  6660   0.242E-01    0.108E-01
DAV:   9    -0.123087557485E+04    0.27331E-03   -0.51956E-04  6270   0.131E-01    0.611E-02
DAV:  10    -0.123087547327E+04    0.10158E-03   -0.30335E-04  5790   0.107E-01    0.455E-02
DAV:  11    -0.123087559463E+04   -0.12137E-03   -0.21811E-04  3975   0.228E-01    0.592E-02
DAV:  12    -0.123087583811E+04   -0.24348E-03   -0.11567E-03  5775   0.920E-02    0.293E-02
DAV:  13    -0.123087617331E+04   -0.33519E-03   -0.40732E-05  3165   0.110E-01    0.235E-02
DAV:  14    -0.123087663702E+04   -0.46372E-03   -0.53428E-04  5640   0.854E-02    0.345E-02
DAV:  15    -0.123087691666E+04   -0.27964E-03   -0.23118E-04  5490   0.528E-02    0.247E-02
DAV:  16    -0.123087705787E+04   -0.14121E-03   -0.29443E-05  3015   0.294E-02    0.320E-02
DAV:  17    -0.123087709545E+04   -0.37583E-04   -0.13233E-05  2865   0.226E-02    0.433E-02
DAV:  18    -0.123087710340E+04   -0.79551E-05   -0.67999E-06  2820   0.155E-02
   1 F= -.12308771E+04 E0= -.12308771E+04  d E =-.845527E-49

  FREE ENERGIE OF THE ION-ELECTRON SYSTEM (eV)
  ---------------------------------------------------
  free  energy   TOTEN  =     -1230.87710340 eV

  energy  without entropy=    -1230.87710340  energy(sigma->0) =    -1230.87710340

 POSITION                                       TOTAL-FORCE (eV/Angst)
 -----------------------------------------------------------------------------------
      2.04989      1.22821      8.39680        -0.022331      0.021061      0.024145
      8.37905      2.85620      8.84860         0.006793     -0.001418      0.070696
     10.00070      8.13483      8.63680         0.065670      0.041120      0.018573
      5.47934      7.97952      8.51487         0.025565      0.026511     -0.009914
      6.00840      1.17088      8.66429         0.015199      0.039513      0.050663
      8.75311      5.65082      8.81336        -0.014655      0.039088      0.023008
      4.31424      5.41721      8.85648        -0.017741     -0.024275      0.006910
      8.25627      9.14568     10.39198        -0.000227      0.052150      0.023539
      3.84292      8.97580     10.31637        -0.027604      0.050567      0.013172
      4.22367      2.55922     10.44460         0.007489     -0.006949      0.000350
      6.98989      6.69044     10.57984        -0.105144     -0.076561      0.091202
      2.70506      6.42068     10.71260        -0.108799     -0.051442      0.064079
      1.58974      1.35684     11.08507         0.018155      0.004064     -0.011594
      8.37073      4.39190     11.49671         0.005576     -0.002387     -0.043338
      6.85026      1.90693     11.51285        -0.005407     -0.018128     -0.032175
      5.19699      4.84198     12.20409        -0.010147      0.014499     -0.021746
      6.34789     10.25817     12.26132         0.021372      0.013831     -0.035565
     10.55596     10.08228     12.29312        -0.024385     -0.010032     -0.004465
      2.54067      3.69888     12.37407        -0.009619     -0.005278     -0.031249
      5.12786      7.76877     12.53003        -0.013310     -0.017654     -0.017342
      9.34542      7.58996     12.61415         0.054489     -0.074735     -0.007834
      2.49191      0.81952     14.02477         0.040982     -0.051174      0.055899
      6.71772      0.64534     14.09565        -0.000501      0.025007     -0.008375
      9.32636      4.72994     14.22399         0.056666      0.022051     -0.010156
      3.41705      8.80407     14.33430         0.006783      0.000867     -0.020637
      7.65085      8.62501     14.39678        -0.032720     -0.010119      0.028187
      6.66938      3.53170     14.42388        -0.078505      0.007145      0.030802
      4.94597      6.50134     15.11809        -0.005725      0.010395      0.018548
      3.44937      4.01051     15.14166         0.005725     -0.010395     -0.018548
      1.72596      6.98015     15.83587         0.078505     -0.007145     -0.030802
      0.74450      1.88685     15.86297         0.032720      0.010119     -0.028187
      4.97829      1.70778     15.92545        -0.006783     -0.000867      0.020637
      7.60407      5.78191     16.03576        -0.056666     -0.022051      0.010156
     10.21271      9.86652     16.16410         0.000501     -0.025007      0.008375
      5.90343      9.69233     16.23499        -0.040982      0.051174     -0.055899
      7.58501      2.92189     17.64560        -0.054489      0.074735      0.007834
      3.26749      2.74308     17.72972         0.013310      0.017654      0.017342
      5.85467      6.81298     17.88568         0.009619      0.005278      0.031249
      6.37447      0.42958     17.96663         0.024385      0.010032      0.004465
      2.04746      0.25368     17.99843        -0.021372     -0.013831      0.035565
      3.19835      5.66988     18.05566         0.010147     -0.014499      0.021746
     10.08017      8.60492     18.74690         0.005407      0.018128      0.032175
      8.55970      6.11995     18.76304        -0.005576      0.002387      0.043338
      6.80561      9.15501     19.17468        -0.018155     -0.004064      0.011594
      5.69029      4.09117     19.54715         0.108799      0.051442     -0.064079
      1.40545      3.82141     19.67991         0.105144      0.076561     -0.091202
      4.17167      7.95263     19.81515        -0.007489      0.006949     -0.000350
      4.55243      1.53605     19.94338         0.027604     -0.050567     -0.013172
      8.67416      1.36617     19.86777         0.000227     -0.052150     -0.023539
      4.08110      5.09465     21.40327         0.017741      0.024275     -0.006910
      8.17732      4.86104     21.44639         0.014655     -0.039088     -0.023008
      2.38694      9.34097     21.59546        -0.015199     -0.039513     -0.050663
      2.91600      2.53233     21.74488        -0.025565     -0.026511      0.009914
      6.92973      2.37702     21.62295        -0.065670     -0.041120     -0.018573
      8.55138      7.65566     21.41115        -0.006793      0.001418     -0.070696
      6.34545      9.28364     21.86295         0.022331     -0.021061     -0.024145
      3.91177      0.18146      9.55864         0.002427      0.003133      0.017561
      8.28747      0.40934      9.49050         0.007678      0.003473      0.041281
      1.98677      3.70077      9.83288        -0.025879     -0.023547      0.029558
      6.37513      3.86909      9.86616         0.027455      0.015085      0.064736
      8.87957      2.40563     13.12199        -0.123593     -0.015543      0.155212
      4.68295      2.45052     13.16334        -0.000213     -0.017344     -0.099082
      7.15438      5.95896     13.47558         0.043643     -0.005547     -0.123277
      2.95776      6.00386     13.51693        -0.015241      0.009166     -0.140896
      5.43758      4.50800     16.74282         0.015241     -0.009166      0.140896
      1.24097      4.55289     16.78417        -0.043643      0.005547      0.123277
      3.71239      8.06133     17.09641         0.000213      0.017344      0.099082
      8.05086      8.10623     17.13776         0.123593      0.015543     -0.155212
      2.02021      6.64276     20.39359        -0.027455     -0.015085     -0.064736
      6.40857      6.81108     20.42687         0.025879      0.023547     -0.029558
      8.64296     10.10251     20.76925        -0.007678     -0.003473     -0.041281
      4.48358     10.33039     20.70111        -0.002427     -0.003133     -0.017561
      8.51329      7.38515      9.61680         0.030765     -0.002758     -0.054343
      4.09337      7.19739      9.60241         0.113260      0.036487     -0.023098
      4.86674      9.52478     13.28726         0.015472      0.023635      0.006572
      9.10893      9.37237     13.35166         0.062579     -0.023623     -0.126303
      7.82149      1.13948     16.90809        -0.062579      0.023623      0.126303
      3.52861      0.98708     16.97249        -0.015472     -0.023635     -0.006572
      4.30198      3.31446     20.65734        -0.113260     -0.036487      0.023098
      8.41714      3.12670     20.64295        -0.030765      0.002758      0.054343
 -----------------------------------------------------------------------------------
    total drift:                               -0.000365     -0.000620     -0.002585
```

The slab's point 2, which is its lowest:

```
       N       E                     dE             d eps       ncg     rms          rms(c)
DAV:   1    -0.122350040489E+04   -0.12235E+04   -0.93595E+02  5025   0.109E+02    0.273E+01
DAV:   2    -0.123059627448E+04   -0.70959E+01   -0.70004E+01  5715   0.314E+01    0.553E+00
DAV:   3    -0.123088217207E+04   -0.28590E+00   -0.29355E+00  5685   0.609E+00    0.539E+00
DAV:   4    -0.123089585132E+04   -0.13679E-01   -0.30693E-01  6630   0.187E+00    0.428E+00
DAV:   5    -0.123090231168E+04   -0.64604E-02   -0.11465E-01  6360   0.136E+00    0.139E+00
DAV:   6    -0.123091178193E+04   -0.94703E-02   -0.34798E-02  6570   0.504E-01    0.672E-01
DAV:   7    -0.123091085128E+04    0.93065E-03   -0.59342E-03  6690   0.350E-01    0.449E-01
DAV:   8    -0.123091156442E+04   -0.71314E-03   -0.13362E-03  6330   0.127E-01    0.210E-01
DAV:   9    -0.123091143524E+04    0.12918E-03   -0.11652E-03  6450   0.171E-01    0.758E-02
DAV:  10    -0.123091149500E+04   -0.59765E-04   -0.39789E-04  5835   0.549E-02    0.607E-02
DAV:  11    -0.123091151845E+04   -0.23450E-04   -0.25157E-05  3030   0.300E-02
   1 F= -.12309115E+04 E0= -.12309115E+04  d E =-.969801E-35

  FREE ENERGIE OF THE ION-ELECTRON SYSTEM (eV)
  ---------------------------------------------------
  free  energy   TOTEN  =     -1230.91151845 eV

  energy  without entropy=    -1230.91151845  energy(sigma->0) =    -1230.91151845

 POSITION                                       TOTAL-FORCE (eV/Angst)
 -----------------------------------------------------------------------------------
      2.04320      1.27104      8.41905        -0.000028      0.014357      0.008016
      8.38451      2.87592      8.90362        -0.003067      0.009230      0.010572
      9.99729      8.17708      8.69380        -0.013072     -0.003846      0.023651
      5.49694      8.00749      8.55540        -0.003751     -0.002320      0.012709
      6.01377      1.22807      8.70795        -0.003039      0.017895      0.013571
      8.74553      5.68733      8.84690         0.001020      0.016431      0.017437
      4.31440      5.44153      8.88933         0.002862      0.018593      0.011644
      8.23948      9.17851     10.43223         0.000662      0.005295      0.015009
      3.84411      9.00774     10.33890         0.002033      0.001138      0.007821
      4.22571      2.57855     10.46654         0.000140      0.005994      0.008185
      6.97737      6.69931     10.61912         0.002786      0.006428      0.002576
      2.69376      6.44479     10.72971         0.002629      0.010339     -0.000233
      1.61505      1.35831     11.10262         0.005679      0.000362      0.009772
      8.37640      4.39999     11.50237         0.001136      0.005313      0.010393
      6.85393      1.90401     11.51704        -0.001262      0.001420      0.010140
      5.18834      4.85173     12.20607        -0.000456      0.004845      0.004884
      6.34729     10.26141     12.25938        -0.006839     -0.004798      0.007851
     10.55493     10.08246     12.29323        -0.001247     -0.001768      0.003170
      2.53781      3.70189     12.37851        -0.000209      0.001019      0.005903
      5.12025      7.76739     12.52767        -0.004509      0.008845      0.004068
      9.34542      7.58996     12.61415         0.049668     -0.071203     -0.000388
      2.49191      0.81952     14.02477         0.049516     -0.054419      0.067112
      6.71772      0.64534     14.09565        -0.000382      0.022714     -0.005445
      9.32636      4.72994     14.22399         0.049578      0.019099     -0.004377
      3.41705      8.80407     14.33430         0.007510      0.004258     -0.018766
      7.65085      8.62501     14.39678        -0.028064     -0.008433      0.026111
      6.66938      3.53170     14.42388        -0.078460      0.005796      0.019083
      4.94597      6.50134     15.11809        -0.005410      0.016041      0.017588
      3.44937      4.01051     15.14166         0.005410     -0.016041     -0.017588
      1.72596      6.98015     15.83587         0.078460     -0.005796     -0.019083
      0.74450      1.88685     15.86297         0.028064      0.008433     -0.026111
      4.97829      1.70778     15.92545        -0.007510     -0.004258      0.018766
      7.60407      5.78191     16.03576        -0.049578     -0.019099      0.004377
     10.21271      9.86652     16.16410         0.000382     -0.022714      0.005445
      5.90343      9.69233     16.23499        -0.049516      0.054419     -0.067112
      7.58501      2.92189     17.64560        -0.049668      0.071203      0.000388
      3.27509      2.74447     17.73208         0.004509     -0.008845     -0.004068
      5.85753      6.80996     17.88124         0.000209     -0.001019     -0.005903
      6.37550      0.42940     17.96652         0.001247      0.001768     -0.003170
      2.04805      0.25045     18.00037         0.006839      0.004798     -0.007851
      3.20700      5.66012     18.05368         0.000456     -0.004845     -0.004884
     10.07650      8.60784     18.74271         0.001262     -0.001420     -0.010140
      8.55403      6.11186     18.75738        -0.001136     -0.005313     -0.010393
      6.78029      9.15354     19.15713        -0.005679     -0.000362     -0.009772
      5.70158      4.06707     19.53004        -0.002629     -0.010339      0.000233
      1.41797      3.81255     19.64063        -0.002786     -0.006428     -0.002576
      4.16964      7.93330     19.79321        -0.000140     -0.005994     -0.008185
      4.55123      1.50411     19.92085        -0.002033     -0.001138     -0.007821
      8.69095      1.33334     19.82752        -0.000662     -0.005295     -0.015009
      4.08094      5.07032     21.37042        -0.002862     -0.018593     -0.011644
      8.18490      4.82453     21.41285        -0.001020     -0.016431     -0.017437
      2.38157      9.28378     21.55180         0.003039     -0.017895     -0.013571
      2.89841      2.50436     21.70435         0.003751      0.002320     -0.012709
      6.93314      2.33477     21.56595         0.013072      0.003846     -0.023651
      8.54592      7.63594     21.35613         0.003067     -0.009230     -0.010572
      6.35214      9.24082     21.84071         0.000028     -0.014357     -0.008016
      3.90862      0.21447      9.56987        -0.003854     -0.003868      0.003739
      8.28437      0.43150      9.52759         0.005441     -0.000448      0.005754
      1.99023      3.72282      9.85100        -0.002772     -0.004150     -0.003370
      6.37466      3.89029      9.89212        -0.000471      0.001236     -0.007695
      8.87957      2.40563     13.12199        -0.101386     -0.004642      0.199725
      4.68295      2.45052     13.16334        -0.022010     -0.016614     -0.064518
      7.15438      5.95896     13.47558         0.042471      0.011641     -0.082053
      2.95776      6.00386     13.51693        -0.018248      0.023344     -0.110436
      5.43758      4.50800     16.74282         0.018248     -0.023344      0.110436
      1.24097      4.55289     16.78417        -0.042471     -0.011641      0.082053
      3.71239      8.06133     17.09641         0.022010      0.016614      0.064518
      8.05086      8.10623     17.13776         0.101386      0.004642     -0.199725
      2.02068      6.62157     20.36763         0.000471     -0.001236      0.007695
      6.40511      6.78903     20.40875         0.002772      0.004150      0.003370
      8.64606     10.08035     20.73216        -0.005441      0.000448     -0.005754
      4.48673     10.29738     20.68988         0.003854      0.003868     -0.003739
      8.50110      7.41582      9.65770         0.012504      0.001670     -0.002217
      4.10084      7.22473      9.63385        -0.004688     -0.003874      0.005215
      4.86674      9.52478     13.28726         0.015786      0.032403     -0.024038
      9.10893      9.37237     13.35166         0.031924     -0.025277     -0.098195
      7.82149      1.13948     16.90809        -0.031924      0.025277      0.098195
      3.52861      0.98708     16.97249        -0.015786     -0.032403      0.024038
      4.29450      3.28713     20.62590         0.004688      0.003874     -0.005215
      8.42932      3.09603     20.60205        -0.012504     -0.001670      0.002217
 -----------------------------------------------------------------------------------
    total drift:                               -0.000132     -0.002360     -0.000934
```

For each point the relaxation's driver returned the following. Its force is the largest on a free atom, after the crystal's are taken off.

| Point | Energy (eV) | Work added back (eV) | Largest force (eV/Å) | Surface energy (J/m²) | Expected further fall (J/m²) | Electronic cycles |
| --- | --- | --- | --- | --- | --- | --- |
| 1 | −1230.8771 | 0.0020 | 0.161 | 0.4208 | 0.0025 | 18 |
| 2 | −1230.9115 | 0.0020 | 0.024 | 0.4177 | 0.0004 | 11 |

At the lowest point, γ = (E_slab + W − N e_crystal)/2A = (−1230.9115 + (0.0020) − 80 × (−15.44471))/(2 × 89.51) = 0.02607 eV/Å², or 0.418 J/m². PET-MAD gave 0.423. The largest force on a held atom is 0.22 eV/Å. The relaxation ends here, since the forces on free atoms are under 0.04 eV/Å.

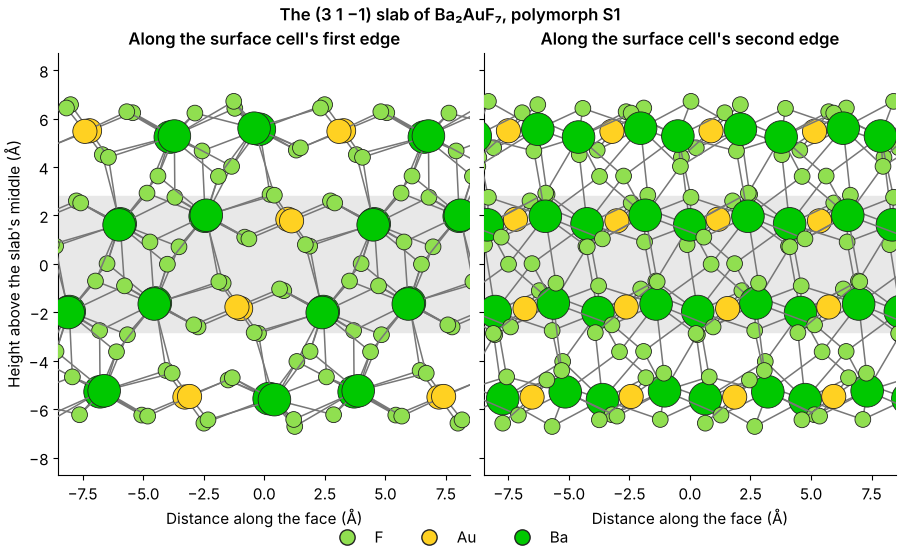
The (3 1 −1) slab at its lowest point in DFT, seen edge on from two directions, with vacuum above and below. The grey band spans the atoms that were held where the crystal has them.

To test the thickness, the same cut is relaxed in PET-MAD with more repeats and a deeper skin of free atoms, in the cut's own symmetry. It returned:

| Atoms | Thickness (Å) | Energy (eV) | Crystal's energy per atom (eV) | γ (J/m²) |
| --- | --- | --- | --- | --- |
| 80 | 14.46 | −429.1405 | −5.423407 | 0.4235 |
| 100 | 18.08 | −537.6275 | −5.423407 | 0.4218 |

Once relaxed it has F outermost. The atom that moved most is F 56, by 1.57 Å. The atoms are numbered in the order of VASP's output. In the table x and y lie in the face and z is the height above the slab's middle, all in Å. The move is from the atom's place in the crystal, and a positive outward move is away from the middle. Neighbours are counted out to the bonds' cutoffs.

| Atom | x | y | z | Move | Outward | Neighbours in the crystal, as cut and relaxed |
| --- | --- | --- | --- | --- | --- | --- |
| F 1 | 4.182 | 11.759 | −6.711 | 1.574 | −0.519 | 4, 2, 3 |
| F 2 | 8.385 | 2.876 | −6.226 | 0.396 | −0.309 | 4, 3, 3 |
| F 3 | 9.997 | 8.177 | −6.436 | 0.242 | −0.072 | 3, 2, 2 |
| F 4 | 5.497 | 8.007 | −6.574 | 0.133 | +0.128 | 3, 2, 2 |
| F 5 | 6.014 | 1.228 | −6.422 | 0.365 | +0.086 | 4, 3, 3 |
| F 6 | 8.746 | 5.687 | −6.283 | 0.200 | +0.076 | 3, 3, 3 |
| F 7 | 4.314 | 5.442 | −6.241 | 0.130 | +0.104 | 3, 3, 3 |
| F 8 | 8.239 | 9.179 | −4.698 | 0.172 | −0.028 | 3, 3, 3 |
| F 9 | 3.844 | 9.008 | −4.791 | 0.160 | +0.136 | 3, 3, 3 |
| F 10 | 4.226 | 2.579 | −4.663 | 0.145 | +0.137 | 4, 4, 4 |
| F 11 | 6.977 | 6.699 | −4.511 | 0.151 | +0.094 | 3, 3, 3 |
| F 12 | 2.694 | 6.445 | −4.400 | 0.163 | +0.046 | 3, 3, 3 |
| F 13 | 1.615 | 1.358 | −4.027 | 0.310 | −0.300 | 4, 4, 4 |
| F 14 | 8.376 | 4.400 | −3.628 | 0.013 | −0.005 | 4, 4, 4 |
| F 15 | 6.854 | 1.904 | −3.613 | 0.038 | +0.004 | 4, 4, 4 |
| F 16 | 5.188 | 4.852 | −2.924 | 0.034 | +0.009 | 4, 4, 4 |
| F 17 | 6.347 | 10.261 | −2.870 | 0.030 | −0.017 | 3, 3, 3 |
| F 18 | 10.555 | 10.082 | −2.837 | 0.016 | +0.011 | 3, 3, 3 |
| F 19 | 2.538 | 3.702 | −2.751 | 0.050 | +0.036 | 4, 4, 4 |
| F 20 | 5.120 | 7.767 | −2.602 | 0.016 | +0.016 | 3, 3, 3 |
| F 21 | 9.345 | 7.590 | −2.516 | held |  | 3, 3, 3 |
| F 22 | 2.492 | 0.820 | −1.105 | held |  | 3, 3, 3 |
| F 23 | 6.718 | 0.645 | −1.034 | held |  | 3, 3, 3 |
| F 24 | 9.326 | 4.730 | −0.906 | held |  | 4, 4, 4 |
| F 25 | 3.417 | 8.804 | −0.796 | held |  | 3, 3, 3 |
| F 26 | 7.651 | 8.625 | −0.733 | held |  | 3, 3, 3 |
| F 27 | 6.669 | 3.532 | −0.706 | held |  | 4, 4, 4 |
| F 28 | 4.946 | 6.501 | −0.012 | held |  | 4, 4, 4 |
| F 29 | 3.449 | 4.011 | 0.012 | held |  | 4, 4, 4 |
| F 30 | 1.726 | 6.980 | 0.706 | held |  | 4, 4, 4 |
| F 31 | 0.745 | 1.887 | 0.733 | held |  | 3, 3, 3 |
| F 32 | 4.978 | 1.708 | 0.796 | held |  | 3, 3, 3 |
| F 33 | 7.604 | 5.782 | 0.906 | held |  | 4, 4, 4 |
| F 34 | 10.213 | 9.867 | 1.034 | held |  | 3, 3, 3 |
| F 35 | 5.903 | 9.692 | 1.105 | held |  | 3, 3, 3 |
| F 36 | 7.585 | 2.922 | 2.516 | held |  | 3, 3, 3 |
| F 37 | 3.275 | 2.744 | 2.602 | 0.016 | +0.016 | 3, 3, 3 |
| F 38 | 5.858 | 6.810 | 2.751 | 0.050 | +0.036 | 4, 4, 4 |
| F 39 | 6.375 | 0.429 | 2.837 | 0.016 | +0.011 | 3, 3, 3 |
| F 40 | 2.048 | 0.250 | 2.870 | 0.030 | −0.017 | 3, 3, 3 |
| F 41 | 3.207 | 5.660 | 2.924 | 0.034 | +0.009 | 4, 4, 4 |
| F 42 | 10.076 | 8.608 | 3.613 | 0.038 | +0.004 | 4, 4, 4 |
| F 43 | 8.554 | 6.112 | 3.628 | 0.013 | −0.005 | 4, 4, 4 |
| F 44 | 6.780 | 9.154 | 4.027 | 0.310 | −0.300 | 4, 4, 4 |
| F 45 | 5.702 | 4.067 | 4.400 | 0.163 | +0.046 | 3, 3, 3 |
| F 46 | 1.418 | 3.813 | 4.511 | 0.151 | +0.094 | 3, 3, 3 |
| F 47 | 4.170 | 7.933 | 4.663 | 0.145 | +0.137 | 4, 4, 4 |
| F 48 | 4.551 | 1.504 | 4.791 | 0.160 | +0.136 | 3, 3, 3 |
| F 49 | 0.156 | 1.333 | 4.698 | 0.172 | −0.028 | 3, 3, 3 |
| F 50 | 4.081 | 5.070 | 6.241 | 0.130 | +0.104 | 3, 3, 3 |
| F 51 | 8.185 | 4.825 | 6.283 | 0.200 | +0.076 | 3, 3, 3 |
| F 52 | 2.382 | 9.284 | 6.422 | 0.365 | +0.086 | 4, 3, 3 |
| F 53 | 2.898 | 2.504 | 6.574 | 0.133 | +0.128 | 3, 2, 2 |
| F 54 | 6.933 | 2.335 | 6.436 | 0.242 | −0.072 | 3, 2, 2 |
| F 55 | 8.546 | 7.636 | 6.226 | 0.396 | −0.309 | 4, 3, 3 |
| F 56 | 4.214 | −1.247 | 6.711 | 1.574 | −0.519 | 4, 2, 3 |
| Ba 57 | 3.909 | 0.214 | −5.560 | 0.166 | −0.069 | 10, 8, 8 |
| Ba 58 | 8.284 | 0.431 | −5.602 | 0.181 | +0.015 | 10, 9, 9 |
| Ba 59 | 1.990 | 3.723 | −5.279 | 0.152 | +0.004 | 10, 8, 9 |
| Ba 60 | 6.375 | 3.890 | −5.238 | 0.028 | +0.004 | 10, 9, 9 |
| Ba 61 | 8.880 | 2.406 | −2.008 | held |  | 10, 10, 10 |
| Ba 62 | 4.683 | 2.451 | −1.967 | held |  | 10, 10, 10 |
| Ba 63 | 7.154 | 5.959 | −1.654 | held |  | 10, 10, 10 |
| Ba 64 | 2.958 | 6.004 | −1.613 | held |  | 10, 10, 10 |
| Ba 65 | 5.438 | 4.508 | 1.613 | held |  | 10, 10, 10 |
| Ba 66 | 1.241 | 4.553 | 1.654 | held |  | 10, 10, 10 |
| Ba 67 | 3.712 | 8.061 | 1.967 | held |  | 10, 10, 10 |
| Ba 68 | 8.051 | 8.106 | 2.008 | held |  | 10, 10, 10 |
| Ba 69 | 2.021 | 6.622 | 5.238 | 0.028 | +0.004 | 10, 9, 9 |
| Ba 70 | 6.405 | 6.789 | 5.279 | 0.152 | +0.004 | 10, 8, 9 |
| Ba 71 | 8.646 | 10.080 | 5.602 | 0.181 | +0.015 | 10, 9, 9 |
| Ba 72 | 4.487 | 10.297 | 5.560 | 0.166 | −0.069 | 10, 8, 8 |
| Au 73 | 8.501 | 7.416 | −5.472 | 0.193 | +0.009 | 4, 4, 4 |
| Au 74 | 4.101 | 7.225 | −5.496 | 0.137 | +0.097 | 4, 4, 4 |
| Au 75 | 4.867 | 9.525 | −1.843 | held |  | 4, 4, 4 |
| Au 76 | 9.109 | 9.372 | −1.778 | held |  | 4, 4, 4 |
| Au 77 | 7.821 | 1.139 | 1.778 | held |  | 4, 4, 4 |
| Au 78 | 3.529 | 0.987 | 1.843 | held |  | 4, 4, 4 |
| Au 79 | 4.295 | 3.287 | 5.496 | 0.137 | +0.097 | 4, 4, 4 |
| Au 80 | 8.429 | 3.096 | 5.472 | 0.193 | +0.009 | 4, 4, 4 |

These are the cut slab's bonds that have an atom within 2 Å of the outermost ones, with the same pairs of atoms after relaxing.

| Bond | Count | Mean and range as cut (Å) | Relaxed (Å) |
| --- | --- | --- | --- |
| Au–F | 16 | 1.936 (1.93 to 1.94) | 1.937 (1.92 to 1.95) |
| Ba–F | 68 | 2.757 (2.59 to 2.95) | 2.749 (2.43 to 3.15) |

The surface stress f is the face's pull on the crystal along it. VASP printed these stresses for the slab's lowest point and then for the crystal, where a negative one is tension. x and y are those of the coordinates above, in which the surface cell's edges are (8.535, 0.000) and (2.138, 10.488) Å.

```
  Direction    XX          YY          ZZ          XY          YZ          ZX
  in kB      -1.58339    -3.48940    -1.63374    -2.03304    -0.28002     0.01080

  Direction    XX          YY          ZZ          XY          YZ          ZX
  in kB      -2.56273    -2.25385    -2.50830     0.01097    -0.07830    -0.15465
```

With the slab's cell of 2708.6 Å³, and the 1296.4 Å³ that its atoms fill in the crystal, f = −0.01 (σ_slab V_slab − σ_crystal V_crystal)/2A in N/m. So f_xx = −0.01 × (−1.583 × 2708.6 − (−2.563) × 1296.4)/(2 × 89.51) = 0.05 N/m, and likewise f_yy = 0.36 and f_xy = 0.31. Its principal values are −0.14 and 0.55 N/m. A positive value means that the face would shrink, and each is the mean of the slab's two sides.

At point 1, one step from the lowest, the slab's stress was:

```
  Direction    XX          YY          ZZ          XY          YZ          ZX
  in kB      -1.76798    -3.79075    -3.21840    -1.70633    -0.82163    -0.31915
```

That step changes a principal value by at most 0.08 N/m.

The error bar of this face's principal stresses, in N/m, is 0.075 for the last step and 0.004 for the mesh, as tested on (100), which combine as √(0.075² + 0.004²) = 0.075. It leaves out the thickness and the held atoms.

By Tersoff and Hamann's rule, an STM's current follows the density of the states between the Fermi level and the bias, at the tip. The tip is set to follow the density that those states have on average 2.5 Å above the outermost atom, or 8 times their largest near 5 Å if that is more. From VASP's partial densities the program returned:

| States | Window on the slab's zero (eV) | Levels in it | Density followed (e/Å³) | Lowest and highest tip (Å) | Corrugation (Å) |
| --- | --- | --- | --- | --- | --- |
| filled | −4.21 to −3.70 | 67 | 1.25e−04 | −1.17 and 2.85 | at least 4.02 |
| empty | −1.44 to −0.93 | 32 | 1.42e−05 | −0.99 and 2.79 | at least 3.78 |

The tip is kept between −2.0 and 5 Å. An image that rests on few levels depends on the k-mesh. A crystal with a gap would have to be doped, or be a thin film on a conductor, to be imaged.

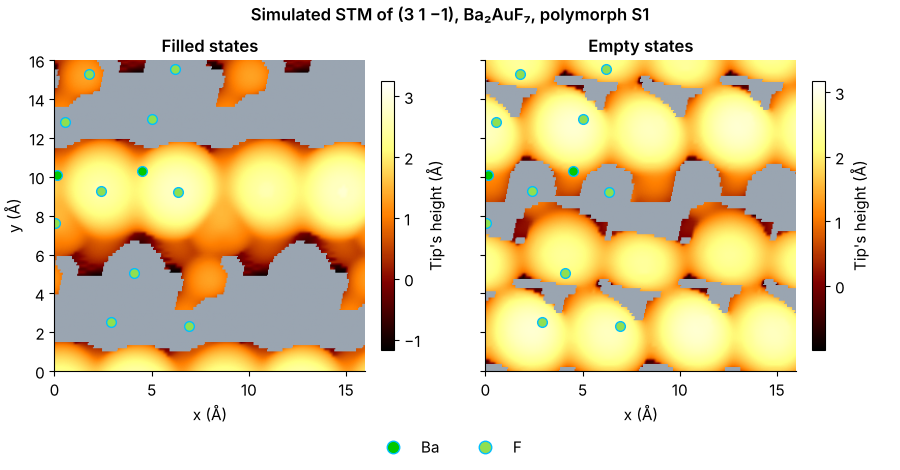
The (3 1 −1) slab's upper side in a simulated constant-current STM, from its filled and empty states within 0.5 eV of the gap. Heights are from the outermost atom, and the atoms within 1.2 Å of that are marked in the left half. In the grey areas the tip came within 1.5 Å of an atom, or within 0.15 Å of its lowest allowed height, before it reached that current, and gaps of under about 1 Å between such areas are grey too.

#### The (100) face

The slab has 40 atoms in 2 repeats of the crystal, and as cut is 18.0 Å thick between its outermost atoms, with 15.8 Å of vacuum. Its surface cell is 5.420 by 6.593 Å at 90.0°, with an area of 35.74 Å², and its k-mesh is 4×3×1. The cut breaks 4 Au–F bonds in each surface cell. A symmetry turns one side into the other, so the slab has no dipole. The 14 atoms nearest the middle are held.

The crystal itself is calculated first, in a cell with the same surface vectors and a 4×3×2 mesh, so that errors of the mesh cancel. VASP printed:

```
  FREE ENERGIE OF THE ION-ELECTRON SYSTEM (eV)
  ---------------------------------------------------
  free  energy   TOTEN  =      -308.89202820 eV

  energy  without entropy=     -308.89202820  energy(sigma->0) =     -308.89202820

 POSITION                                       TOTAL-FORCE (eV/Angst)
 -----------------------------------------------------------------------------------
      2.71006      2.66814      3.45213         0.000000      0.000090     -0.000505
      1.35605      4.99603      2.36919         0.000345      0.000000     -0.000000
      5.42011      2.67127      1.23259         0.000000      0.000200     -0.001073
      5.42012      0.72762      3.50579        -0.000000     -0.000200      0.001073
      2.71005      0.73074      1.28624        -0.000000     -0.000090      0.000505
      4.04428      3.35627      8.15719        -0.000636      0.000272     -0.000794
      4.08589      5.03865      5.65086         0.000636     -0.000272      0.000794
      4.07960      0.01082      7.97096         0.001421      0.001811     -0.000222
      4.05057      1.79091      5.83708        -0.001421     -0.001811      0.000222
      6.75434      5.03865      5.65086        -0.000636     -0.000272      0.000794
      6.79594      3.35627      8.15719         0.000636      0.000272     -0.000794
      4.06407      4.99603      2.36919        -0.000345      0.000000     -0.000000
      6.76063      0.01082      7.97096        -0.001421      0.001811     -0.000222
      6.78966      1.79091      5.83708         0.001421     -0.001811      0.000222
      5.42011      0.09977      0.93054         0.000000      0.000596     -0.003944
      2.71006      3.30455      0.91248         0.000000      0.001166     -0.004255
      5.42011      3.29911      3.80784        -0.000000     -0.000596      0.003944
      2.71005      0.09434      3.82589        -0.000000     -0.001166      0.004255
      2.71005      2.56557      6.98609         0.000000      0.000840     -0.001396
      5.42011     -0.76383      6.82195        -0.000000     -0.000840      0.001396
 -----------------------------------------------------------------------------------
    total drift:                               -0.018145      0.018907     -0.029313
```

Its 20 atoms have −308.8920 eV, or −15.44460 eV each, and its largest force is 0.004 eV/Å. Those leftover forces are taken off the slab's, and the work that they do is added back to its energy, so that only the face moves the atoms.

The slab's point 1:

```
       N       E                     dE             d eps       ncg     rms          rms(c)
DAV:   1    -0.616269943904E+03   -0.61627E+03   -0.12705E+01  4340   0.179E+01    0.107E+01
DAV:   2    -0.616135402232E+03    0.13454E+00   -0.17130E+00  5060   0.806E+00    0.874E+00
DAV:   3    -0.615928793899E+03    0.20661E+00   -0.93203E-01  4970   0.520E+00    0.414E+00
DAV:   4    -0.615914074701E+03    0.14719E-01   -0.17761E-01  4750   0.163E+00    0.233E+00
DAV:   5    -0.615881987788E+03    0.32087E-01   -0.78733E-02  5040   0.236E+00    0.523E-01
DAV:   6    -0.615881260556E+03    0.72723E-03   -0.19254E-02  4770   0.621E-01    0.401E-01
DAV:   7    -0.615879703783E+03    0.15568E-02   -0.25208E-03  4960   0.280E-01    0.191E-01
DAV:   8    -0.615879016646E+03    0.68714E-03   -0.14018E-03  4620   0.205E-01    0.900E-02
DAV:   9    -0.615878549013E+03    0.46763E-03   -0.62003E-04  4890   0.174E-01    0.572E-02
DAV:  10    -0.615878214902E+03    0.33411E-03   -0.56833E-04  4320   0.180E-01    0.553E-02
DAV:  11    -0.615878298823E+03   -0.83921E-04   -0.87685E-04  4420   0.201E-01    0.308E-02
DAV:  12    -0.615878384250E+03   -0.85427E-04   -0.63739E-04  4550   0.108E-01    0.279E-02
DAV:  13    -0.615878389460E+03   -0.52095E-05   -0.64904E-05  3210   0.462E-02
   1 F= -.61587839E+03 E0= -.61587839E+03  d E =-.360886E-29

  FREE ENERGIE OF THE ION-ELECTRON SYSTEM (eV)
  ---------------------------------------------------
  free  energy   TOTEN  =      -615.87838946 eV

  energy  without entropy=     -615.87838946  energy(sigma->0) =     -615.87838946

 POSITION                                       TOTAL-FORCE (eV/Angst)
 -----------------------------------------------------------------------------------
      4.03388      0.50751      8.71794         0.118243     -0.094405      0.001440
      1.38623      0.50751      8.71794        -0.118243     -0.094405      0.001440
      4.04551      3.27712      9.01536         0.044455      0.111729      0.037128
      1.37460      3.27712      9.01536        -0.044455      0.111729      0.037128
      2.71006      1.03597     11.28543        -0.000000     -0.004825      0.092721
      5.42011      5.74179     11.23006         0.000000      0.003124      0.087097
      4.05146      3.41726     12.32151        -0.014334      0.012343      0.079398
      1.36865      3.41726     12.32151         0.014334      0.012343      0.079398
      5.42011      1.08291     13.45439        -0.000000     -0.013877      0.116273
      2.71006      5.72922     13.42331        -0.000000      0.005127      0.120588
      1.37583      3.44150     15.63443         0.001583      0.011111      0.007494
      4.04428      3.44150     15.63443        -0.001583      0.011111      0.007494
      1.34051      0.19376     15.82066         0.008554     -0.013784     -0.003981
      4.07960      0.19376     15.82066        -0.008554     -0.013784     -0.003981
      1.36954      5.00685     17.95453        -0.008554      0.013784      0.003981
      4.05057      5.00685     17.95453         0.008554      0.013784      0.003981
      1.33422      1.75912     18.14076        -0.001583     -0.011111     -0.007494
      4.08589      1.75912     18.14076         0.001583     -0.011111     -0.007494
      5.42011      6.06458     20.35188        -0.000000     -0.005127     -0.120588
      2.71006      4.11771     20.32080        -0.000000      0.013877     -0.116273
      1.34141      1.78336     21.45368        -0.014334     -0.012343     -0.079398
      4.07870      1.78336     21.45368         0.014334     -0.012343     -0.079398
      2.71006      6.05202     22.54513        -0.000000     -0.003124     -0.087097
      5.42011      4.16465     22.48976        -0.000000      0.004825     -0.092721
      4.08465      1.92349     24.75983        -0.044455     -0.111729     -0.037128
      1.33546      1.92349     24.75983         0.044455     -0.111729     -0.037128
      4.09629      4.69311     25.05726        -0.118243      0.094405     -0.001440
      1.32383      4.69311     25.05726         0.118243      0.094405     -0.001440
      5.42011      1.71680     10.94338        -0.000000     -0.043071     -0.261509
      2.71006      5.08716     10.81296         0.000000     -0.003081     -0.155306
      2.71006      1.70196     13.79141        -0.000000      0.018158      0.061088
      5.42011      5.09037     13.80947         0.000000      0.023665     -0.310268
      2.71006      0.11025     19.96572        -0.000000     -0.023665      0.310268
      5.42011      3.49865     19.98378        -0.000000     -0.018158     -0.061088
      5.42011      0.11346     22.96223        -0.000000      0.003081      0.155306
      2.71006      3.48382     22.83181        -0.000000      0.043071      0.261509
      2.71006      1.89508      8.76480         0.000000     -0.039426     -0.004586
      2.71006      4.23220     16.80552         0.000000     -0.008389      0.010808
      5.42011      0.96842     16.96967         0.000000      0.008389     -0.010808
      5.42011      3.30553     25.01039         0.000000      0.039426      0.004586
 -----------------------------------------------------------------------------------
    total drift:                                0.109292     -0.004279     -0.033174
```

The slab's point 2:

```
       N       E                     dE             d eps       ncg     rms          rms(c)
DAV:   1    -0.615072036983E+03   -0.61507E+03   -0.13970E+02  3685   0.551E+01    0.483E+00
DAV:   2    -0.615860004188E+03   -0.78797E+00   -0.84279E+00  4250   0.144E+01    0.174E+00
DAV:   3    -0.615896962406E+03   -0.36958E-01   -0.38989E-01  4450   0.290E+00    0.148E+00
DAV:   4    -0.615895858787E+03    0.11036E-02   -0.34450E-02  4860   0.940E-01    0.102E+00
DAV:   5    -0.615896401452E+03   -0.54267E-03   -0.18304E-02  4780   0.866E-01    0.277E-01
DAV:   6    -0.615896506117E+03   -0.10466E-03   -0.62230E-03  4790   0.355E-01    0.190E-01
DAV:   7    -0.615895834750E+03    0.67137E-03   -0.13993E-03  5190   0.233E-01    0.115E-01
DAV:   8    -0.615895656586E+03    0.17816E-03   -0.32561E-04  4750   0.130E-01    0.940E-02
DAV:   9    -0.615894993535E+03    0.66305E-03   -0.22943E-04  4190   0.195E-01    0.384E-02
DAV:  10    -0.615894860893E+03    0.13264E-03   -0.44879E-04  4800   0.112E-01    0.293E-02
DAV:  11    -0.615894842803E+03    0.18090E-04   -0.96740E-05  3700   0.438E-02    0.278E-02
DAV:  12    -0.615894712646E+03    0.13016E-03   -0.95472E-06  2130   0.981E-02    0.230E-02
DAV:  13    -0.615894592668E+03    0.11998E-03   -0.37439E-04  3950   0.188E-01    0.209E-02
DAV:  14    -0.615894604663E+03   -0.11995E-04   -0.29244E-04  4170   0.668E-02    0.177E-02
DAV:  15    -0.615894634572E+03   -0.29908E-04   -0.24159E-05  2210   0.283E-02    0.172E-02
DAV:  16    -0.615894642473E+03   -0.79012E-05   -0.42753E-06  2110   0.252E-02
   1 F= -.61589464E+03 E0= -.61589464E+03  d E =-.313961E-20

  FREE ENERGIE OF THE ION-ELECTRON SYSTEM (eV)
  ---------------------------------------------------
  free  energy   TOTEN  =      -615.89464247 eV

  energy  without entropy=     -615.89464247  energy(sigma->0) =     -615.89464247
```

The slab's point 3, which is its lowest:

```
       N       E                     dE             d eps       ncg     rms          rms(c)
DAV:   1    -0.615881227045E+03   -0.61588E+03   -0.39923E+00  3850   0.905E+00    0.411E-01
DAV:   2    -0.615895164599E+03   -0.13938E-01   -0.14194E-01  4200   0.137E+00    0.189E-01
DAV:   3    -0.615895616593E+03   -0.45199E-03   -0.53072E-03  4440   0.340E-01    0.135E-01
DAV:   4    -0.615895572196E+03    0.44397E-04   -0.59037E-04  4340   0.137E-01    0.734E-02
DAV:   5    -0.615895555949E+03    0.16247E-04   -0.28634E-04  4000   0.108E-01    0.250E-02
DAV:   6    -0.615895556297E+03   -0.34779E-06   -0.17229E-04  4340   0.636E-02    0.193E-02
DAV:   7    -0.615895552635E+03    0.36614E-05   -0.21712E-05  2440   0.275E-02
   1 F= -.61589555E+03 E0= -.61589555E+03  d E =-.532716E-18

  FREE ENERGIE OF THE ION-ELECTRON SYSTEM (eV)
  ---------------------------------------------------
  free  energy   TOTEN  =      -615.89555264 eV

  energy  without entropy=     -615.89555264  energy(sigma->0) =     -615.89555264

 POSITION                                       TOTAL-FORCE (eV/Angst)
 -----------------------------------------------------------------------------------
      4.03880      0.48314      8.72431         0.005744     -0.004090     -0.001642
      1.38131      0.48314      8.72431        -0.005744     -0.004090     -0.001642
      4.03997      3.26761      9.02779         0.001767      0.002290     -0.001120
      1.38014      3.26761      9.02779        -0.001767      0.002290     -0.001120
      2.71006      1.01936     11.29735         0.000000     -0.003021     -0.006741
      5.42011      5.74085     11.24712        -0.000000      0.000789     -0.003279
      4.05128      3.41203     12.32128         0.000854     -0.000838     -0.005958
      1.36883      3.41203     12.32128        -0.000854     -0.000838     -0.005958
      5.42011      1.08562     13.46900        -0.000000      0.001223     -0.003694
      2.71006      5.71923     13.45676        -0.000000     -0.001695      0.001367
      1.37583      3.44150     15.63443        -0.003963      0.005419     -0.002458
      4.04428      3.44150     15.63443         0.003963      0.005419     -0.002458
      1.34051      0.19376     15.82066         0.007286     -0.012714      0.001292
      4.07960      0.19376     15.82066        -0.007286     -0.012714      0.001292
      1.36954      5.00685     17.95453        -0.007286      0.012714     -0.001292
      4.05057      5.00685     17.95453         0.007286      0.012714     -0.001292
      1.33422      1.75912     18.14076         0.003963     -0.005419      0.002458
      4.08589      1.75912     18.14076        -0.003963     -0.005419      0.002458
      5.42011      6.07457     20.31843        -0.000000      0.001695     -0.001367
      2.71006      4.11500     20.30619         0.000000     -0.001223      0.003694
      1.34122      1.78859     21.45391         0.000854      0.000838      0.005958
      4.07889      1.78859     21.45391        -0.000854      0.000838      0.005958
      2.71006      6.05296     22.52807         0.000000     -0.000789      0.003279
      5.42011      4.18126     22.47784         0.000000      0.003021      0.006741
      4.09019      1.93300     24.74740        -0.001767     -0.002290      0.001120
      1.32992      1.93300     24.74740         0.001767     -0.002290      0.001120
      4.09137      4.71748     25.05089        -0.005744      0.004090      0.001642
      1.32874      4.71748     25.05089         0.005744      0.004090      0.001642
      5.42011      1.70419     10.93292        -0.000000      0.003533     -0.007805
      2.71006      5.07520     10.81379         0.000000     -0.000063     -0.006353
      2.71006      1.70196     13.79141         0.000000     -0.001369      0.177109
      5.42011      5.09037     13.80947         0.000000      0.015098     -0.186757
      2.71006      0.11025     19.96572         0.000000     -0.015098      0.186757
      5.42011      3.49865     19.98378         0.000000      0.001369     -0.177109
      5.42011      0.12542     22.96140         0.000000      0.000063      0.006353
      2.71006      3.49643     22.84227         0.000000     -0.003533      0.007805
      2.71006      1.87354      8.77623         0.000000      0.000726     -0.003034
      2.71006      4.23220     16.80552        -0.000000      0.000495      0.014040
      5.42011      0.96842     16.96967         0.000000     -0.000495     -0.014040
      5.42011      3.32708     24.99896         0.000000     -0.000726      0.003034
 -----------------------------------------------------------------------------------
    total drift:                                0.106111     -0.004722     -0.033297
```

For each point the relaxation's driver returned the following. Its force is the largest on a free atom, after the crystal's are taken off.

| Point | Energy (eV) | Work added back (eV) | Largest force (eV/Å) | Surface energy (J/m²) | Expected further fall (J/m²) | Electronic cycles |
| --- | --- | --- | --- | --- | --- | --- |
| 1 | −615.8784 | 0.0018 | 0.261 | 0.4276 | 0.0043 | 13 |
| 2 | −615.8946 | 0.0019 | 0.041 | 0.4240 | 0.0002 | 16 |
| 3 | −615.8956 | 0.0019 | 0.007 | 0.4238 | 0.0000 | 7 |

At the lowest point, γ = (E_slab + W − N e_crystal)/2A = (−615.8956 + (0.0019) − 40 × (−15.44460))/(2 × 35.74) = 0.02645 eV/Å², or 0.424 J/m². PET-MAD gave 0.397. The largest force on a held atom is 0.19 eV/Å. The relaxation ends here, since the forces on free atoms are under 0.04 eV/Å.

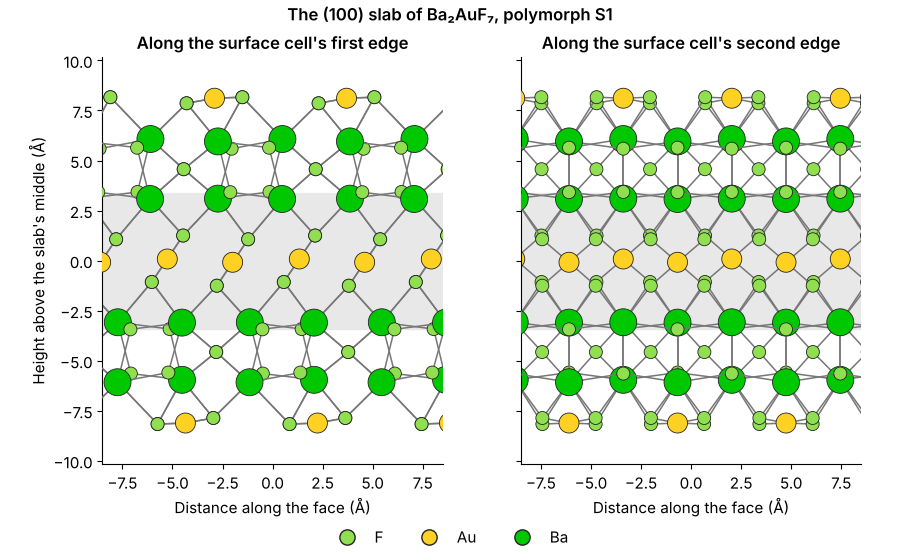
The (100) slab at its lowest point in DFT, seen edge on from two directions, with vacuum above and below. The grey band spans the atoms that were held where the crystal has them.

To test the thickness, the same cut is relaxed in PET-MAD with more repeats and a deeper skin of free atoms, in the cut's own symmetry. It returned:

| Atoms | Thickness (Å) | Energy (eV) | Crystal's energy per atom (eV) | γ (J/m²) |
| --- | --- | --- | --- | --- |
| 40 | 17.98 | −215.1763 | −5.423634 | 0.3966 |
| 60 | 27.04 | −323.6722 | −5.423634 | 0.3914 |
| 80 | 36.11 | −432.1478 | −5.423634 | 0.3907 |

To test the mesh, the first point is run again on 5×4×1, with the crystal on 5×4×3. The crystal's energy and then the slab's:

```
  FREE ENERGIE OF THE ION-ELECTRON SYSTEM (eV)
  ---------------------------------------------------
  free  energy   TOTEN  =      -308.89198890 eV

  energy  without entropy=     -308.89198890  energy(sigma->0) =     -308.89198890

  FREE ENERGIE OF THE ION-ELECTRON SYSTEM (eV)
  ---------------------------------------------------
  free  energy   TOTEN  =      -615.87856787 eV

  energy  without entropy=     -615.87856787  energy(sigma->0) =     -615.87856787
```

With 0.0026 eV of work added back, they give 0.4277 J/m² against 0.4276, a change of +0.0001.

Once relaxed it has F and Au outermost. The atom that moved most is Au 40, by 1.12 Å. The atoms are numbered in the order of VASP's output. In the table x and y lie in the face and z is the height above the slab's middle, all in Å. The move is from the atom's place in the crystal, and a positive outward move is away from the middle. Neighbours are counted out to the bonds' cutoffs.

| Atom | x | y | z | Move | Outward | Neighbours in the crystal, as cut and relaxed |
| --- | --- | --- | --- | --- | --- | --- |
| F 1 | 4.039 | 0.483 | −8.163 | 0.501 | +0.161 | 3, 2, 3 |
| F 2 | 1.381 | 0.483 | −8.163 | 0.501 | +0.161 | 3, 2, 3 |
| F 3 | 4.040 | 3.268 | −7.860 | 0.099 | +0.043 | 3, 3, 3 |
| F 4 | 1.380 | 3.268 | −7.860 | 0.099 | +0.043 | 3, 3, 3 |
| F 5 | 2.710 | 1.019 | −5.590 | 0.098 | −0.081 | 4, 4, 4 |
| F 6 | 0.000 | 5.741 | −5.640 | 0.027 | +0.023 | 4, 4, 4 |
| F 7 | 4.051 | 3.412 | −4.566 | 0.037 | +0.031 | 4, 4, 4 |
| F 8 | 1.369 | 3.412 | −4.566 | 0.037 | +0.031 | 4, 4, 4 |
| F 9 | 0.000 | 1.086 | −3.419 | 0.036 | −0.033 | 4, 4, 4 |
| F 10 | 2.710 | 5.719 | −3.431 | 0.033 | +0.033 | 4, 4, 4 |
| F 11 | 1.376 | 3.442 | −1.253 | held |  | 3, 3, 3 |
| F 12 | 4.044 | 3.442 | −1.253 | held |  | 3, 3, 3 |
| F 13 | 1.341 | 0.194 | −1.067 | held |  | 3, 3, 3 |
| F 14 | 4.080 | 0.194 | −1.067 | held |  | 3, 3, 3 |
| F 15 | 1.370 | 5.007 | 1.067 | held |  | 3, 3, 3 |
| F 16 | 4.051 | 5.007 | 1.067 | held |  | 3, 3, 3 |
| F 17 | 1.334 | 1.759 | 1.253 | held |  | 3, 3, 3 |
| F 18 | 4.086 | 1.759 | 1.253 | held |  | 3, 3, 3 |
| F 19 | 0.000 | 6.075 | 3.431 | 0.033 | +0.033 | 4, 4, 4 |
| F 20 | 2.710 | 4.115 | 3.419 | 0.036 | −0.033 | 4, 4, 4 |
| F 21 | 1.341 | 1.789 | 4.566 | 0.037 | +0.031 | 4, 4, 4 |
| F 22 | 4.079 | 1.789 | 4.566 | 0.037 | +0.031 | 4, 4, 4 |
| F 23 | 2.710 | 6.053 | 5.640 | 0.027 | +0.023 | 4, 4, 4 |
| F 24 | 0.000 | 4.181 | 5.590 | 0.098 | −0.081 | 4, 4, 4 |
| F 25 | 4.090 | 1.933 | 7.860 | 0.099 | +0.043 | 3, 3, 3 |
| F 26 | 1.330 | 1.933 | 7.860 | 0.099 | +0.043 | 3, 3, 3 |
| F 27 | 4.091 | 4.717 | 8.163 | 0.501 | +0.161 | 3, 2, 3 |
| F 28 | 1.329 | 4.717 | 8.163 | 0.501 | +0.161 | 3, 2, 3 |
| Ba 29 | 0.000 | 1.704 | −5.955 | 0.037 | −0.037 | 10, 10, 10 |
| Ba 30 | 2.710 | 5.075 | −6.074 | 0.102 | +0.100 | 10, 10, 10 |
| Ba 31 | 2.710 | 1.702 | −3.096 | held |  | 10, 10, 10 |
| Ba 32 | 0.000 | 5.090 | −3.078 | held |  | 10, 10, 10 |
| Ba 33 | 2.710 | 0.110 | 3.078 | held |  | 10, 10, 10 |
| Ba 34 | 0.000 | 3.499 | 3.096 | held |  | 10, 10, 10 |
| Ba 35 | 0.000 | 0.125 | 6.074 | 0.102 | +0.100 | 10, 10, 10 |
| Ba 36 | 2.710 | 3.496 | 5.955 | 0.037 | −0.037 | 10, 10, 10 |
| Au 37 | 2.710 | 1.874 | −8.111 | 1.117 | −0.876 | 4, 2, 4 |
| Au 38 | 2.710 | 4.232 | −0.082 | held |  | 4, 4, 4 |
| Au 39 | 0.000 | 0.968 | 0.082 | held |  | 4, 4, 4 |
| Au 40 | 0.000 | 3.327 | 8.111 | 1.117 | −0.876 | 4, 2, 4 |

These are the cut slab's bonds that have an atom within 2 Å of the outermost ones, with the same pairs of atoms after relaxing.

| Bond | Count | Mean and range as cut (Å) | Relaxed (Å) |
| --- | --- | --- | --- |
| Au–F | 4 | 1.943 (1.94) | 1.943 (1.94) |
| Ba–F | 16 | 2.878 (2.82 to 2.95) | 2.938 (2.82 to 3.18) |

The surface stress f is the face's pull on the crystal along it. VASP printed these stresses for the slab's lowest point and then for the crystal, where a negative one is tension. x and y are those of the coordinates above, in which the surface cell's edges are (5.420, 0.000) and (0.000, 6.593) Å.

```
  Direction    XX          YY          ZZ          XY          YZ          ZX
  in kB       2.75910    -0.23299    -1.30990     0.00000    -0.01742     0.00000

  Direction    XX          YY          ZZ          XY          YZ          ZX
  in kB      -2.45244    -2.52932    -2.37672    -0.00000     0.04120     0.00000
```

With the slab's cell of 1207.0 Å³, and the 648.2 Å³ that its atoms fill in the crystal, f = −0.01 (σ_slab V_slab − σ_crystal V_crystal)/2A in N/m. So f_xx = −0.01 × (2.759 × 1207.0 − (−2.452) × 648.2)/(2 × 35.74) = −0.69 N/m, and likewise f_yy = −0.19 and f_xy = 0.00. Its principal values are −0.69 and −0.19 N/m. A positive value means that the face would shrink, and each is the mean of the slab's two sides.

At point 2, one step from the lowest, the slab's stress was:

```
  Direction    XX          YY          ZZ          XY          YZ          ZX
  in kB       2.54172    -0.47545    -1.41696     0.00000     0.05140     0.00000
```

That step changes a principal value by at most 0.04 N/m.

At the starting geometry the slab's stress on the usual mesh, and then the slab's and the crystal's on the finer mesh, were:

```
  Direction    XX          YY          ZZ          XY          YZ          ZX
  in kB       3.56152     1.16669    -1.54124     0.00000     0.37653     0.00000

  Direction    XX          YY          ZZ          XY          YZ          ZX
  in kB       3.62413     1.24323    -1.37896     0.00000     0.37183     0.00000

  Direction    XX          YY          ZZ          XY          YZ          ZX
  in kB      -2.36939    -2.43504    -2.28753    -0.00000     0.03391     0.00000
```

There f_xx, f_yy and f_xy are −0.82, −0.43 and 0.00 N/m on the usual mesh, and −0.83, −0.43 and 0.00 on the finer. The largest change of a principal value is 0.00 N/m.

The error bar of this face's principal stresses, in N/m, is 0.041 for the last step and 0.004 for the mesh, which combine as √(0.041² + 0.004²) = 0.041. It leaves out the thickness and the held atoms.

By Tersoff and Hamann's rule, an STM's current follows the density of the states between the Fermi level and the bias, at the tip. The tip is set to follow the density that those states have on average 2.5 Å above the outermost atom, or 8 times their largest near 5 Å if that is more. From VASP's partial densities the program returned:

| States | Window on the slab's zero (eV) | Levels in it | Density followed (e/Å³) | Lowest and highest tip (Å) | Corrugation (Å) |
| --- | --- | --- | --- | --- | --- |
| filled | −3.93 to −3.42 | 42 | 1.06e−04 | −0.95 and 2.91 | at least 3.86 |

The tip is kept between −2.0 and 5 Å. An image that rests on few levels depends on the k-mesh. A crystal with a gap would have to be doped, or be a thin film on a conductor, to be imaged.

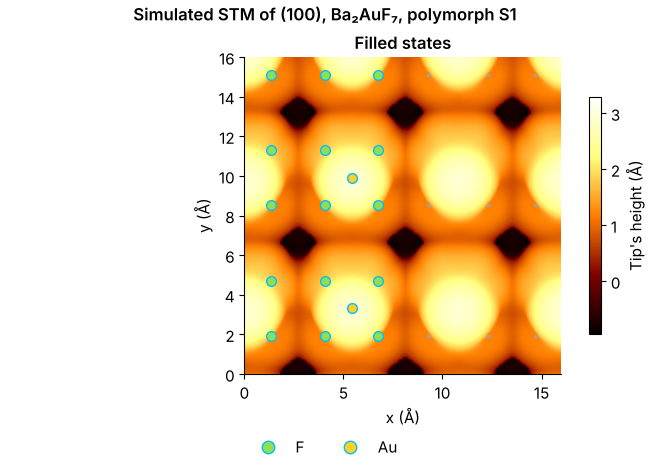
The (100) slab's upper side in a simulated constant-current STM, from its filled states within 0.5 eV of the gap. Heights are from the outermost atom, and the atoms within 1.2 Å of that are marked in the left half. In the grey areas the tip came within 1.5 Å of an atom, or within 0.15 Å of its lowest allowed height, before it reached that current, and gaps of under about 1 Å between such areas are grey too.

#### The (111) face

The slab has 80 atoms in 4 repeats of the crystal, and as cut is 19.4 Å thick between its outermost atoms, with 15.8 Å of vacuum. Its surface cell is 8.535 by 9.600 Å at 87.1°, with an area of 81.83 Å², and its k-mesh is 2×2×1. The cut breaks 16 Ba–F bonds in each surface cell. For speed the projectors are applied in real space, here and in the crystal's run. A symmetry turns one side into the other, so the slab has no dipole. The 46 atoms nearest the middle are held.

The crystal itself is calculated first, in a cell with the same surface vectors and a 2×2×5 mesh, so that errors of the mesh cancel. VASP printed:

```
  FREE ENERGIE OF THE ION-ELECTRON SYSTEM (eV)
  ---------------------------------------------------
  free  energy   TOTEN  =      -308.89374047 eV

  energy  without entropy=     -308.89374047  energy(sigma->0) =     -308.89374047

 POSITION                                       TOTAL-FORCE (eV/Angst)
 -----------------------------------------------------------------------------------
      0.34009      8.37661      3.51585         0.000329      0.000335      0.000400
      2.99819      7.21199      3.57382        -0.000002     -0.000001      0.000003
      2.06350      6.95486      0.81783         0.001087     -0.001879      0.000301
      0.07484     -0.08191      0.38704        -0.001087      0.001879     -0.000301
      7.37858      6.72647      1.64988        -0.000329     -0.000335     -0.000400
      2.97913      4.12175      2.46853         0.001848     -0.001713     -0.000634
      4.25232      1.39401      2.69720        -0.001848      0.001713      0.000634
      0.37241      4.62538      0.42419        -0.000613     -0.001214      0.000882
      1.76593      2.24757      0.78068         0.000613      0.001214     -0.000882
      5.99973      2.08302      0.68637        -0.000314      0.002318     -0.001131
      4.67370      4.78992      0.51850         0.000314     -0.002318      0.001131
      4.72048      7.89109      1.59190         0.000002      0.000001     -0.000003
     -1.33014      3.95406      2.38341         0.001086     -0.000544     -0.001073
      0.02651      1.56170      2.78232        -0.001086      0.000544      0.001073
      5.17017      5.84127      3.13595         0.001057     -0.004442     -0.000603
      0.83170      5.84308      3.07495         0.000734     -0.004455     -0.000889
      2.06127     -0.32550      2.02977        -0.001057      0.004442      0.000603
      6.39974     -0.32732      2.09078        -0.000734      0.004455      0.000889
      3.21562      3.51074      0.63889         0.000353     -0.001277     -0.000131
      7.45781      3.36221      0.56598        -0.000353      0.001277      0.000131
 -----------------------------------------------------------------------------------
    total drift:                               -0.077721     -0.095253      0.065910
```

Its 20 atoms have −308.8937 eV, or −15.44469 eV each, and its largest force is 0.005 eV/Å. Those leftover forces are taken off the slab's, and the work that they do is added back to its energy, so that only the face moves the atoms.

The slab's point 1:

```
       N       E                     dE             d eps       ncg     rms          rms(c)
DAV:   1    -0.123001784666E+04   -0.12300E+04   -0.18749E+01  5760   0.179E+01    0.132E+01
DAV:   2    -0.123003536558E+04   -0.17519E-01   -0.18796E+00  6075   0.678E+00    0.104E+01
DAV:   3    -0.122988736626E+04    0.14800E+00   -0.53646E-01  6930   0.341E+00    0.453E+00
DAV:   4    -0.122988287318E+04    0.44931E-02   -0.22203E-01  6525   0.136E+00    0.189E+00
DAV:   5    -0.122986081016E+04    0.22063E-01   -0.73168E-02  6645   0.179E+00    0.758E-01
DAV:   6    -0.122985858540E+04    0.22248E-02   -0.13475E-02  6675   0.402E-01    0.479E-01
DAV:   7    -0.122985658483E+04    0.20006E-02   -0.56909E-03  6480   0.313E-01    0.198E-01
DAV:   8    -0.122985658490E+04   -0.77402E-07   -0.18664E-03  6705   0.208E-01    0.971E-02
DAV:   9    -0.122985620987E+04    0.37504E-03   -0.32396E-04  5805   0.110E-01    0.526E-02
DAV:  10    -0.122985598418E+04    0.22568E-03   -0.25506E-04  5475   0.942E-02    0.394E-02
DAV:  11    -0.122985586712E+04    0.11706E-03   -0.98100E-05  3855   0.815E-02    0.278E-02
DAV:  12    -0.122985580209E+04    0.65034E-04   -0.37532E-04  4905   0.140E-01    0.315E-02
DAV:  13    -0.122985590199E+04   -0.99901E-04   -0.51453E-04  5790   0.662E-02    0.223E-02
DAV:  14    -0.122985593995E+04   -0.37963E-04   -0.29527E-05  2970   0.319E-02    0.265E-02
DAV:  15    -0.122985594341E+04   -0.34524E-05   -0.18305E-05  2880   0.265E-02
   1 F= -.12298559E+04 E0= -.12298559E+04  d E =-.893537E-58

  FREE ENERGIE OF THE ION-ELECTRON SYSTEM (eV)
  ---------------------------------------------------
  free  energy   TOTEN  =     -1229.85594341 eV

  energy  without entropy=    -1229.85594341  energy(sigma->0) =    -1229.85594341

 POSITION                                       TOTAL-FORCE (eV/Angst)
 -----------------------------------------------------------------------------------
      4.78109      1.63698      9.15926         0.014470     -0.044585      0.056510
      0.65026      8.33882     10.01680        -0.003394      0.027113      0.051619
      5.46628      4.08015     10.15835         0.115526      0.099030      0.062921
      2.17399      2.13578      9.70495        -0.039733     -0.047571      0.050338
      4.72582      8.09499     10.54678         0.004843      0.009729      0.070761
      7.17538      6.57260     11.05023        -0.018778      0.036440      0.073025
      2.87144      4.60174     10.76380        -0.036059      0.134072      0.127867
      4.37156      1.31531     11.84116         0.021662     -0.077910     -0.069178
      8.54717      1.62048     11.83831         0.003893     -0.038615     -0.003614
      8.81821      8.41063     12.76908         0.019684      0.004554      0.015951
      2.90771      7.25648     12.52657        -0.016929      0.006857      0.030728
      5.59928      8.14817     13.43619         0.003999      0.029519      0.004834
      5.46552      3.26820     13.46359         0.040400      0.086343     -0.112957
      1.23172      3.43274     13.55790         0.111664      0.148308     -0.142757
      2.55774      0.72584     13.72577        -0.004501      0.027413     -0.065705
      6.85904      0.89038     13.82008         0.032430      0.160786     -0.049911
      7.15661      5.59767     13.85723        -0.086645     -0.159560     -0.090540
      1.27850      6.53391     14.63130         0.116871     -0.090337     -0.080975
      3.93660      5.36929     14.68928        -0.100738      0.048303     -0.048587
      3.76296      2.59687     15.42281        -0.153513      0.121354     -0.044506
      8.07224      2.76456     15.50793         0.031919     -0.071164     -0.023223
      0.81033      0.03683     15.73660         0.017241      0.019286      0.012051
      5.11961      0.20452     15.82172        -0.028291      0.013170      0.005360
      5.43320      7.01942     16.55525        -0.075530     -0.007792      0.023311
      8.09130      5.85480     16.61322         0.028767     -0.041236      0.017651
      2.21319      6.79104     17.38730         0.014689      0.002354     -0.012668
      2.02353      1.91101     17.42445         0.015940      0.018312      0.017000
      6.32482      2.07555     17.51876        -0.016724     -0.018026     -0.015577
      8.13807      8.95597     17.68663         0.016724      0.018026      0.015577
      3.90428      9.12051     17.78094        -0.015940     -0.018312     -0.017000
      3.71462      4.24048     17.81809        -0.014689     -0.002354      0.012668
      6.37160      5.17672     18.59217        -0.028767      0.041236     -0.017651
      0.49461      4.01210     18.65014         0.075530      0.007792     -0.023311
      0.32098      1.23968     19.38367         0.028291     -0.013170     -0.005360
      4.63025      1.40737     19.46879        -0.017241     -0.019286     -0.012051
      6.39066      8.26696     19.69746        -0.031919      0.071164      0.023223
      2.16485      8.43465     19.78258         0.153513     -0.121354      0.044506
      1.99121      5.66224     20.51611         0.100738     -0.048303      0.048587
      4.64931      4.49762     20.57409        -0.116871      0.090337      0.080975
      7.30629      5.43385     21.34816         0.086645      0.159560      0.090540
      7.11663      0.55382     21.38531        -0.032430     -0.160786      0.049911
      2.88284      0.71836     21.47962         0.004501     -0.027413      0.065705
      4.69609      7.59879     21.64749        -0.111664     -0.148308      0.142757
      0.46230      7.76333     21.74180        -0.040400     -0.086343      0.112957
      0.32853      2.88336     21.76920        -0.003999     -0.029519     -0.004834
      3.02010      3.77504     22.67882         0.016929     -0.006857     -0.030728
      5.64469      2.62090     22.43631        -0.019684     -0.004554     -0.015951
      5.91573      9.41104     23.36708        -0.003893      0.038615      0.003614
      1.06902      0.12889     23.36423        -0.021662      0.077910      0.069178
      3.05637      6.42978     24.44159         0.036059     -0.134072     -0.127867
      7.28751      4.45893     24.15516         0.018778     -0.036440     -0.073025
      1.20199      2.93653     24.65861        -0.004843     -0.009729     -0.070761
      3.75382      8.89575     25.50044         0.039733      0.047571     -0.050338
      0.46153      6.95138     25.04704        -0.115526     -0.099030     -0.062921
      5.27755      2.69271     25.18859         0.003394     -0.027113     -0.051619
      1.14672      9.39455     26.04613        -0.014470      0.044585     -0.056510
      2.59143      9.33526     11.05649         0.000016      0.000260     -0.086280
      6.98258      9.13343     11.05545         0.012510     -0.068885     -0.057382
      0.74500      5.91841     12.15747         0.016021      0.053490     -0.060839
      5.06057      5.90044     12.17310        -0.002263     -0.057265     -0.083161
      7.64160      7.90463     15.06917        -0.206333      0.076097      0.037632
      3.44499      7.90282     15.13018        -0.013061      0.024580     -0.056309
      5.92481      4.48589     16.11435         0.037975      0.047679     -0.018305
      1.72819      4.48408     16.17536        -0.026785      0.006323      0.043657
      4.19962      6.54744     19.03003         0.026785     -0.006323     -0.043657
      8.53809      6.54563     19.09104        -0.037975     -0.047679      0.018305
      2.48282      3.12871     20.07521         0.013061     -0.024580      0.056309
      6.82129      3.12689     20.13622         0.206333     -0.076097     -0.037632
      0.86724      5.13109     23.03229         0.002263      0.057265      0.083161
      5.18281      5.11312     23.04792        -0.016021     -0.053490      0.060839
      7.48032      1.89810     24.14994        -0.012510      0.068885      0.057382
      3.33638      1.69626     24.14890        -0.000016     -0.000260      0.086280
      3.82271      3.12103      9.90418        -0.049137     -0.144697     -0.100879
      4.01583      2.00502     13.60538         0.359518     -0.186137      0.439401
      8.30872      2.15355     13.67829        -0.143261     -0.140188     -0.031055
      0.57385      0.64784     17.56624        -0.032326     -0.020114      0.001676
      4.86674      0.79636     17.63915         0.032326      0.020114     -0.001676
      6.15418      8.87797     21.52710         0.143261      0.140188      0.031055
      1.91198      9.02650     21.60001        -0.359518      0.186137     -0.439401
      2.10510      7.91049     25.30121         0.049137      0.144697      0.100879
 -----------------------------------------------------------------------------------
    total drift:                               -0.000840      0.000849     -0.001347
```

The slab's point 2, which is its lowest:

```
       N       E                     dE             d eps       ncg     rms          rms(c)
DAV:   1    -0.122512252238E+04   -0.12251E+04   -0.77117E+02  4755   0.855E+01    0.296E+01
DAV:   2    -0.122970089528E+04   -0.45784E+01   -0.47320E+01  5835   0.229E+01    0.707E+00
DAV:   3    -0.122986508749E+04   -0.16419E+00   -0.16346E+00  5490   0.422E+00    0.544E+00
DAV:   4    -0.122987767178E+04   -0.12584E-01   -0.23070E-01  6540   0.139E+00    0.453E+00
DAV:   5    -0.122988155382E+04   -0.38820E-02   -0.71731E-02  6510   0.925E-01    0.202E+00
DAV:   6    -0.122988806103E+04   -0.65072E-02   -0.17054E-02  6480   0.347E-01    0.918E-01
DAV:   7    -0.122988764779E+04    0.41324E-03   -0.54023E-03  6945   0.337E-01    0.430E-01
DAV:   8    -0.122988767301E+04   -0.25225E-04   -0.99057E-04  6465   0.123E-01    0.196E-01
DAV:   9    -0.122988751819E+04    0.15483E-03   -0.49282E-04  5835   0.124E-01    0.761E-02
DAV:  10    -0.122988750346E+04    0.14722E-04   -0.26690E-04  6315   0.521E-02    0.467E-02
DAV:  11    -0.122988749130E+04    0.12168E-04   -0.16726E-05  2985   0.268E-02
   1 F= -.12298875E+04 E0= -.12298875E+04  d E =-.109665E-40

  FREE ENERGIE OF THE ION-ELECTRON SYSTEM (eV)
  ---------------------------------------------------
  free  energy   TOTEN  =     -1229.88749130 eV

  energy  without entropy=    -1229.88749130  energy(sigma->0) =    -1229.88749130

 POSITION                                       TOTAL-FORCE (eV/Angst)
 -----------------------------------------------------------------------------------
      4.75660      1.60622      9.22214        -0.008772      0.014052      0.004285
      0.66707      8.29448     10.05263         0.001181     -0.021811      0.037803
      5.48381      4.06275     10.19919        -0.008045     -0.015190      0.004184
      2.15842      2.15072      9.78024         0.006010      0.005162      0.027059
      4.73420      8.08419     10.57140         0.004936     -0.001050      0.023581
      7.17075      6.58621     11.08054         0.001947     -0.004600      0.022972
      2.89645      4.61608     10.82463         0.008468      0.003678      0.002146
      4.38494      1.28454     11.85229         0.001828     -0.004138      0.017203
      8.55124      1.60390     11.84183        -0.005329      0.003397      0.024276
      8.83683      8.42480     12.78523         0.002899      0.005981      0.017246
      2.91658      7.27067     12.54609         0.001122     -0.000650      0.013019
      5.60706      8.15979     13.43959        -0.000345      0.004734      0.007975
      5.46552      3.26820     13.46359         0.044709      0.081848     -0.111047
      1.23172      3.43274     13.55790         0.109500      0.153361     -0.148497
      2.55774      0.72584     13.72577         0.003935      0.040326     -0.060219
      6.85904      0.89038     13.82008         0.026639      0.167462     -0.039882
      7.15661      5.59767     13.85723        -0.075337     -0.157839     -0.069275
      1.27850      6.53391     14.63130         0.119044     -0.098738     -0.070172
      3.93660      5.36929     14.68928        -0.099982      0.041406     -0.037213
      3.76296      2.59687     15.42281        -0.169603      0.156127     -0.056765
      8.07224      2.76456     15.50793         0.025747     -0.053556     -0.028065
      0.81033      0.03683     15.73660         0.017735      0.020960      0.016558
      5.11961      0.20452     15.82172        -0.028790      0.015706      0.010270
      5.43320      7.01942     16.55525        -0.074747     -0.012471      0.025127
      8.09130      5.85480     16.61322         0.029034     -0.043700      0.021935
      2.21319      6.79104     17.38730         0.012958      0.001495     -0.010015
      2.02353      1.91101     17.42445         0.015667      0.017842      0.014178
      6.32482      2.07555     17.51876        -0.016846     -0.017404     -0.016723
      8.13807      8.95597     17.68663         0.016846      0.017404      0.016723
      3.90428      9.12051     17.78094        -0.015667     -0.017842     -0.014178
      3.71462      4.24048     17.81809        -0.012958     -0.001495      0.010015
      6.37160      5.17672     18.59217        -0.029034      0.043700     -0.021935
      0.49461      4.01210     18.65014         0.074747      0.012471     -0.025127
      0.32098      1.23968     19.38367         0.028790     -0.015706     -0.010270
      4.63025      1.40737     19.46879        -0.017735     -0.020960     -0.016558
      6.39066      8.26696     19.69746        -0.025747      0.053556      0.028065
      2.16485      8.43465     19.78258         0.169603     -0.156127      0.056765
      1.99121      5.66224     20.51611         0.099982     -0.041406      0.037213
      4.64931      4.49762     20.57409        -0.119044      0.098738      0.070172
      7.30629      5.43385     21.34816         0.075337      0.157839      0.069275
      7.11663      0.55382     21.38531        -0.026639     -0.167462      0.039882
      2.88284      0.71836     21.47962        -0.003935     -0.040326      0.060219
      4.69609      7.59879     21.64749        -0.109500     -0.153361      0.148497
      0.46230      7.76333     21.74180        -0.044709     -0.081848      0.111047
      0.32075      2.87173     21.76580         0.000345     -0.004734     -0.007975
      3.01123      3.76085     22.65930        -0.001122      0.000650     -0.013019
      5.62607      2.60673     22.42016        -0.002899     -0.005981     -0.017246
      5.91166      9.42763     23.36356         0.005329     -0.003397     -0.024276
      1.05564      0.15966     23.35310        -0.001828      0.004138     -0.017203
      3.03136      6.41544     24.38076        -0.008468     -0.003678     -0.002146
      7.29214      4.44531     24.12485        -0.001947      0.004600     -0.022972
      1.19361      2.94734     24.63399        -0.004936      0.001050     -0.023581
      3.76939      8.88080     25.42515        -0.006010     -0.005162     -0.027059
      0.44400      6.96877     25.00620         0.008045      0.015190     -0.004184
      5.26074      2.73704     25.15276        -0.001181      0.021811     -0.037803
      1.17121      9.42530     25.98325         0.008772     -0.014052     -0.004285
      2.60679      9.33165     11.05331        -0.001536     -0.002915     -0.005158
      6.99218      9.12404     11.06734        -0.002820      0.002387     -0.004591
      0.75806      5.94353     12.15228        -0.002605      0.000952     -0.007953
      5.06277      5.89471     12.18657        -0.002089     -0.001388     -0.001832
      7.64160      7.90463     15.06917        -0.197308      0.078058      0.063744
      3.44499      7.90282     15.13018        -0.013144      0.049207     -0.033107
      5.92481      4.48589     16.11435         0.048284      0.050757     -0.006557
      1.72819      4.48408     16.17536        -0.035806      0.009206      0.039024
      4.19962      6.54744     19.03003         0.035806     -0.009206     -0.039024
      8.53809      6.54563     19.09104        -0.048284     -0.050757      0.006557
      2.48282      3.12871     20.07521         0.013144     -0.049207      0.033107
      6.82129      3.12689     20.13622         0.197308     -0.078058     -0.063744
      0.86504      5.13681     23.01882         0.002089      0.001388      0.001832
      5.16975      5.08799     23.05311         0.002605     -0.000952      0.007953
      7.47071      1.90748     24.13805         0.002820     -0.002387      0.004591
      3.32102      1.69987     24.15208         0.001536      0.002915      0.005158
      3.82414      3.11437      9.95792         0.006748     -0.007520      0.020038
      4.01583      2.00502     13.60538         0.377952     -0.297105      0.426934
      8.30872      2.15355     13.67829        -0.121032     -0.186685     -0.055191
      0.57385      0.64784     17.56624        -0.032218     -0.020532     -0.001877
      4.86674      0.79636     17.63915         0.032218      0.020532      0.001877
      6.15418      8.87797     21.52710         0.121032      0.186685      0.055191
      1.91198      9.02650     21.60001        -0.377952      0.297105     -0.426934
      2.10367      7.91715     25.24747        -0.006748      0.007520     -0.020038
 -----------------------------------------------------------------------------------
    total drift:                                0.001362      0.002316     -0.001205
```

For each point the relaxation's driver returned the following. Its force is the largest on a free atom, after the crystal's are taken off.

| Point | Energy (eV) | Work added back (eV) | Largest force (eV/Å) | Surface energy (J/m²) | Expected further fall (J/m²) | Electronic cycles |
| --- | --- | --- | --- | --- | --- | --- |
| 1 | −1229.8559 | −0.0020 | 0.189 | 0.5597 | 0.0026 | 15 |
| 2 | −1229.8875 | −0.0025 | 0.043 | 0.5566 | 0.0008 | 11 |

At the lowest point, γ = (E_slab + W − N e_crystal)/2A = (−1229.8875 + (−0.0025) − 80 × (−15.44469))/(2 × 81.83) = 0.03474 eV/Å², or 0.557 J/m². PET-MAD gave 0.553. The largest force on a held atom is 0.64 eV/Å. The relaxation ends here, since a further step is expected to gain under 0.004 J/m².

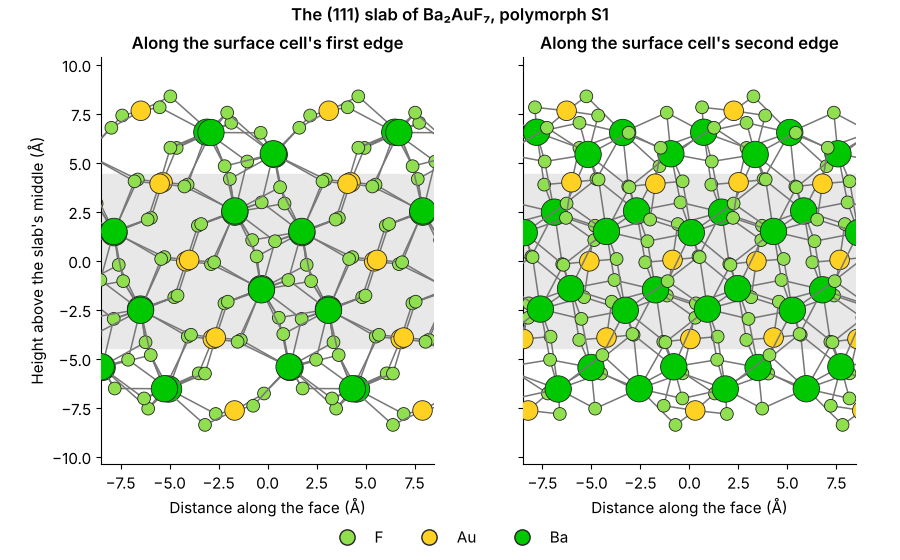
The (111) slab at its lowest point in DFT, seen edge on from two directions, with vacuum above and below. The grey band spans the atoms that were held where the crystal has them.

To test the thickness, the same cut is relaxed in PET-MAD with more repeats and a deeper skin of free atoms, in the cut's own symmetry. It returned:

| Atoms | Thickness (Å) | Energy (eV) | Crystal's energy per atom (eV) | γ (J/m²) |
| --- | --- | --- | --- | --- |
| 80 | 19.41 | −428.2269 | −5.423405 | 0.5527 |
| 100 | 23.37 | −536.8078 | −5.423405 | 0.5416 |

Once relaxed it has F outermost. The atom that moved most is F 1, by 2.27 Å. The atoms are numbered in the order of VASP's output. In the table x and y lie in the face and z is the height above the slab's middle, all in Å. The move is from the atom's place in the crystal, and a positive outward move is away from the middle. Neighbours are counted out to the bonds' cutoffs.

| Atom | x | y | z | Move | Outward | Neighbours in the crystal, as cut and relaxed |
| --- | --- | --- | --- | --- | --- | --- |
| F 1 | 4.757 | 1.606 | −8.381 | 2.265 | −1.322 | 3, 1, 2 |
| F 2 | 0.667 | 8.294 | −7.550 | 1.350 | −0.587 | 4, 2, 3 |
| F 3 | 5.484 | 4.063 | −7.404 | 1.244 | −0.602 | 3, 2, 2 |
| F 4 | 2.158 | 2.151 | −7.822 | 0.412 | +0.079 | 3, 2, 2 |
| F 5 | 4.734 | 8.084 | −7.031 | 0.217 | +0.099 | 4, 3, 3 |
| F 6 | 7.171 | 6.586 | −6.522 | 0.432 | −0.352 | 4, 3, 3 |
| F 7 | 2.896 | 4.616 | −6.778 | 0.879 | +0.722 | 3, 3, 3 |
| F 8 | 4.385 | 1.285 | −5.750 | 0.188 | −0.077 | 3, 3, 3 |
| F 9 | 8.551 | 1.604 | −5.761 | 0.047 | +0.019 | 3, 3, 3 |
| F 10 | 8.837 | 8.425 | −4.817 | 0.201 | −0.191 | 4, 4, 4 |
| F 11 | 2.917 | 7.271 | −5.057 | 0.146 | +0.106 | 4, 4, 4 |
| F 12 | 5.607 | 8.160 | −4.163 | 0.051 | −0.013 | 4, 4, 4 |
| F 13 | 5.466 | 3.268 | −4.139 | held |  | 3, 3, 3 |
| F 14 | 1.232 | 3.433 | −4.045 | held |  | 3, 3, 3 |
| F 15 | 2.558 | 0.726 | −3.877 | held |  | 3, 3, 3 |
| F 16 | 6.859 | 0.890 | −3.783 | held |  | 3, 3, 3 |
| F 17 | 7.157 | 5.598 | −3.745 | held |  | 4, 4, 4 |
| F 18 | 1.278 | 6.534 | −2.971 | held |  | 4, 4, 4 |
| F 19 | 3.937 | 5.369 | −2.913 | held |  | 4, 4, 4 |
| F 20 | 3.763 | 2.597 | −2.180 | held |  | 3, 3, 3 |
| F 21 | 8.072 | 2.765 | −2.095 | held |  | 3, 3, 3 |
| F 22 | 0.810 | 0.037 | −1.866 | held |  | 3, 3, 3 |
| F 23 | 5.120 | 0.205 | −1.781 | held |  | 3, 3, 3 |
| F 24 | 5.433 | 7.019 | −1.047 | held |  | 4, 4, 4 |
| F 25 | 8.091 | 5.855 | −0.989 | held |  | 4, 4, 4 |
| F 26 | 2.213 | 6.791 | −0.215 | held |  | 4, 4, 4 |
| F 27 | 2.024 | 1.911 | −0.178 | held |  | 3, 3, 3 |
| F 28 | 6.325 | 2.076 | −0.084 | held |  | 3, 3, 3 |
| F 29 | 8.138 | 8.956 | 0.084 | held |  | 3, 3, 3 |
| F 30 | 3.904 | 9.121 | 0.178 | held |  | 3, 3, 3 |
| F 31 | 3.715 | 4.240 | 0.215 | held |  | 4, 4, 4 |
| F 32 | 6.372 | 5.177 | 0.989 | held |  | 4, 4, 4 |
| F 33 | 0.495 | 4.012 | 1.047 | held |  | 4, 4, 4 |
| F 34 | 0.321 | 1.240 | 1.781 | held |  | 3, 3, 3 |
| F 35 | 4.630 | 1.407 | 1.866 | held |  | 3, 3, 3 |
| F 36 | 6.391 | 8.267 | 2.095 | held |  | 3, 3, 3 |
| F 37 | 2.165 | 8.435 | 2.180 | held |  | 3, 3, 3 |
| F 38 | 1.991 | 5.662 | 2.913 | held |  | 4, 4, 4 |
| F 39 | 4.649 | 4.498 | 2.971 | held |  | 4, 4, 4 |
| F 40 | 7.306 | 5.434 | 3.745 | held |  | 4, 4, 4 |
| F 41 | 7.117 | 0.554 | 3.783 | held |  | 3, 3, 3 |
| F 42 | 2.883 | 0.718 | 3.877 | held |  | 3, 3, 3 |
| F 43 | 4.696 | 7.599 | 4.045 | held |  | 3, 3, 3 |
| F 44 | 0.462 | 7.763 | 4.139 | held |  | 3, 3, 3 |
| F 45 | 0.321 | 2.872 | 4.163 | 0.051 | −0.013 | 4, 4, 4 |
| F 46 | 3.011 | 3.761 | 5.057 | 0.146 | +0.106 | 4, 4, 4 |
| F 47 | 5.626 | 2.607 | 4.817 | 0.201 | −0.191 | 4, 4, 4 |
| F 48 | 5.912 | 9.428 | 5.761 | 0.047 | +0.019 | 3, 3, 3 |
| F 49 | 1.056 | 0.160 | 5.750 | 0.188 | −0.077 | 3, 3, 3 |
| F 50 | 3.031 | 6.415 | 6.778 | 0.879 | +0.722 | 3, 3, 3 |
| F 51 | 7.292 | 4.445 | 6.522 | 0.432 | −0.352 | 4, 3, 3 |
| F 52 | 1.194 | 2.947 | 7.031 | 0.217 | +0.099 | 4, 3, 3 |
| F 53 | 3.769 | 8.881 | 7.822 | 0.412 | +0.079 | 3, 2, 2 |
| F 54 | 0.444 | 6.969 | 7.404 | 1.244 | −0.602 | 3, 2, 2 |
| F 55 | 5.261 | 2.737 | 7.550 | 1.350 | −0.587 | 4, 2, 3 |
| F 56 | 1.171 | 9.425 | 8.381 | 2.265 | −1.322 | 3, 1, 2 |
| Ba 57 | 2.607 | 9.332 | −6.549 | 0.106 | +0.055 | 10, 8, 8 |
| Ba 58 | 6.992 | 9.124 | −6.535 | 0.200 | +0.102 | 10, 8, 9 |
| Ba 59 | 0.758 | 5.944 | −5.450 | 0.125 | +0.001 | 10, 7, 8 |
| Ba 60 | 5.063 | 5.895 | −5.416 | 0.123 | +0.028 | 10, 9, 9 |
| Ba 61 | 7.642 | 7.905 | −2.534 | held |  | 10, 10, 10 |
| Ba 62 | 3.445 | 7.903 | −2.473 | held |  | 10, 10, 10 |
| Ba 63 | 5.925 | 4.486 | −1.488 | held |  | 10, 10, 10 |
| Ba 64 | 1.728 | 4.484 | −1.427 | held |  | 10, 10, 10 |
| Ba 65 | 4.200 | 6.547 | 1.427 | held |  | 10, 10, 10 |
| Ba 66 | 8.538 | 6.546 | 1.488 | held |  | 10, 10, 10 |
| Ba 67 | 2.483 | 3.129 | 2.473 | held |  | 10, 10, 10 |
| Ba 68 | 6.821 | 3.127 | 2.534 | held |  | 10, 10, 10 |
| Ba 69 | 0.865 | 5.137 | 5.416 | 0.123 | +0.028 | 10, 9, 9 |
| Ba 70 | 5.170 | 5.088 | 5.450 | 0.125 | +0.001 | 10, 7, 8 |
| Ba 71 | 7.471 | 1.907 | 6.535 | 0.200 | +0.102 | 10, 8, 9 |
| Ba 72 | 3.321 | 1.700 | 6.549 | 0.106 | +0.055 | 10, 8, 8 |
| Au 73 | 3.824 | 3.114 | −7.645 | 0.765 | −0.240 | 4, 4, 4 |
| Au 74 | 4.016 | 2.005 | −3.997 | held |  | 4, 4, 4 |
| Au 75 | 8.309 | 2.154 | −3.924 | held |  | 4, 4, 4 |
| Au 76 | 0.574 | 0.648 | −0.036 | held |  | 4, 4, 4 |
| Au 77 | 4.867 | 0.796 | 0.036 | held |  | 4, 4, 4 |
| Au 78 | 6.154 | 8.878 | 3.924 | held |  | 4, 4, 4 |
| Au 79 | 1.912 | 9.027 | 3.997 | held |  | 4, 4, 4 |
| Au 80 | 2.104 | 7.917 | 7.645 | 0.765 | −0.240 | 4, 4, 4 |

These are the cut slab's bonds that have an atom within 2 Å of the outermost ones, with the same pairs of atoms after relaxing.

| Bond | Count | Mean and range as cut (Å) | Relaxed (Å) |
| --- | --- | --- | --- |
| Au–F | 8 | 1.936 (1.93 to 1.94) | 1.936 (1.92 to 1.97) |
| Ba–F | 44 | 2.764 (2.59 to 2.95) | 2.734 (2.42 to 3.09) |

No surface stress is taken from this slab, since a held atom is under more than 0.5 eV/Å or has lost a neighbour.

By Tersoff and Hamann's rule, an STM's current follows the density of the states between the Fermi level and the bias, at the tip. The tip is set to follow the density that those states have on average 2.5 Å above the outermost atom, or 8 times their largest near 5 Å if that is more. From VASP's partial densities the program returned:

| States | Window on the slab's zero (eV) | Levels in it | Density followed (e/Å³) | Lowest and highest tip (Å) | Corrugation (Å) |
| --- | --- | --- | --- | --- | --- |
| filled | −4.64 to −4.13 | 70 | 2.93e−04 | −1.84 and 1.71 | at least 3.55 |

The tip is kept between −2.0 and 5 Å. An image that rests on few levels depends on the k-mesh. A crystal with a gap would have to be doped, or be a thin film on a conductor, to be imaged.

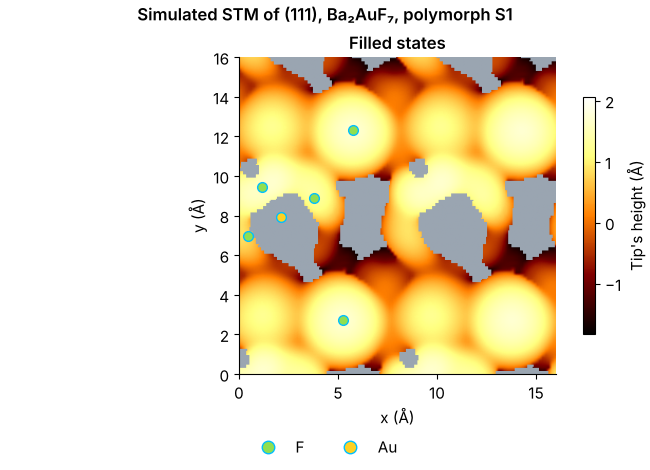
The (111) slab's upper side in a simulated constant-current STM, from its filled states within 0.5 eV of the gap. Heights are from the outermost atom, and the atoms within 1.2 Å of that are marked in the left half. In the grey areas the tip came within 1.5 Å of an atom, or within 0.15 Å of its lowest allowed height, before it reached that current, and gaps of under about 1 Å between such areas are grey too.

### What the slabs give

| Face | DFT (J/m²) | PET-MAD (J/m²) | Ratio | 2γ in DFT (meV/Å²) |
| --- | --- | --- | --- | --- |
| (3 1 −1) | 0.418 | 0.423 | 0.99 | 52.1 |
| (100) | 0.424 | 0.397 | 1.07 | 52.9 |
| (111) | 0.557 | 0.553 | 1.01 | 69.5 |

The errors of (3 1 −1) in J/m² are 0.000 for further relaxation, 0.002 for the thickness and 0.000 for the mesh, which combine as √(0.000² + 0.002² + 0.000²) = 0.002 (rounded up to 0.01). The errors of (100) in J/m² are 0.000 for further relaxation, 0.006 for the thickness and 0.000 for the mesh, which combine as √(0.000² + 0.006² + 0.000²) = 0.006. The errors of (111) in J/m² are 0.001 for further relaxation, 0.011 for the thickness and 0.000 for the mesh, which combine as √(0.001² + 0.011² + 0.000²) = 0.011. The mesh's was found on (100), and is taken for every face. The error bars cover further relaxation, the thickness and the mesh. They don't cover the functional's own error.

The least work that parts the crystal along (3 1 −1) is that of making two faces, 2γ = 0.835 J/m². A real crack takes more.

### Result

Of the 3 faces calculated in r²SCAN+rVV10, the lowest is (3 1 −1) at 0.42 ± 0.01 J/m², with F outermost. Its cut breaks 12 Ba–F bonds in each surface cell. Making two such faces takes 2γ = 0.84 J/m², or 52 meV/Å². Next come (100) at 0.42 ± 0.01 and (111) at 0.56 ± 0.01 J/m². Within the error bars (3 1 −1) ties with (100). PET-MAD gives 0.42, 0.40 and 0.55 for these. The error bars cover further relaxation, the thickness and the mesh. They don't cover the functional's own error. In PET-MAD the 11 faces run from 0.40 to 0.64 J/m².

By PET-MAD's energies the equilibrium crystal has the most area on (3 1 −1) (38% of its area), (100) (25%) and (111) (12%), with a mean of 0.46 J/m².

### Limits

The faces are clean, in vacuum and at 0 K, and have the crystal's own composition. A rearrangement that one shake missed, a reconstruction in a larger cell, another termination or adsorbed molecules could lower them. In PET-MAD an atom moves over 2 Å on (1 1 −1), (201) and (110), which may be a reaction. DFT didn't check that, and the ranking depends on it. Spin–orbit coupling is left out, though it is strong in Au.

Further known sources of error: the slab's atoms that were held still.

## Band edges against the vacuum of Ba₂AuF₇, polymorph S1

### Set-up

The slabs are cut from polymorph S1, as DFT relaxed it. The slabs are those of the surface energies, with the same indices.

A crystal's levels have no zero of their own, so a slab ties them to the vacuum. A thin slab's own levels are moved by its faces and by confinement, so the crystal's edges are carried into it instead, by the potential at the cores of the atoms in its middle. The ionisation energy runs from the valence top to the vacuum, and the electron affinity from the conduction bottom. Both depend on the face, through its dipole.

### The crystal

In r²SCAN+rVV10 on a 5×4×3 mesh, VASP printed the potential at each atom's core, and the levels at the k-points of the two edges:

```
 average (electrostatic) potential at core
       1-117.5272       2-117.5130       3-117.6097       4-117.6097       5-117.5272
       6-120.1406       7-120.1406       8-119.9644       9-119.9644      10-120.1408
      11-120.1408      12-117.5130      13-119.9646      14-119.9646      15 -87.4905
      16 -87.4974      17 -87.4905      18 -87.4974      19 -98.8869      20 -98.8869

 k-point    22 :       0.0000    0.5000    0.3333
  band No.  band energies     occupation 
     86       0.2760      2.00000
     87       0.4850      2.00000
     88       0.8314      2.00000
     89       3.3252      0.00000
     90       3.3318      0.00000
     91       7.1909      0.00000

 k-point    14 :       0.4000    0.0000    0.3333
  band No.  band energies     occupation 
     86       0.2686      2.00000
     87       0.3573      2.00000
     88       0.4670      2.00000
     89       3.0371      0.00000
     90       3.0624      0.00000
     91       7.3939      0.00000
```

The highest filled level is 0.831 eV and the lowest empty one 3.037, on the crystal's own zero. The band structure of this state, which has more k-points and is given with its DFT results, found its top 0.000 eV above the mesh's, so at 0.831 eV, and a gap of 2.186.

### The (3 1 −1) face

The slab has 80 atoms in 4 repeats of the crystal, and as cut is 14.5 Å thick. No thicker one was run in DFT.

This is VASP's electrostatic energy of an electron, averaged over planes, on the slab's own zero. Each pair is a height above the slab's middle in Å and the energy in eV.

```
−14.63 4.162; −14.13 4.162; −13.63 4.162; −13.13 4.162; −12.63 4.162; −12.13 4.162; −11.63 4.162; −11.13 4.162; −10.63 4.162; −10.13 4.163; −9.63 4.163; −9.13 4.161; −8.63 4.156; −8.13 4.128; −7.63 3.960; −7.13 2.804; −6.63 −2.805; −6.13 −7.355; −5.63 −9.407; −5.13 −9.163; −4.63 −5.983; −4.13 −0.193; −3.63 1.061; −3.13 −0.519; −2.63 −6.186; −2.13 −8.771; −1.63 −9.458; −1.13 −7.052; −0.63 −2.187; −0.13 1.313; 0.37 0.586; 0.87 −5.228; 1.37 −8.200; 1.87 −9.795; 2.37 −7.486; 2.87 −3.873; 3.37 1.107; 3.87 0.786; 4.37 −2.777; 4.87 −7.979; 5.37 −9.850; 5.87 −8.274; 6.37 −5.976; 6.87 0.551; 7.37 3.638; 7.87 4.077; 8.37 4.147; 8.87 4.160; 9.37 4.162; 9.87 4.163; 10.37 4.162; 10.87 4.162; 11.37 4.162; 11.87 4.162; 12.37 4.162; 12.87 4.162; 13.37 4.162; 13.87 4.162; 14.37 4.162; 14.87 4.162
```

The vacuum level, read 1.5 Å from the cell's edge, is 4.162 eV. It changes by 0.000 eV over the next 0.7 Å inward.

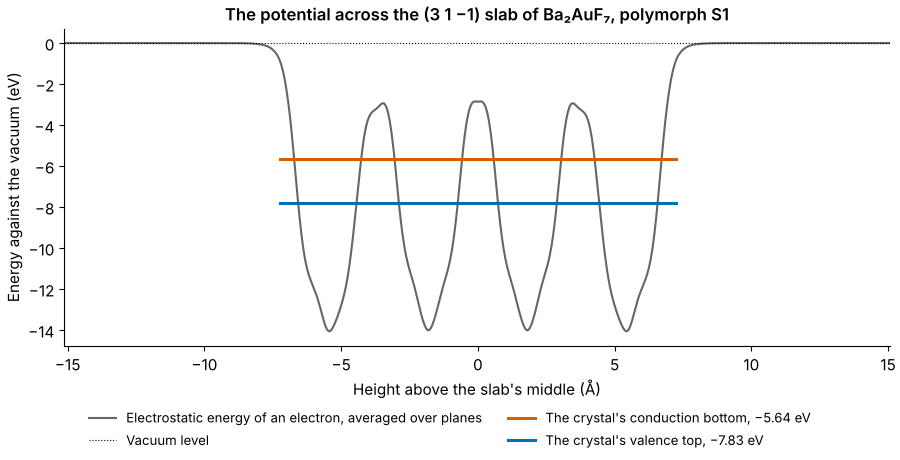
The potential across the (3 1 −1) slab in r²SCAN+rVV10, with the crystal's band edges placed on it.

VASP printed the potential at each atom's core, and the levels at the k-points of the slab's highest filled one and its lowest empty one:

```
 average (electrostatic) potential at core
       1-121.4643       2-121.9481       3-124.2386       4-124.2686       5-121.5331
       6-124.2770       7-124.6091       8-124.5259       9-124.5904      10-122.3570
      11-124.2927      12-124.5188      13-121.9217      14-121.9674      15-121.9914
      16-122.1576      17-124.7376      18-124.3841      19-122.0472      20-124.4828
      21-124.6093      22-124.6062      23-124.4234      24-122.0197      25-124.5016
      26-124.5851      27-122.1027      28-122.0834      29-122.0835      30-122.1026
      31-124.5852      32-124.5018      33-122.0197      34-124.4232      35-124.6061
      36-124.6094      37-124.4830      38-122.0472      39-124.3842      40-124.7376
      41-122.1576      42-121.9912      43-121.9673      44-121.9216      45-124.5190
      46-124.2928      47-122.3570      48-124.5905      49-124.5260      50-124.6092
      51-124.2770      52-121.5330      53-124.2687      54-124.2388      55-121.9481
      56-121.4643      57 -92.2285      58 -92.1035      59 -92.1390      60 -92.0216
      61 -91.8613      62 -92.1332      63 -92.0094      64 -92.0228      65 -92.0230
      66 -92.0095      67 -92.1331      68 -91.8612      69 -92.0216      70 -92.1391
      71 -92.1035      72 -92.2284      73-103.2860      74-103.3859      75-103.4018
      76-103.3178      77-103.3179      78-103.4019      79-103.3861      80-103.2861

 k-point     2 :       0.5000    0.0000    0.0000
  band No.  band energies     occupation 
    350      -3.7622      2.00000
    351      -3.7189      2.00000
    352      -3.7065      2.00000
    353      -1.4318      0.00000
    354      -1.4309      0.00000
    355      -1.3617      0.00000

 k-point     4 :       0.5000    0.5000    0.0000
  band No.  band energies     occupation 
    350      -3.7611      2.00000
    351      -3.7171      2.00000
    352      -3.7089      2.00000
    353      -1.4328      0.00000
    354      -1.4323      0.00000
    355      -1.3648      0.00000
```

The potential at each atom's core, in eV, is compared with that at the same site of the crystal. The atoms marked as inner give the shift between the two zeros, and the others show how far the face's influence reaches.

| Atom | Height (Å) | In the slab | In the crystal | Shift | Inner |
| --- | --- | --- | --- | --- | --- |
| F 1 | −6.71 | −121.464 | −117.527 | −3.937 |  |
| F 4 | −6.57 | −124.269 | −119.964 | −4.304 |  |
| F 3 | −6.44 | −124.239 | −120.141 | −4.098 |  |
| F 5 | −6.42 | −121.533 | −117.513 | −4.020 |  |
| F 6 | −6.28 | −124.277 | −119.965 | −4.312 |  |
| F 7 | −6.24 | −124.609 | −120.141 | −4.468 |  |
| F 2 | −6.23 | −121.948 | −117.610 | −4.338 |  |
| Ba 58 | −5.60 | −92.103 | −87.490 | −4.613 |  |
| Ba 57 | −5.56 | −92.228 | −87.497 | −4.731 |  |
| Au 74 | −5.50 | −103.386 | −98.887 | −4.499 |  |
| Au 73 | −5.47 | −103.286 | −98.887 | −4.399 |  |
| Ba 59 | −5.28 | −92.139 | −87.490 | −4.648 |  |
| Ba 60 | −5.24 | −92.022 | −87.497 | −4.524 |  |
| F 9 | −4.79 | −124.590 | −119.965 | −4.626 |  |
| F 8 | −4.70 | −124.526 | −120.141 | −4.385 |  |
| F 10 | −4.66 | −122.357 | −117.513 | −4.844 |  |
| F 11 | −4.51 | −124.293 | −119.964 | −4.328 |  |
| F 12 | −4.40 | −124.519 | −120.141 | −4.378 |  |
| F 13 | −4.03 | −121.922 | −117.610 | −4.312 |  |
| F 14 | −3.63 | −121.967 | −117.527 | −4.440 |  |
| F 15 | −3.61 | −121.991 | −117.527 | −4.464 |  |
| F 16 | −2.92 | −122.158 | −117.610 | −4.548 |  |
| F 17 | −2.87 | −124.738 | −120.141 | −4.597 |  |
| F 18 | −2.84 | −124.384 | −119.964 | −4.420 |  |
| F 19 | −2.75 | −122.047 | −117.513 | −4.534 |  |
| F 20 | −2.60 | −124.483 | −119.965 | −4.518 |  |
| F 21 | −2.52 | −124.609 | −120.141 | −4.469 | yes |
| Ba 61 | −2.01 | −91.861 | −87.497 | −4.364 | yes |
| Ba 62 | −1.97 | −92.133 | −87.490 | −4.643 | yes |
| Au 75 | −1.84 | −103.402 | −98.887 | −4.515 | yes |
| Au 76 | −1.78 | −103.318 | −98.887 | −4.431 | yes |
| Ba 63 | −1.65 | −92.009 | −87.490 | −4.519 | yes |
| Ba 64 | −1.61 | −92.023 | −87.497 | −4.525 | yes |
| F 22 | −1.11 | −124.606 | −120.141 | −4.466 | yes |
| F 23 | −1.03 | −124.423 | −119.965 | −4.459 | yes |
| F 24 | −0.91 | −122.020 | −117.513 | −4.507 | yes |
| F 25 | −0.80 | −124.502 | −119.964 | −4.537 | yes |
| F 26 | −0.73 | −124.585 | −120.141 | −4.444 | yes |
| F 27 | −0.71 | −122.103 | −117.610 | −4.493 | yes |
| F 28 | −0.01 | −122.083 | −117.527 | −4.556 | yes |
| F 29 | 0.01 | −122.084 | −117.527 | −4.556 | yes |
| F 30 | 0.71 | −122.103 | −117.610 | −4.493 | yes |
| F 31 | 0.73 | −124.585 | −120.141 | −4.444 | yes |
| F 32 | 0.80 | −124.502 | −119.964 | −4.537 | yes |
| F 33 | 0.91 | −122.020 | −117.513 | −4.507 | yes |
| F 34 | 1.03 | −124.423 | −119.965 | −4.459 | yes |
| F 35 | 1.11 | −124.606 | −120.141 | −4.465 | yes |
| Ba 65 | 1.61 | −92.023 | −87.497 | −4.526 | yes |
| Ba 66 | 1.65 | −92.010 | −87.490 | −4.519 | yes |
| Au 77 | 1.78 | −103.318 | −98.887 | −4.431 | yes |
| Au 78 | 1.84 | −103.402 | −98.887 | −4.515 | yes |
| Ba 67 | 1.97 | −92.133 | −87.490 | −4.643 | yes |
| Ba 68 | 2.01 | −91.861 | −87.497 | −4.364 | yes |
| F 36 | 2.52 | −124.609 | −120.141 | −4.469 | yes |
| F 37 | 2.60 | −124.483 | −119.965 | −4.518 |  |
| F 38 | 2.75 | −122.047 | −117.513 | −4.534 |  |
| F 39 | 2.84 | −124.384 | −119.964 | −4.420 |  |
| F 40 | 2.87 | −124.738 | −120.141 | −4.597 |  |
| F 41 | 2.92 | −122.158 | −117.610 | −4.548 |  |
| F 42 | 3.61 | −121.991 | −117.527 | −4.464 |  |
| F 43 | 3.63 | −121.967 | −117.527 | −4.440 |  |
| F 44 | 4.03 | −121.922 | −117.610 | −4.312 |  |
| F 45 | 4.40 | −124.519 | −120.141 | −4.378 |  |
| F 46 | 4.51 | −124.293 | −119.964 | −4.328 |  |
| F 47 | 4.66 | −122.357 | −117.513 | −4.844 |  |
| F 49 | 4.70 | −124.526 | −120.141 | −4.385 |  |
| F 48 | 4.79 | −124.591 | −119.965 | −4.626 |  |
| Ba 69 | 5.24 | −92.022 | −87.497 | −4.524 |  |
| Ba 70 | 5.28 | −92.139 | −87.490 | −4.649 |  |
| Au 80 | 5.47 | −103.286 | −98.887 | −4.399 |  |
| Au 79 | 5.50 | −103.386 | −98.887 | −4.499 |  |
| Ba 72 | 5.56 | −92.228 | −87.497 | −4.731 |  |
| Ba 71 | 5.60 | −92.103 | −87.490 | −4.613 |  |
| F 55 | 6.23 | −121.948 | −117.610 | −4.338 |  |
| F 50 | 6.24 | −124.609 | −120.141 | −4.469 |  |
| F 51 | 6.28 | −124.277 | −119.965 | −4.312 |  |
| F 52 | 6.42 | −121.533 | −117.513 | −4.020 |  |
| F 54 | 6.44 | −124.239 | −120.141 | −4.098 |  |
| F 53 | 6.57 | −124.269 | −119.964 | −4.304 |  |
| F 56 | 6.71 | −121.464 | −117.527 | −3.937 |  |

The 28 inner atoms' mean shift is −4.495 eV, with a scatter of 0.063.

So the crystal's valence top lies at 0.831 + (−4.495) = −3.664 eV on the slab's zero. The ionisation energy is 4.162 − (−3.664) = 7.826 eV. The electron affinity is that less the gap, 7.826 − 2.186 = 5.640 eV.

At each point of the relaxation the driver returned the mean vacuum level and the held cores' mean potential, in eV.

| Point | Vacuum | Cores | Difference |
| --- | --- | --- | --- |
| 1 | 4.170 | −111.691 | 115.861 |
| 2 | 4.162 | −111.691 | 115.853 |

For both energies the error in eV is 0.063 for the inner cores' scatter, 0.008 for the last step of the relaxation and 0.037 for the mesh, which combine as √(0.063² + 0.008² + 0.037²) = 0.073, with the mesh's taken from (100). The slab's highest filled level lies 0.04 eV below the crystal's valence top. Within the atoms' spheres it is 97% F p and 2% Ba p, with 62% on the 45% of the atoms that lie within 2.5 Å of the outermost. The slab's lowest empty level lies 0.05 eV above the crystal's conduction bottom. Within the atoms' spheres it is 57% Au d and 40% F p, with 16% on the 45% of the atoms that lie within 2.5 Å of the outermost.

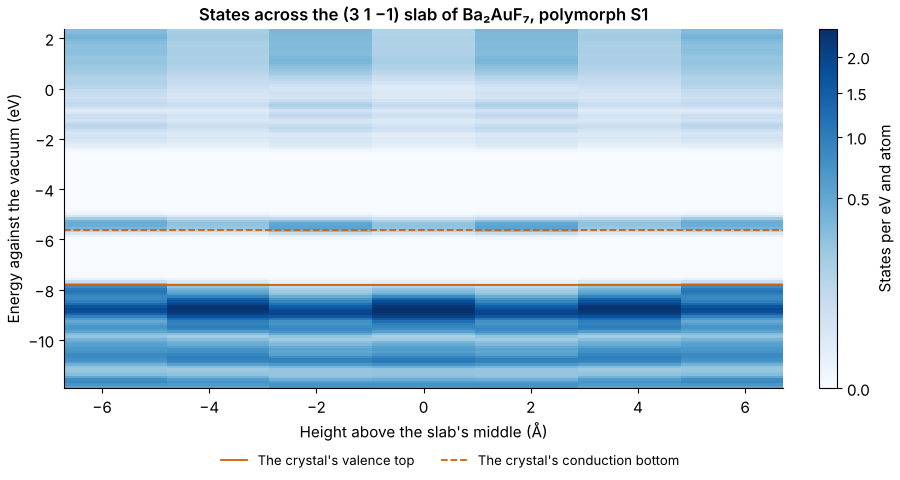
The density of states in slices across the (3 1 −1) slab in r²SCAN+rVV10, counting only what lies within the atoms' spheres, with each atom shared between its two nearest slices. It comes from a 2×2×1 mesh with each level broadened by a Gaussian of 0.1 eV, so edges are blurred and a wide band can show false dips. The colour scale is stretched at its low end, so that faint states show.

These are the states per eV and atom near the edges, by slices of height in Å, for the upper half of the slab. Energies are in eV from the crystal's valence top.

| Energy | −1.0 to 1.0 | 1.0 to 2.9 | 2.9 to 4.8 | 4.8 to 6.7 |
| --- | --- | --- | --- | --- |
| −2.44 | 0.581 | 0.457 | 0.591 | 0.639 |
| −2.24 | 0.350 | 0.275 | 0.403 | 0.511 |
| −2.04 | 0.166 | 0.254 | 0.189 | 0.244 |
| −1.84 | 0.597 | 0.763 | 0.630 | 0.531 |
| −1.64 | 0.901 | 0.806 | 1.023 | 0.696 |
| −1.44 | 1.210 | 0.755 | 0.989 | 0.483 |
| −1.24 | 2.066 | 1.607 | 1.722 | 0.994 |
| −1.04 | 2.422 | 1.950 | 2.282 | 1.810 |
| −0.84 | 2.331 | 1.479 | 2.332 | 1.659 |
| −0.64 | 1.783 | 0.908 | 1.669 | 0.992 |
| −0.44 | 0.857 | 0.455 | 0.958 | 0.856 |
| −0.24 | 0.328 | 0.207 | 0.493 | 1.127 |
| −0.04 | 0.142 | 0.089 | 0.264 | 0.808 |
| 0.16 | 0.006 | 0.004 | 0.021 | 0.058 |
| 0.36 | 0.000 | 0.000 | 0.000 | 0.000 |
| 0.56 | 0.000 | 0.000 | 0.000 | 0.000 |
| 0.76 | 0.000 | 0.000 | 0.000 | 0.000 |
| 0.96 | 0.000 | 0.000 | 0.000 | 0.000 |
| 1.16 | 0.000 | 0.000 | 0.000 | 0.000 |
| 1.36 | 0.000 | 0.000 | 0.000 | 0.000 |
| 1.56 | 0.000 | 0.000 | 0.000 | 0.000 |
| 1.76 | 0.000 | 0.000 | 0.000 | 0.000 |
| 1.96 | 0.003 | 0.007 | 0.002 | 0.002 |
| 2.16 | 0.142 | 0.311 | 0.105 | 0.148 |
| 2.36 | 0.273 | 0.550 | 0.258 | 0.438 |
| 2.56 | 0.157 | 0.299 | 0.217 | 0.416 |
| 2.76 | 0.005 | 0.010 | 0.016 | 0.035 |
| 2.96 | 0.000 | 0.000 | 0.000 | 0.000 |
| 3.16 | 0.000 | 0.000 | 0.000 | 0.000 |
| 3.36 | 0.000 | 0.000 | 0.000 | 0.000 |
| 3.56 | 0.000 | 0.000 | 0.000 | 0.000 |
| 3.76 | 0.000 | 0.000 | 0.000 | 0.000 |
| 3.96 | 0.000 | 0.000 | 0.000 | 0.000 |
| 4.16 | 0.000 | 0.000 | 0.000 | 0.000 |
| 4.36 | 0.000 | 0.000 | 0.000 | 0.000 |
| 4.56 | 0.000 | 0.000 | 0.000 | 0.000 |

### The (100) face

The slab has 40 atoms in 2 repeats of the crystal, and as cut is 18.0 Å thick. No thicker one was run in DFT.

This is VASP's electrostatic energy of an electron, averaged over planes, on the slab's own zero. Each pair is a height above the slab's middle in Å and the energy in eV.

```
−16.39 4.783; −15.89 4.784; −15.39 4.785; −14.89 4.786; −14.39 4.787; −13.89 4.789; −13.39 4.790; −12.89 4.792; −12.39 4.794; −11.89 4.795; −11.39 4.796; −10.89 4.796; −10.39 4.791; −9.89 4.750; −9.39 4.499; −8.89 2.890; −8.39 −4.262; −7.89 −8.430; −7.39 −0.639; −6.89 −1.129; −6.39 −6.331; −5.89 −10.372; −5.39 −6.298; −4.89 −0.861; −4.39 −1.405; −3.89 −2.139; −3.39 −10.738; −2.89 −7.877; −2.39 −2.508; −1.89 1.188; −1.39 −4.096; −0.89 −4.932; −0.39 −4.434; 0.11 −6.008; 0.61 −3.235; 1.11 −6.556; 1.61 −0.355; 2.11 0.203; 2.61 −5.114; 3.11 −10.178; 3.61 −7.734; 4.11 −0.186; 4.61 −1.937; 5.11 −1.308; 5.61 −9.890; 6.11 −8.599; 6.61 −3.977; 7.11 0.157; 7.61 −3.891; 8.11 −8.753; 8.61 −0.083; 9.11 3.972; 9.61 4.666; 10.11 4.777; 10.61 4.795; 11.11 4.797; 11.61 4.796; 12.11 4.794; 12.61 4.793; 13.11 4.791; 13.61 4.789; 14.11 4.788; 14.61 4.786; 15.11 4.785; 15.61 4.784; 16.11 4.783; 16.61 4.783
```

The vacuum level, read 1.5 Å from the cell's edge, is 4.785 eV. It changes by 0.001 eV over the next 0.7 Å inward.

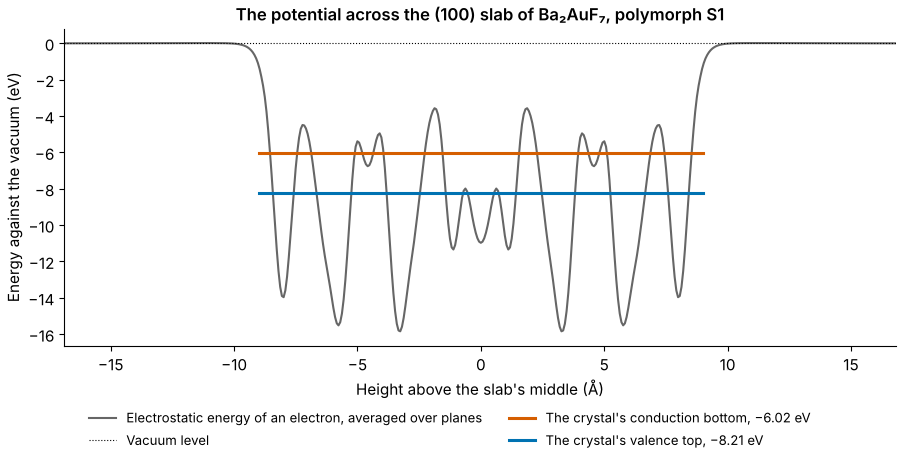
The potential across the (100) slab in r²SCAN+rVV10, with the crystal's band edges placed on it.

VASP printed the potential at each atom's core, and the levels at the k-points of the slab's highest filled one and its lowest empty one:

```
 average (electrostatic) potential at core
       1-123.6477       2-123.6477       3-123.8967       4-123.8967       5-122.2306
       6-121.7227       7-121.7721       8-121.7721       9-121.8049      10-121.7096
      11-124.3899      12-124.3899      13-124.2080      14-124.2081      15-124.2081
      16-124.2080      17-124.3899      18-124.3899      19-121.7097      20-121.8050
      21-121.7721      22-121.7721      23-121.7228      24-122.2306      25-123.8968
      26-123.8967      27-123.6478      28-123.6477      29 -91.6408      30 -91.9663
      31 -91.7419      32 -91.7917      33 -91.7917      34 -91.7419      35 -91.9664
      36 -91.6409      37-102.7744      38-103.1329      39-103.1329      40-102.7744

 k-point     4 :       0.0000    0.3333    0.0000
  band No.  band energies     occupation 
    174      -3.8152      2.00000
    175      -3.4279      2.00000
    176      -3.4275      2.00000
    177      -0.9204      0.00000
    178      -0.9135      0.00000
    179      -0.4154      0.00000

 k-point     3 :       0.5000    0.0000    0.0000
  band No.  band energies     occupation 
    174      -3.8140      2.00000
    175      -3.7652      2.00000
    176      -3.7651      2.00000
    177      -1.2269      0.00000
    178      -1.2269      0.00000
    179      -0.6649      0.00000
```

The potential at each atom's core, in eV, is compared with that at the same site of the crystal. The atoms marked as inner give the shift between the two zeros, and the others show how far the face's influence reaches.

| Atom | Height (Å) | In the slab | In the crystal | Shift | Inner |
| --- | --- | --- | --- | --- | --- |
| F 1 | −8.16 | −123.648 | −119.964 | −3.683 |  |
| F 2 | −8.16 | −123.648 | −119.965 | −3.683 |  |
| Au 37 | −8.11 | −102.774 | −98.887 | −3.888 |  |
| F 3 | −7.86 | −123.897 | −120.141 | −3.756 |  |
| F 4 | −7.86 | −123.897 | −120.141 | −3.756 |  |
| Ba 30 | −6.07 | −91.966 | −87.490 | −4.476 |  |
| Ba 29 | −5.95 | −91.641 | −87.497 | −4.143 |  |
| F 6 | −5.64 | −121.723 | −117.527 | −4.196 |  |
| F 5 | −5.59 | −122.231 | −117.610 | −4.621 |  |
| F 7 | −4.57 | −121.772 | −117.513 | −4.259 |  |
| F 8 | −4.57 | −121.772 | −117.513 | −4.259 |  |
| F 10 | −3.43 | −121.710 | −117.610 | −4.100 |  |
| F 9 | −3.42 | −121.805 | −117.527 | −4.278 |  |
| Ba 31 | −3.10 | −91.742 | −87.490 | −4.251 | yes |
| Ba 32 | −3.08 | −91.792 | −87.497 | −4.294 | yes |
| F 11 | −1.25 | −124.390 | −120.141 | −4.249 | yes |
| F 12 | −1.25 | −124.390 | −120.141 | −4.249 | yes |
| F 13 | −1.07 | −124.208 | −119.964 | −4.244 | yes |
| F 14 | −1.07 | −124.208 | −119.965 | −4.243 | yes |
| Au 38 | −0.08 | −103.133 | −98.887 | −4.246 | yes |
| Au 39 | 0.08 | −103.133 | −98.887 | −4.246 | yes |
| F 15 | 1.07 | −124.208 | −119.964 | −4.244 | yes |
| F 16 | 1.07 | −124.208 | −119.965 | −4.243 | yes |
| F 17 | 1.25 | −124.390 | −120.141 | −4.249 | yes |
| F 18 | 1.25 | −124.390 | −120.141 | −4.249 | yes |
| Ba 33 | 3.08 | −91.792 | −87.497 | −4.294 | yes |
| Ba 34 | 3.10 | −91.742 | −87.490 | −4.251 | yes |
| F 20 | 3.42 | −121.805 | −117.527 | −4.278 |  |
| F 19 | 3.43 | −121.710 | −117.610 | −4.100 |  |
| F 21 | 4.57 | −121.772 | −117.513 | −4.259 |  |
| F 22 | 4.57 | −121.772 | −117.513 | −4.259 |  |
| F 24 | 5.59 | −122.231 | −117.610 | −4.621 |  |
| F 23 | 5.64 | −121.723 | −117.527 | −4.196 |  |
| Ba 36 | 5.95 | −91.641 | −87.497 | −4.144 |  |
| Ba 35 | 6.07 | −91.966 | −87.490 | −4.476 |  |
| F 25 | 7.86 | −123.897 | −120.141 | −3.756 |  |
| F 26 | 7.86 | −123.897 | −120.141 | −3.756 |  |
| Au 40 | 8.11 | −102.774 | −98.887 | −3.888 |  |
| F 27 | 8.16 | −123.648 | −119.964 | −3.683 |  |
| F 28 | 8.16 | −123.648 | −119.965 | −3.683 |  |

The 14 inner atoms' mean shift is −4.254 eV, with a scatter of 0.017.

So the crystal's valence top lies at 0.831 + (−4.254) = −3.423 eV on the slab's zero. The ionisation energy is 4.785 − (−3.423) = 8.208 eV. The electron affinity is that less the gap, 8.208 − 2.186 = 6.022 eV.

To test the mesh, the slab's starting geometry is run on 4×3×1 and on 5×4×1. The cores' potentials and the planar averages, on each in turn:

```
 average (electrostatic) potential at core
       1-123.5401       2-123.5402       3-123.7926       4-123.7927       5-122.2107
       6-121.7042       7-121.8374       8-121.8374       9-121.9385      10-121.8439
      11-124.5698      12-124.5697      13-124.3918      14-124.3918      15-124.3918
      16-124.3918      17-124.5697      18-124.5698      19-121.8439      20-121.9386
      21-121.8374      22-121.8374      23-121.7043      24-122.2107      25-123.7928
      26-123.7927      27-123.5403      28-123.5402      29 -91.6047      30 -91.9465
      31 -91.8738      32 -91.9301      33 -91.9301      34 -91.8738      35 -91.9465
      36 -91.6048      37-102.6577      38-103.3196      39-103.3196      40-102.6577

−15.39 4.831; −13.89 4.833; −12.39 4.844; −10.89 4.867; −9.39 4.587; −7.89 −8.228; −6.39 −6.250; −4.89 −0.909; −3.39 −10.805; −1.89 1.008; −0.39 −4.618; 1.11 −6.739; 2.61 −5.257; 4.11 −0.315; 5.61 −9.914; 7.11 0.304; 8.61 −0.115; 10.11 4.862; 11.61 4.854; 13.11 4.837; 14.61 4.831; 16.11 4.831

 average (electrostatic) potential at core
       1-123.5557       2-123.5558       3-123.8071       4-123.8072       5-122.2247
       6-121.7186       7-121.8502       8-121.8502       9-121.9511      10-121.8567
      11-124.5797      12-124.5797      13-124.4026      14-124.4027      15-124.4027
      16-124.4026      17-124.5796      18-124.5797      19-121.8567      20-121.9511
      21-121.8502      22-121.8502      23-121.7187      24-122.2247      25-123.8073
      26-123.8072      27-123.5558      28-123.5558      29 -91.6214      30 -91.9622
      31 -91.8874      32 -91.9436      33 -91.9436      34 -91.8873      35 -91.9623
      36 -91.6215      37-102.6722      38-103.3296      39-103.3296      40-102.6722

−15.39 4.857; −13.89 4.858; −12.39 4.862; −10.89 4.873; −9.39 4.575; −7.89 −8.244; −6.39 −6.265; −4.89 −0.922; −3.39 −10.817; −1.89 0.996; −0.39 −4.630; 1.11 −6.751; 2.61 −5.269; 4.11 −0.326; 5.61 −9.928; 7.11 0.288; 8.61 −0.130; 10.11 4.859; 11.61 4.867; 13.11 4.859; 14.61 4.857; 16.11 4.857
```

The vacuum level less the inner cores' mean is 4.831 − (−112.150) = 116.981 eV on the first, and 4.857 − (−112.161) = 117.018 on the second.

At each point of the relaxation the driver returned the mean vacuum level and the held cores' mean potential, in eV.

| Point | Vacuum | Cores | Difference |
| --- | --- | --- | --- |
| 1 | 4.831 | −112.150 | 116.981 |
| 2 | 4.766 | −111.954 | 116.720 |
| 3 | 4.785 | −111.980 | 116.765 |

For both energies the error in eV is 0.017 for the inner cores' scatter, 0.045 for the last step of the relaxation and 0.037 for the mesh, which combine as √(0.017² + 0.045² + 0.037²) = 0.061. The slab's highest filled level lies 0.00 eV below the crystal's valence top. Within the atoms' spheres it is 98% F p, with 1% on the 35% of the atoms that lie within 2.5 Å of the outermost. The slab's lowest empty level lies 0.01 eV above the crystal's conduction bottom. Within the atoms' spheres it is 57% Au d, 39% F p and 2% F s, with under 1% on the 35% of the atoms that lie within 2.5 Å of the outermost.

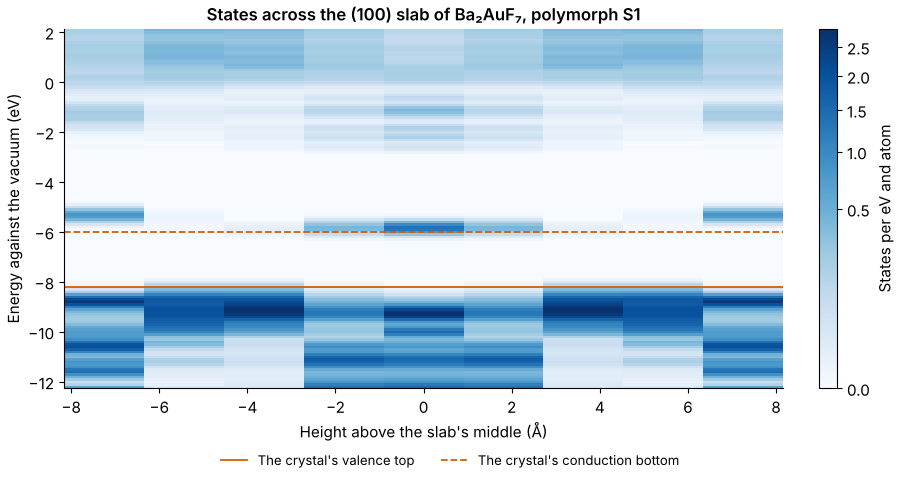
The density of states in slices across the (100) slab in r²SCAN+rVV10, counting only what lies within the atoms' spheres, with each atom shared between its two nearest slices. It comes from a 4×3×1 mesh with each level broadened by a Gaussian of 0.1 eV, so edges are blurred and a wide band can show false dips. The colour scale is stretched at its low end, so that faint states show.

These are the states per eV and atom near the edges, by slices of height in Å, for the upper half of the slab. Energies are in eV from the crystal's valence top.

| Energy | −0.9 to 0.9 | 0.9 to 2.7 | 2.7 to 4.5 | 4.5 to 6.4 | 6.4 to 8.2 |
| --- | --- | --- | --- | --- | --- |
| −2.40 | 0.778 | 0.939 | 0.060 | 0.207 | 2.070 |
| −2.20 | 0.501 | 0.478 | 0.064 | 0.419 | 1.407 |
| −2.00 | 0.548 | 0.148 | 0.178 | 0.323 | 0.737 |
| −1.80 | 1.512 | 0.297 | 0.630 | 1.089 | 0.745 |
| −1.60 | 0.777 | 0.255 | 1.008 | 1.438 | 0.557 |
| −1.40 | 0.762 | 0.363 | 1.214 | 1.677 | 0.250 |
| −1.20 | 2.360 | 1.056 | 2.221 | 1.949 | 0.249 |
| −1.00 | 2.707 | 1.291 | 2.765 | 2.003 | 0.409 |
| −0.80 | 1.448 | 0.861 | 2.667 | 1.981 | 1.149 |
| −0.60 | 0.447 | 0.462 | 2.145 | 1.849 | 2.620 |
| −0.40 | 0.137 | 0.243 | 1.557 | 1.610 | 1.444 |
| −0.20 | 0.014 | 0.050 | 0.628 | 0.643 | 0.210 |
| 0.00 | 0.001 | 0.007 | 0.252 | 0.258 | 0.007 |
| 0.20 | 0.000 | 0.001 | 0.025 | 0.026 | 0.000 |
| 0.40 | 0.000 | 0.000 | 0.000 | 0.000 | 0.000 |
| 0.60 | 0.000 | 0.000 | 0.000 | 0.000 | 0.000 |
| 0.80 | 0.000 | 0.000 | 0.000 | 0.000 | 0.000 |
| 1.00 | 0.000 | 0.000 | 0.000 | 0.000 | 0.000 |
| 1.20 | 0.000 | 0.000 | 0.000 | 0.000 | 0.000 |
| 1.40 | 0.000 | 0.000 | 0.000 | 0.000 | 0.000 |
| 1.60 | 0.000 | 0.000 | 0.000 | 0.000 | 0.000 |
| 1.80 | 0.000 | 0.000 | 0.000 | 0.000 | 0.000 |
| 2.00 | 0.049 | 0.015 | 0.000 | 0.000 | 0.000 |
| 2.20 | 0.794 | 0.237 | 0.007 | 0.000 | 0.000 |
| 2.40 | 1.394 | 0.433 | 0.008 | 0.001 | 0.003 |
| 2.60 | 0.430 | 0.138 | 0.001 | 0.001 | 0.181 |
| 2.80 | 0.009 | 0.003 | 0.000 | 0.003 | 0.736 |
| 3.00 | 0.000 | 0.000 | 0.000 | 0.001 | 0.596 |
| 3.20 | 0.000 | 0.000 | 0.000 | 0.000 | 0.073 |
| 3.40 | 0.000 | 0.000 | 0.000 | 0.000 | 0.000 |
| 3.60 | 0.000 | 0.000 | 0.000 | 0.000 | 0.000 |
| 3.80 | 0.000 | 0.000 | 0.000 | 0.000 | 0.000 |
| 4.00 | 0.000 | 0.000 | 0.000 | 0.000 | 0.000 |
| 4.20 | 0.000 | 0.000 | 0.000 | 0.000 | 0.000 |
| 4.40 | 0.000 | 0.000 | 0.000 | 0.000 | 0.000 |
| 4.60 | 0.000 | 0.000 | 0.000 | 0.000 | 0.000 |

### The (111) face

The slab has 80 atoms in 4 repeats of the crystal, and as cut is 19.4 Å thick. No thicker one was run in DFT.

This is VASP's electrostatic energy of an electron, averaged over planes, on the slab's own zero. Each pair is a height above the slab's middle in Å and the energy in eV.

```
−17.10 4.097; −16.60 4.097; −16.10 4.097; −15.60 4.097; −15.10 4.097; −14.60 4.098; −14.10 4.098; −13.60 4.098; −13.10 4.099; −12.60 4.099; −12.10 4.099; −11.60 4.099; −11.10 4.097; −10.60 4.095; −10.10 4.088; −9.60 4.058; −9.10 3.882; −8.60 2.641; −8.10 0.444; −7.60 −2.568; −7.10 −4.123; −6.60 −5.321; −6.10 −5.322; −5.60 −5.612; −5.10 −4.171; −4.60 −2.988; −4.10 −6.584; −3.60 −4.552; −3.10 −3.438; −2.60 −4.772; −2.10 −7.418; −1.60 −5.832; −1.10 −4.362; −0.60 −2.925; −0.10 −6.791; 0.40 −4.160; 0.90 −3.622; 1.40 −4.875; 1.90 −7.551; 2.40 −5.583; 2.90 −4.257; 3.40 −3.042; 3.90 −6.989; 4.40 −3.933; 4.90 −3.662; 5.40 −4.846; 5.90 −5.872; 6.40 −5.093; 6.90 −4.800; 7.40 −3.282; 7.90 −0.770; 8.40 1.807; 8.90 3.618; 9.40 4.021; 9.90 4.081; 10.40 4.093; 10.90 4.097; 11.40 4.098; 11.90 4.099; 12.40 4.099; 12.90 4.099; 13.40 4.099; 13.90 4.098; 14.40 4.098; 14.90 4.098; 15.40 4.097; 15.90 4.097; 16.40 4.097; 16.90 4.097
```

The vacuum level, read 1.5 Å from the cell's edge, is 4.097 eV. It changes by 0.000 eV over the next 0.7 Å inward.

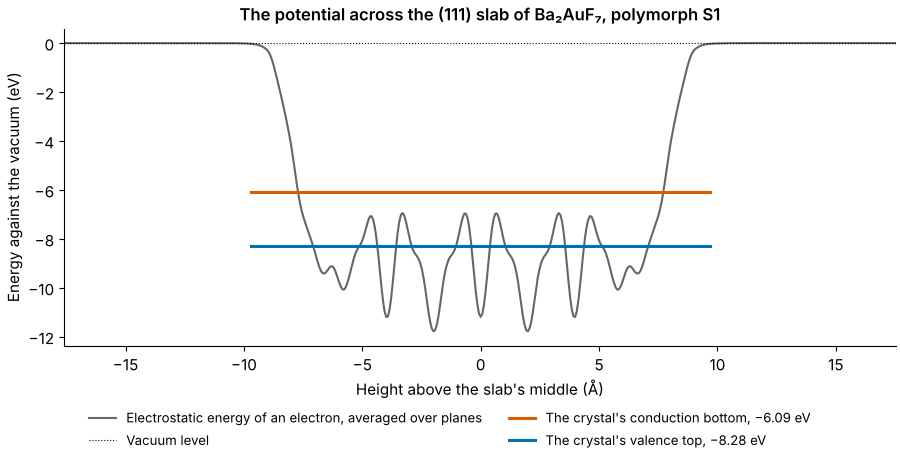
The potential across the (111) slab in r²SCAN+rVV10, with the crystal's band edges placed on it.

VASP printed the potential at each atom's core, and the levels at the k-points of the slab's highest filled one and its lowest empty one:

```
 average (electrostatic) potential at core
       1-124.1465       2-121.8733       3-124.3072       4-124.3596       5-122.0535
       6-122.4295       7-124.7138       8-125.2927       9-124.9742      10-122.3209
      11-122.8415      12-122.4249      13-125.0764      14-125.2388      15-125.2171
      16-124.8763      17-122.4772      18-122.5607      19-122.6084      20-125.0120
      21-125.1863      22-125.1139      23-124.9420      24-122.5001      25-122.4782
      26-122.6286      27-124.9700      28-125.1174      29-125.1175      30-124.9700
      31-122.6286      32-122.4781      33-122.5000      34-124.9420      35-125.1139
      36-125.1864      37-125.0121      38-122.6084      39-122.5606      40-122.4773
      41-124.8763      42-125.2172      43-125.2389      44-125.0765      45-122.4249
      46-122.8416      47-122.3208      48-124.9741      49-125.2927      50-124.7139
      51-122.4296      52-122.0535      53-124.3596      54-124.3073      55-121.8733
      56-124.1466      57 -92.6519      58 -92.6763      59 -92.7516      60 -92.2831
      61 -92.2835      62 -92.5904      63 -92.4927      64 -92.5138      65 -92.5139
      66 -92.4928      67 -92.5904      68 -92.2835      69 -92.2832      70 -92.7516
      71 -92.6763      72 -92.6519      73-103.4215      74-104.0214      75-103.9712
      76-103.8739      77-103.8739      78-103.9712      79-104.0215      80-103.4215

 k-point     1 :       0.0000    0.0000    0.0000
  band No.  band energies     occupation 
    350      -4.2028      2.00000
    351      -4.1493      2.00000
    352      -4.1376      2.00000
    353      -1.9397      0.00000
    354      -1.9278      0.00000
    355      -1.8824      0.00000

 k-point     4 :       0.5000    0.5000    0.0000
  band No.  band energies     occupation 
    350      -4.2142      2.00000
    351      -4.1588      2.00000
    352      -4.1483      2.00000
    353      -1.9681      0.00000
    354      -1.9574      0.00000
    355      -1.8888      0.00000
```

The potential at each atom's core, in eV, is compared with that at the same site of the crystal. The atoms marked as inner give the shift between the two zeros, and the others show how far the face's influence reaches.

| Atom | Height (Å) | In the slab | In the crystal | Shift | Inner |
| --- | --- | --- | --- | --- | --- |
| F 1 | −8.38 | −124.147 | −119.965 | −4.182 |  |
| F 4 | −7.82 | −124.360 | −119.964 | −4.395 |  |
| Au 73 | −7.64 | −103.421 | −98.887 | −4.535 |  |
| F 2 | −7.55 | −121.873 | −117.610 | −4.264 |  |
| F 3 | −7.40 | −124.307 | −120.141 | −4.166 |  |
| F 5 | −7.03 | −122.053 | −117.513 | −4.540 |  |
| F 7 | −6.78 | −124.714 | −120.141 | −4.573 |  |
| Ba 57 | −6.55 | −92.652 | −87.490 | −5.161 |  |
| Ba 58 | −6.54 | −92.676 | −87.497 | −5.179 |  |
| F 6 | −6.52 | −122.430 | −117.527 | −4.902 |  |
| F 9 | −5.76 | −124.974 | −119.965 | −5.010 |  |
| F 8 | −5.75 | −125.293 | −120.141 | −5.152 |  |
| Ba 59 | −5.45 | −92.752 | −87.497 | −5.254 |  |
| Ba 60 | −5.42 | −92.283 | −87.490 | −4.793 |  |
| F 11 | −5.06 | −122.841 | −117.513 | −5.328 |  |
| F 10 | −4.82 | −122.321 | −117.527 | −4.794 |  |
| F 12 | −4.16 | −122.425 | −117.610 | −4.815 |  |
| F 13 | −4.14 | −125.076 | −119.964 | −5.112 | yes |
| F 14 | −4.04 | −125.239 | −120.141 | −5.098 | yes |
| Au 74 | −4.00 | −104.021 | −98.887 | −5.135 | yes |
| Au 75 | −3.92 | −103.971 | −98.887 | −5.084 | yes |
| F 15 | −3.88 | −125.217 | −120.141 | −5.076 | yes |
| F 16 | −3.78 | −124.876 | −119.964 | −4.912 | yes |
| F 17 | −3.75 | −122.477 | −117.610 | −4.867 | yes |
| F 18 | −2.97 | −122.561 | −117.513 | −5.048 | yes |
| F 19 | −2.91 | −122.608 | −117.527 | −5.081 | yes |
| Ba 61 | −2.53 | −92.284 | −87.490 | −4.793 | yes |
| Ba 62 | −2.47 | −92.590 | −87.497 | −5.093 | yes |
| F 20 | −2.18 | −125.012 | −119.965 | −5.047 | yes |
| F 21 | −2.09 | −125.186 | −120.141 | −5.046 | yes |
| F 22 | −1.87 | −125.114 | −120.141 | −4.973 | yes |
| F 23 | −1.78 | −124.942 | −119.965 | −4.977 | yes |
| Ba 63 | −1.49 | −92.493 | −87.497 | −4.995 | yes |
| Ba 64 | −1.43 | −92.514 | −87.490 | −5.023 | yes |
| F 24 | −1.05 | −122.500 | −117.527 | −4.973 | yes |
| F 25 | −0.99 | −122.478 | −117.513 | −4.965 | yes |
| F 26 | −0.22 | −122.629 | −117.610 | −5.019 | yes |
| F 27 | −0.18 | −124.970 | −119.964 | −5.006 | yes |
| F 28 | −0.08 | −125.117 | −120.141 | −4.977 | yes |
| Au 76 | −0.04 | −103.874 | −98.887 | −4.987 | yes |
| Au 77 | 0.04 | −103.874 | −98.887 | −4.987 | yes |
| F 29 | 0.08 | −125.118 | −120.141 | −4.977 | yes |
| F 30 | 0.18 | −124.970 | −119.964 | −5.006 | yes |
| F 31 | 0.22 | −122.629 | −117.610 | −5.019 | yes |
| F 32 | 0.99 | −122.478 | −117.513 | −4.965 | yes |
| F 33 | 1.05 | −122.500 | −117.527 | −4.973 | yes |
| Ba 65 | 1.43 | −92.514 | −87.490 | −5.023 | yes |
| Ba 66 | 1.49 | −92.493 | −87.497 | −4.995 | yes |
| F 34 | 1.78 | −124.942 | −119.965 | −4.977 | yes |
| F 35 | 1.87 | −125.114 | −120.141 | −4.973 | yes |
| F 36 | 2.09 | −125.186 | −120.141 | −5.046 | yes |
| F 37 | 2.18 | −125.012 | −119.965 | −5.047 | yes |
| Ba 67 | 2.47 | −92.590 | −87.497 | −5.093 | yes |
| Ba 68 | 2.53 | −92.284 | −87.490 | −4.793 | yes |
| F 38 | 2.91 | −122.608 | −117.527 | −5.081 | yes |
| F 39 | 2.97 | −122.561 | −117.513 | −5.048 | yes |
| F 40 | 3.75 | −122.477 | −117.610 | −4.868 | yes |
| F 41 | 3.78 | −124.876 | −119.964 | −4.912 | yes |
| F 42 | 3.88 | −125.217 | −120.141 | −5.076 | yes |
| Au 78 | 3.92 | −103.971 | −98.887 | −5.084 | yes |
| Au 79 | 4.00 | −104.022 | −98.887 | −5.135 | yes |
| F 43 | 4.04 | −125.239 | −120.141 | −5.098 | yes |
| F 44 | 4.14 | −125.076 | −119.964 | −5.112 | yes |
| F 45 | 4.16 | −122.425 | −117.610 | −4.815 |  |
| F 47 | 4.82 | −122.321 | −117.527 | −4.794 |  |
| F 46 | 5.06 | −122.842 | −117.513 | −5.329 |  |
| Ba 69 | 5.42 | −92.283 | −87.490 | −4.793 |  |
| Ba 70 | 5.45 | −92.752 | −87.497 | −5.254 |  |
| F 49 | 5.75 | −125.293 | −120.141 | −5.152 |  |
| F 48 | 5.76 | −124.974 | −119.965 | −5.010 |  |
| F 51 | 6.52 | −122.430 | −117.527 | −4.902 |  |
| Ba 71 | 6.54 | −92.676 | −87.497 | −5.179 |  |
| Ba 72 | 6.55 | −92.652 | −87.490 | −5.161 |  |
| F 50 | 6.78 | −124.714 | −120.141 | −4.573 |  |
| F 52 | 7.03 | −122.053 | −117.513 | −4.540 |  |
| F 54 | 7.40 | −124.307 | −120.141 | −4.166 |  |
| F 55 | 7.55 | −121.873 | −117.610 | −4.264 |  |
| Au 80 | 7.64 | −103.421 | −98.887 | −4.535 |  |
| F 53 | 7.82 | −124.360 | −119.964 | −4.395 |  |
| F 56 | 8.38 | −124.147 | −119.965 | −4.182 |  |

The 46 inner atoms' mean shift is −5.013 eV, with a scatter of 0.079.

So the crystal's valence top lies at 0.831 + (−5.013) = −4.182 eV on the slab's zero. The ionisation energy is 4.097 − (−4.182) = 8.279 eV. The electron affinity is that less the gap, 8.279 − 2.186 = 6.093 eV.

At each point of the relaxation the driver returned the mean vacuum level and the held cores' mean potential, in eV.

| Point | Vacuum | Cores | Difference |
| --- | --- | --- | --- |
| 1 | 4.138 | −116.038 | 120.176 |
| 2 | 4.097 | −115.989 | 120.086 |

For both energies the error in eV is 0.079 for the inner cores' scatter, 0.090 for the last step of the relaxation and 0.037 for the mesh, which combine as √(0.079² + 0.090² + 0.037²) = 0.125, with the mesh's taken from (100). The slab's highest filled level lies 0.04 eV above the crystal's valence top. Within the atoms' spheres it is 98% F p, with 66% on the 25% of the atoms that lie within 2.5 Å of the outermost. The slab's lowest empty level lies 0.03 eV above the crystal's conduction bottom. Within the atoms' spheres it is 56% Au d and 40% F p, with under 1% on the 25% of the atoms that lie within 2.5 Å of the outermost.

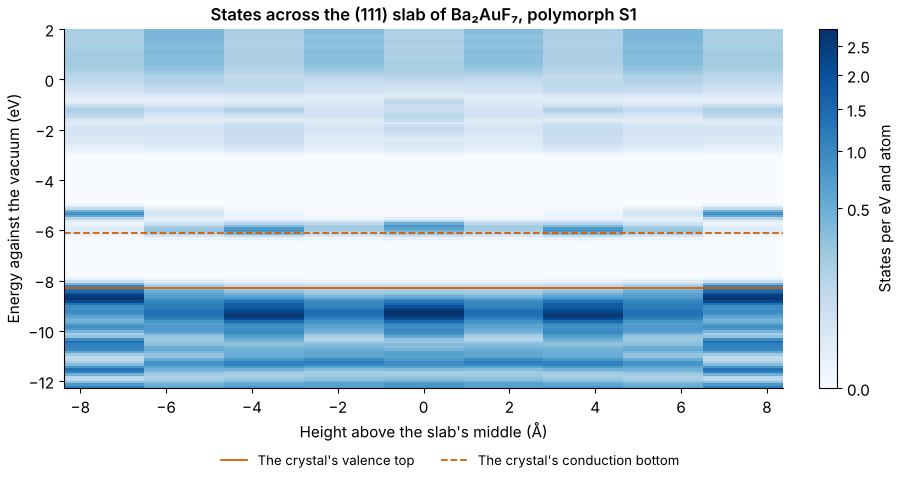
The density of states in slices across the (111) slab in r²SCAN+rVV10, counting only what lies within the atoms' spheres, with each atom shared between its two nearest slices. It comes from a 2×2×1 mesh with each level broadened by a Gaussian of 0.1 eV, so edges are blurred and a wide band can show false dips. The colour scale is stretched at its low end, so that faint states show.

These are the states per eV and atom near the edges, by slices of height in Å, for the upper half of the slab. Energies are in eV from the crystal's valence top.

| Energy | −0.9 to 0.9 | 0.9 to 2.8 | 2.8 to 4.7 | 4.7 to 6.5 | 6.5 to 8.4 |
| --- | --- | --- | --- | --- | --- |
| −2.36 | 0.338 | 0.403 | 0.380 | 0.489 | 1.093 |
| −2.16 | 0.297 | 0.227 | 0.357 | 0.296 | 1.405 |
| −1.96 | 0.577 | 0.190 | 0.677 | 0.272 | 0.302 |
| −1.76 | 0.980 | 0.474 | 0.975 | 0.677 | 0.434 |
| −1.56 | 0.934 | 0.607 | 0.853 | 0.719 | 0.899 |
| −1.36 | 1.531 | 0.865 | 1.488 | 0.818 | 0.471 |
| −1.16 | 2.577 | 1.314 | 2.548 | 1.297 | 0.633 |
| −0.96 | 2.770 | 1.424 | 2.268 | 1.331 | 0.970 |
| −0.76 | 1.950 | 1.074 | 1.838 | 1.174 | 0.938 |
| −0.56 | 1.260 | 0.937 | 1.411 | 1.053 | 2.211 |
| −0.36 | 0.502 | 0.427 | 0.625 | 0.713 | 2.611 |
| −0.16 | 0.233 | 0.220 | 0.310 | 0.499 | 1.540 |
| 0.04 | 0.093 | 0.090 | 0.130 | 0.255 | 1.088 |
| 0.24 | 0.004 | 0.004 | 0.009 | 0.016 | 0.074 |
| 0.44 | 0.000 | 0.000 | 0.000 | 0.000 | 0.000 |
| 0.64 | 0.000 | 0.000 | 0.000 | 0.000 | 0.000 |
| 0.84 | 0.000 | 0.000 | 0.000 | 0.000 | 0.000 |
| 1.04 | 0.000 | 0.000 | 0.000 | 0.000 | 0.000 |
| 1.24 | 0.000 | 0.000 | 0.000 | 0.000 | 0.000 |
| 1.44 | 0.000 | 0.000 | 0.000 | 0.000 | 0.000 |
| 1.64 | 0.000 | 0.000 | 0.000 | 0.000 | 0.000 |
| 1.84 | 0.000 | 0.000 | 0.000 | 0.000 | 0.000 |
| 2.04 | 0.058 | 0.022 | 0.080 | 0.029 | 0.002 |
| 2.24 | 0.417 | 0.198 | 0.806 | 0.288 | 0.020 |
| 2.44 | 0.796 | 0.214 | 0.381 | 0.133 | 0.009 |
| 2.64 | 0.123 | 0.028 | 0.027 | 0.010 | 0.014 |
| 2.84 | 0.000 | 0.000 | 0.001 | 0.026 | 0.579 |
| 3.04 | 0.000 | 0.000 | 0.001 | 0.021 | 0.476 |
| 3.24 | 0.000 | 0.000 | 0.000 | 0.000 | 0.007 |
| 3.44 | 0.000 | 0.000 | 0.000 | 0.000 | 0.000 |
| 3.64 | 0.000 | 0.000 | 0.000 | 0.000 | 0.000 |
| 3.84 | 0.000 | 0.000 | 0.000 | 0.000 | 0.000 |
| 4.04 | 0.000 | 0.000 | 0.000 | 0.000 | 0.000 |
| 4.24 | 0.000 | 0.000 | 0.000 | 0.000 | 0.000 |
| 4.44 | 0.000 | 0.000 | 0.000 | 0.000 | 0.000 |
| 4.64 | 0.000 | 0.000 | 0.000 | 0.000 | 0.000 |

### The hybrid's correction

A semilocal functional usually puts a crystal's filled levels too high and its gap too narrow. The effect of the hybrid HSE06 is found on a thin slab of 20 atoms cut on (100) and relaxed in PET-MAD, and on the crystal. Each is run in both functionals at one geometry, cutoff (500 eV) and mesh, so that those errors cancel. The slab gives the move of the valence top against the vacuum, and the crystal the change of the gap.

The thin slab in r²SCAN+rVV10, with its cycles, its levels at the two edges and its planar average:

```
       N       E                     dE             d eps       ncg     rms          rms(c)
DAV:   1    -0.307202782344E+03   -0.30720E+03   -0.47132E+00  1530   0.155E+01    0.754E+00
DAV:   2    -0.307186543596E+03    0.16239E-01   -0.49430E-01  1605   0.538E+00    0.550E+00
DAV:   3    -0.307128926294E+03    0.57617E-01   -0.28861E-01  1860   0.427E+00    0.138E+00
DAV:   4    -0.307123670278E+03    0.52560E-02   -0.46140E-02  1545   0.130E+00    0.105E+00
DAV:   5    -0.307110503020E+03    0.13167E-01   -0.23984E-02  1875   0.191E+00    0.424E-01
DAV:   6    -0.307109102791E+03    0.14002E-02   -0.49414E-03  1590   0.392E-01    0.253E-01
DAV:   7    -0.307109083351E+03    0.19440E-04   -0.19622E-03  1695   0.421E-01    0.101E-01
DAV:   8    -0.307108573548E+03    0.50980E-03   -0.10086E-03  1800   0.336E-01    0.581E-02
DAV:   9    -0.307108478959E+03    0.94589E-04   -0.54846E-04  1560   0.195E-01    0.442E-02
DAV:  10    -0.307108697760E+03   -0.21880E-03   -0.49027E-04  1650   0.144E-01    0.330E-02
DAV:  11    -0.307109044724E+03   -0.34696E-03   -0.37187E-04  1470   0.126E-01    0.217E-02
DAV:  12    -0.307109262688E+03   -0.21796E-03   -0.12623E-04  1515   0.576E-02    0.201E-02
DAV:  13    -0.307109552942E+03   -0.29025E-03   -0.69947E-05  1365   0.458E-02    0.146E-02
DAV:  14    -0.307109716855E+03   -0.16391E-03   -0.45320E-05  1305   0.284E-02    0.108E-02
DAV:  15    -0.307109812673E+03   -0.95818E-04   -0.15326E-05  1050   0.283E-02    0.943E-03
DAV:  16    -0.307109819190E+03   -0.65172E-05   -0.14530E-05  1140   0.196E-02    0.511E-03
DAV:  17    -0.307109869626E+03   -0.50436E-04   -0.53509E-06   915   0.182E-02    0.506E-03
DAV:  18    -0.307109842892E+03    0.26735E-04   -0.25628E-06   765   0.154E-02    0.428E-03
DAV:  19    -0.307109874333E+03   -0.31442E-04   -0.19171E-06   795   0.144E-02    0.953E-03
DAV:  20    -0.307109887594E+03   -0.13261E-04   -0.28364E-06   720   0.131E-02    0.989E-03
DAV:  21    -0.307109898111E+03   -0.10517E-04   -0.32556E-06   795   0.157E-02    0.354E-03
DAV:  22    -0.307109931460E+03   -0.33348E-04   -0.23361E-06   720   0.126E-02    0.325E-03
DAV:  23    -0.307109945605E+03   -0.14146E-04   -0.21848E-06   750   0.139E-02    0.320E-03
DAV:  24    -0.307109946638E+03   -0.10327E-05   -0.28010E-06   720   0.118E-02
   1 F= -.30710995E+03 E0= -.30710995E+03  d E =-.169321E-22

 k-point     3 :       0.0000    0.3333    0.0000
  band No.  band energies     occupation 
     86      -5.3869      2.00000
     87      -5.2036      2.00000
     88      -4.9317      2.00000
     89      -1.9416      0.00000
     90      -1.9415      0.00000
     91       1.6915      0.00000

 k-point     4 :       0.3333    0.3333    0.0000
  band No.  band energies     occupation 
     86      -5.3561      2.00000
     87      -5.2350      2.00000
     88      -5.1458      2.00000
     89      -2.1810      0.00000
     90      -2.1787      0.00000
     91       2.1132      0.00000

−11.85 3.214; −11.35 3.214; −10.85 3.215; −10.35 3.215; −9.85 3.216; −9.35 3.216; −8.85 3.217; −8.35 3.217; −7.85 3.217; −7.35 3.217; −6.85 3.217; −6.35 3.216; −5.85 3.209; −5.35 3.172; −4.85 2.945; −4.35 1.513; −3.85 −5.130; −3.35 −10.579; −2.85 −2.494; −2.35 −2.686; −1.85 −7.728; −1.35 −11.763; −0.85 −7.798; −0.35 −2.164; 0.15 −3.167; 0.65 −3.923; 1.15 −11.782; 1.65 −9.513; 2.15 −4.664; 2.65 −1.394; 3.15 −7.382; 3.65 −9.259; 4.15 −0.193; 4.65 2.644; 5.15 3.123; 5.65 3.201; 6.15 3.214; 6.65 3.216; 7.15 3.217; 7.65 3.217; 8.15 3.217; 8.65 3.217; 9.15 3.216; 9.65 3.216; 10.15 3.215; 10.65 3.215; 11.15 3.214; 11.65 3.214
```

The crystal in r²SCAN+rVV10:

```
       N       E                     dE             d eps       ncg     rms          rms(c)
DAV:   1    -0.308956091983E+03   -0.30896E+03   -0.42631E+00  3585   0.146E+01    0.663E+00
DAV:   2    -0.308948650661E+03    0.74413E-02   -0.38147E-01  4125   0.489E+00    0.362E+00
DAV:   3    -0.308927720876E+03    0.20930E-01   -0.63397E-02  4320   0.210E+00    0.111E+00
DAV:   4    -0.308927515851E+03    0.20503E-03   -0.22973E-02  4140   0.968E-01    0.314E-01
DAV:   5    -0.308926629558E+03    0.88629E-03   -0.24555E-03  4035   0.404E-01    0.109E-01
DAV:   6    -0.308926416069E+03    0.21349E-03   -0.81921E-04  4185   0.170E-01    0.364E-02
DAV:   7    -0.308926291278E+03    0.12479E-03   -0.15941E-04  4155   0.166E-01    0.209E-02
DAV:   8    -0.308926281786E+03    0.94926E-05   -0.10938E-04  4050   0.770E-02    0.182E-02
DAV:   9    -0.308926287488E+03   -0.57024E-05   -0.26414E-05  2895   0.324E-02
   1 F= -.30892629E+03 E0= -.30892629E+03  d E =-.300344E-17

 k-point     8 :       0.0000    0.3333    0.5000
  band No.  band energies     occupation 
     86       0.3148      2.00000
     87       0.4079      2.00000
     88       0.8302      2.00000
     89       3.3241      0.00000
     90       3.3327      0.00000
     91       6.8782      0.00000

 k-point     7 :       0.3333    0.0000    0.5000
  band No.  band energies     occupation 
     86       0.3048      2.00000
     87       0.3582      2.00000
     88       0.4971      2.00000
     89       3.0858      0.00000
     90       3.1078      0.00000
     91       7.1504      0.00000
```

The thin slab in HSE06, with its cycles, its levels at the two edges and its planar average:

```
       N       E                     dE             d eps       ncg     rms          rms(c)
DAV:   1    -0.119201937117E+03   -0.11920E+03   -0.68323E+00  1515   0.166E+01    0.474E+00
DAV:   2    -0.119264659771E+03   -0.62723E-01   -0.56558E-01  1680   0.572E+00    0.478E+00
DAV:   3    -0.119244311845E+03    0.20348E-01   -0.39384E-02  1815   0.148E+00    0.454E+00
DAV:   4    -0.119208750713E+03    0.35561E-01   -0.31916E-02  1695   0.109E+00    0.166E+00
DAV:   5    -0.119195398923E+03    0.13352E-01   -0.95748E-02  1800   0.237E+00    0.724E-01
DAV:   6    -0.119196884763E+03   -0.14858E-02   -0.15988E-02  1590   0.793E-01    0.467E-01
DAV:   7    -0.119195806841E+03    0.10779E-02   -0.19337E-02  1725   0.130E+00    0.302E-01
DAV:   8    -0.119195576814E+03    0.23003E-03   -0.14442E-03  1770   0.367E-01    0.213E-01
DAV:   9    -0.119195649571E+03   -0.72757E-04   -0.21805E-03  1635   0.376E-01    0.109E-01
DAV:  10    -0.119195621700E+03    0.27871E-04   -0.50481E-04  1650   0.177E-01    0.503E-02
DAV:  11    -0.119195649538E+03   -0.27838E-04   -0.88991E-05  1695   0.452E-02    0.458E-02
DAV:  12    -0.119195704303E+03   -0.54765E-04   -0.11975E-05  1335   0.298E-02    0.410E-02
DAV:  13    -0.119195780809E+03   -0.76506E-04   -0.71877E-05  1740   0.889E-02    0.855E-03
DAV:  14    -0.119195889610E+03   -0.10880E-03   -0.19407E-05  1500   0.318E-02    0.114E-02
DAV:  15    -0.119195995823E+03   -0.10621E-03   -0.13067E-05  1230   0.289E-02    0.164E-02
DAV:  16    -0.119196048278E+03   -0.52454E-04   -0.75018E-06  1140   0.205E-02    0.119E-02
DAV:  17    -0.119196076111E+03   -0.27834E-04   -0.57267E-06   885   0.180E-02    0.113E-02
DAV:  18    -0.119196082035E+03   -0.59233E-05   -0.23176E-06   840   0.138E-02    0.182E-02
DAV:  19    -0.119196087035E+03   -0.50001E-05   -0.18931E-06   825   0.143E-02    0.580E-03
DAV:  20    -0.119196090106E+03   -0.30711E-05   -0.12392E-06   765   0.121E-02    0.107E-02
DAV:  21    -0.119196093407E+03   -0.33008E-05   -0.11407E-06   735   0.104E-02    0.504E-03
DAV:  22    -0.119196097350E+03   -0.39438E-05   -0.76504E-07   735   0.728E-03    0.897E-03
DAV:  23    -0.119196100615E+03   -0.32641E-05   -0.83034E-07   735   0.966E-03    0.486E-03
DAV:  24    -0.119196102569E+03   -0.19542E-05   -0.98093E-07   750   0.676E-03
   1 F= -.11919610E+03 E0= -.11919610E+03  d E =-.117695E-23

 k-point     3 :       0.0000    0.3333    0.0000
  band No.  band energies     occupation 
     86      -6.3829      2.00000
     87      -6.1826      2.00000
     88      -5.9557      2.00000
     89      -1.3415      0.00000
     90      -1.3414      0.00000
     91       1.9800      0.00000

 k-point     4 :       0.3333    0.3333    0.0000
  band No.  band energies     occupation 
     86      -6.3993      2.00000
     87      -6.2426      2.00000
     88      -6.1330      2.00000
     89      -1.6046      0.00000
     90      -1.6024      0.00000
     91       2.4561      0.00000

−11.85 3.198; −11.35 3.197; −10.85 3.197; −10.35 3.197; −9.85 3.197; −9.35 3.197; −8.85 3.196; −8.35 3.196; −7.85 3.196; −7.35 3.196; −6.85 3.195; −6.35 3.194; −5.85 3.188; −5.35 3.153; −4.85 2.936; −4.35 1.533; −3.85 −5.080; −3.35 −10.532; −2.85 −2.471; −2.35 −2.690; −1.85 −7.718; −1.35 −11.729; −0.85 −7.745; −0.35 −2.116; 0.15 −3.122; 0.65 −3.870; 1.15 −11.738; 1.65 −9.493; 2.15 −4.665; 2.65 −1.386; 3.15 −7.341; 3.65 −9.208; 4.15 −0.157; 4.65 2.644; 5.15 3.107; 5.65 3.180; 6.15 3.193; 6.65 3.195; 7.15 3.195; 7.65 3.196; 8.15 3.196; 8.65 3.196; 9.15 3.197; 9.65 3.197; 10.15 3.197; 10.65 3.197; 11.15 3.197; 11.65 3.197
```

The crystal in HSE06:

```
       N       E                     dE             d eps       ncg     rms          rms(c)
DAV:   1    -0.120231564895E+03   -0.12023E+03   -0.70068E+00  3536   0.183E+01    0.491E+00
DAV:   2    -0.120318082875E+03   -0.86518E-01   -0.66828E-01  3984   0.666E+00    0.501E+00
DAV:   3    -0.120301968709E+03    0.16114E-01   -0.43403E-02  4112   0.158E+00    0.476E+00
DAV:   4    -0.120257642811E+03    0.44326E-01   -0.73944E-02  3592   0.169E+00    0.194E+00
DAV:   5    -0.120258177219E+03   -0.53441E-03   -0.98060E-02  4056   0.223E+00    0.747E-01
DAV:   6    -0.120253134749E+03    0.50425E-02   -0.16914E-02  3424   0.913E-01    0.486E-01
DAV:   7    -0.120252315396E+03    0.81935E-03   -0.24417E-02  3824   0.129E+00    0.253E-01
DAV:   8    -0.120252405317E+03   -0.89921E-04   -0.29849E-03  3720   0.602E-01    0.218E-01
DAV:   9    -0.120252420961E+03   -0.15643E-04   -0.64661E-04  3808   0.194E-01    0.143E-01
DAV:  10    -0.120252330313E+03    0.90647E-04   -0.60545E-04  3576   0.183E-01    0.772E-02
DAV:  11    -0.120252302033E+03    0.28281E-04   -0.23820E-04  3752   0.133E-01    0.690E-02
DAV:  12    -0.120252292706E+03    0.93262E-05   -0.34523E-05  3576   0.614E-02    0.410E-02
DAV:  13    -0.120252289079E+03    0.36275E-05   -0.42957E-05  2872   0.538E-02    0.285E-02
DAV:  14    -0.120252278996E+03    0.10083E-04   -0.23106E-05  3208   0.642E-02    0.113E-02
DAV:  15    -0.120252281619E+03   -0.26230E-05   -0.98863E-06  2184   0.311E-02    0.117E-02
DAV:  16    -0.120252282133E+03   -0.51450E-06   -0.29719E-06  1792   0.158E-02
   1 F= -.12025228E+03 E0= -.12025228E+03  d E =-.825118E-30

 k-point     8 :       0.0000    0.3333    0.5000
  band No.  band energies     occupation 
     86      -0.6669      2.00000
     87      -0.5650      2.00000
     88      -0.1727      2.00000
     89       3.9142      0.00000
     90       3.9233      0.00000
     91       7.4057      0.00000

 k-point     7 :       0.3333    0.0000    0.5000
  band No.  band energies     occupation 
     86      -0.6775      2.00000
     87      -0.6634      2.00000
     88      -0.4711      2.00000
     89       3.6533      0.00000
     90       3.6740      0.00000
     91       7.7001      0.00000
```

| eV | r²SCAN+rVV10 | HSE06 |
| --- | --- | --- |
| Slab (3×3×1): vacuum level | 3.215 | 3.197 |
| Slab: highest filled level | −4.932 | −5.956 |
| Slab: their difference | 8.147 | 9.153 |
| Crystal (3×3×2): highest filled level | 0.830 | −0.173 |
| Crystal: lowest empty level | 3.086 | 3.653 |
| Crystal: gap on that mesh | 2.256 | 3.826 |

HSE06 changes the ionisation energy by 9.153 − 8.147 = +1.006 eV, and the gap by +1.570 eV, to 3.76. The electron affinity therefore changes by −0.564 eV. These changes are applied to every face, which assumes that the thin slab's levels respond as the crystal's do. As a test, the thin slab's own gap goes from 2.751 to 4.351 eV, a change that differs from the crystal's by 0.030 eV. That is taken as the error of the shift, though it tests the gap and not the valence top alone.

### The alignment

| Face | Ionisation energy, r²SCAN+rVV10 (eV) | Electron affinity (eV) | Ionisation energy, shifted by HSE06 (eV) | Electron affinity (eV) |
| --- | --- | --- | --- | --- |
| (3 1 −1) | 7.83 | 5.64 | 8.83 | 5.08 |
| (100) | 8.21 | 6.02 | 9.21 | 5.46 |
| (111) | 8.28 | 6.09 | 9.29 | 5.53 |

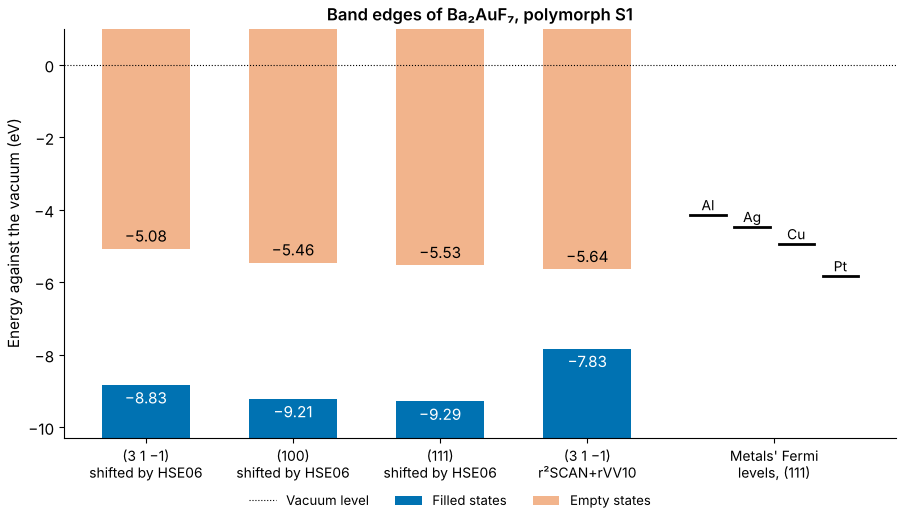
The band edges against the vacuum, face by face, beside the Fermi levels of metals as calculated in r²SCAN+rVV10.

In r²SCAN+rVV10 the (3 1 −1) slab has no state as much as 0.15 eV inside the crystal's gap, on its k-mesh.

By the Schottky–Mott rule a metal of work function Φ has a barrier of Φ less the affinity for electrons, and of the ionisation energy less Φ for holes. A negative barrier means that carriers spill in. Real interfaces have states of their own, which draw the barriers toward a common value. The metals' work functions come from (111) slabs, calculated in r²SCAN+rVV10 by the same method. For each, the Fermi level and the planar average were:

```
Al, 9 layers, 20×20×1 mesh

 E-fermi :   4.0038     XC(G=0):  -7.6679     alpha+bet : -9.9940

−14.64 8.146; −13.14 8.146; −11.64 8.032; −10.14 3.371; −8.64 −3.695; −7.14 −11.490; −5.64 3.044; −4.14 −6.661; −2.64 −9.401; −1.14 3.188; 0.36 −9.142; 1.86 −6.858; 3.36 3.047; 4.86 −11.383; 6.36 −4.547; 7.86 2.814; 9.36 −13.411; 10.86 7.278; 12.36 8.130; 13.86 8.147; 15.36 8.145
```

So Al has 8.146 − (4.004) = 4.14 eV.

```
Ag, 9 layers, 20×20×1 mesh

 E-fermi :   3.0705     XC(G=0):  -8.9833     alpha+bet : -6.3007

−15.12 7.538; −13.62 7.537; −12.12 7.489; −10.62 5.384; −9.12 −10.134; −7.62 −4.396; −6.12 2.654; −4.62 −13.264; −3.12 0.235; −1.62 −0.237; −0.12 −13.071; 1.38 2.918; 2.88 −5.026; 4.38 −9.917; 5.88 3.656; 7.38 −9.875; 8.88 −4.741; 10.38 3.585; 11.88 7.450; 13.38 7.536; 14.88 7.538
```

So Ag has 7.538 − (3.070) = 4.47 eV.

```
Cu, 10 layers, 22×22×1 mesh

 E-fermi :   1.7365     XC(G=0):  -9.4817     alpha+bet : -7.3724

−14.81 6.679; −13.31 6.674; −11.81 6.627; −10.31 4.255; −8.81 −5.879; −7.31 −8.695; −5.81 −1.137; −4.31 0.255; −2.81 −7.567; −1.31 −7.301; 0.19 0.661; 1.69 −1.623; 3.19 −9.003; 4.69 −5.147; 6.19 1.355; 7.69 −3.765; 9.19 −9.046; 10.69 5.743; 12.19 6.656; 13.69 6.675; 15.19 6.680
```

So Cu has 6.679 − (1.736) = 4.94 eV.

```
Pt, 9 layers, 20×20×1 mesh

 E-fermi :   4.3449     XC(G=0): -10.1580     alpha+bet : -9.2344

−14.69 10.172; −13.19 10.170; −11.69 10.127; −10.19 6.765; −8.69 −10.223; −7.19 −10.721; −5.69 3.965; −4.19 −12.144; −2.69 −10.215; −1.19 3.995; 0.31 −12.902; 1.81 −9.117; 3.31 3.831; 4.81 −13.684; 6.31 −8.427; 7.81 4.113; 9.31 −14.334; 10.81 9.616; 12.31 10.164; 13.81 10.171; 15.31 10.172
```

So Pt has 10.172 − (4.345) = 5.83 eV.

The barriers are those on (3 1 −1) in the HSE06-shifted levels, whose ionisation energy is 8.83 eV and affinity 5.08 eV. Another face's differ as its edges do.

| Metal | Φ on (111) (eV) | Barrier for electrons (eV) | Barrier for holes (eV) |
| --- | --- | --- | --- |
| Al | 4.14 | −0.93 | 4.69 |
| Ag | 4.47 | −0.61 | 4.36 |
| Cu | 4.94 | −0.13 | 3.89 |
| Pt | 5.83 | 0.75 | 3.00 |



### Result

On (3 1 −1), the lowest of the faces that give band edges in DFT, the ionisation energy is 8.83 ± 0.08 eV and the electron affinity 5.08 ± 0.08 eV in the HSE06-shifted levels, with a gap of 3.76 eV. The error in eV is 0.063 for the inner cores' scatter, 0.008 for the last step of the relaxation, 0.037 for the mesh and 0.030 for the hybrid's shift, which combine as √(0.063² + 0.008² + 0.037² + 0.030²) = 0.079, and leaves out the functional's own. In r²SCAN+rVV10 they are 7.83 and 5.64 eV, which shows how much the functional matters. In the HSE06-shifted levels they are 9.21 and 5.46 eV on (100) and 9.29 and 5.53 eV on (111).

By the Schottky–Mott rule, which ignores the interface's own states, the barrier for electrons from Al is none, and that for holes from Pt is 3.00 eV. Water's redox levels weren't simulated, so nothing is claimed about splitting it.

### Limits

The faces are clean and in vacuum. Water, adsorbates or another termination add dipoles, which would move these levels. Spin–orbit coupling is left out, and would move an edge that lies on a heavy element. The (3 1 −1) slab's lowest empty level is 57% Au d, so spin–orbit coupling could move that edge, and the gap and barriers that rest on it.

Further known sources of error: the slab's atoms that were held still.

## Adsorption of small molecules on Ba₂AuF₇, polymorph S1

### Set-up

The slabs are cut from polymorph S1, as DFT relaxed it. Its indices are those of the surface energies.

The adsorption energy is E = E_both − E_slab − E_molecule, which is negative where the molecule binds. It bears on how the crystal takes to air, and on its use as a sensor or a catalyst.

The face is (100), on its best cut. It is in a slab of 80 atoms whose surface cell is 10.84 by 6.59 Å at 90.0°, with one molecule in it. The sites are searched in PET-MAD, an open machine-learned potential trained on r²SCAN, with the D3 dispersion correction added. In each try the molecule is turned at random, lowered at a random place until it touches, and relaxed together with 22 of the slab's atoms. Those over 4 Å under the top are held. Water is also started split, as OH and H. A molecule counts as split if its own bonds have changed. After each try the molecule is taken away and the face relaxed again. If that lies over 0.05 eV under the clean face, the molecule has also set off a change of the face, and E_slab is the changed face's energy. A try doesn't count if it gains over 6 eV, if it only swaps an H with the slab, or if the molecule or a piece of it ends over 4.5 Å from the slab.

### The search

PET-MAD returned −430.3485 eV for the clean slab, and the following for the molecules alone.

| Molecule | Energy (eV) | Bonds (Å) |
| --- | --- | --- |
| H₂O | −15.3019 | O–H 0.96, O–H 0.96 |
| CO₂ | −24.7570 | C–O 1.16, C–O 1.16 |
| CO | −16.0395 | O–C 1.13 |
| NH₃ | −20.7768 | N–H 1.01, N–H 1.01, N–H 1.01 |

#### H₂O

The contacts are the shortest distance from each of the molecule's elements to the slab, and name the molecule's atom first. The height is its mean above the face's outermost atom.

| Started | Ended | Energy (eV) | E_slab (eV) | Adsorption energy (eV) | Its bonds (Å) | Closest contacts (Å) | Height (Å) | Face's largest move (Å) | Counts |
| --- | --- | --- | --- | --- | --- | --- | --- | --- | --- |
| split | split | −446.4192 | −430.3485 | −0.769 | O–H 0.97 | H–F 1.06, O–Au 1.96 | 0.16 | 1.24 | yes |
| split | split | −446.4085 | −430.3485 | −0.758 | O–H 0.97 | H–F 1.04, O–Au 1.93 | −0.52 | 1.46 | yes |
| split | split | −446.4081 | −430.3485 | −0.758 | O–H 0.97 | H–F 1.04, O–Au 1.93 | −0.52 | 1.46 | yes |
| split | split | −446.3881 | −430.3485 | −0.738 | O–H 0.97 | H–F 1.04, O–Au 1.93 | −0.54 | 1.46 | yes |
| split | split | −446.3515 | −430.3485 | −0.701 | O–H 0.97 | H–F 1.00, O–Au 1.95 | −0.05 | 1.58 | yes |
| split | split | −446.2604 | −430.3485 | −0.610 | O–H 0.97 | H–F 1.04, O–Au 1.97 | −0.31 | 1.75 | yes |
| split | whole | −446.2320 | −430.3485 | −0.582 | O–H 0.97, O–H 0.97 | H–F 1.92, O–F 2.75 | −0.53 | 1.58 | yes |
| split | whole | −446.2300 | −430.3485 | −0.580 | O–H 0.97, O–H 0.97 | H–F 1.91, O–F 2.76 | −0.53 | 1.58 | yes |
| split | whole | −446.2214 | −430.3485 | −0.571 | O–H 0.96, O–H 0.99 | H–F 1.56, O–F 2.48 | −1.48 | 1.55 | yes |
| split | whole | −446.2210 | −430.3485 | −0.571 | O–H 0.96, O–H 0.99 | H–F 1.56, O–F 2.48 | −1.50 | 1.56 | yes |
| whole | whole | −446.0334 | −430.3485 | −0.383 | O–H 0.96, O–H 0.96 | H–F 2.20, O–F 2.77 | 1.74 | 0.19 | yes |
| whole | whole | −446.0312 | −430.3485 | −0.381 | O–H 0.96, O–H 0.96 | H–F 2.18, O–F 2.74 | 1.85 | 0.23 | yes |
| whole | whole | −446.0062 | −430.3485 | −0.356 | O–H 0.96, O–H 0.96 | H–F 2.06, O–F 2.88 | 1.23 | 0.06 | yes |
| whole | whole | −446.0043 | −430.3485 | −0.354 | O–H 0.96, O–H 0.96 | H–F 2.01, O–F 2.82 | 1.26 | 0.16 | yes |
| whole | whole | −446.0018 | −430.3485 | −0.351 | O–H 0.96, O–H 0.96 | H–F 1.99, O–F 2.83 | 1.24 | 0.19 | yes |
| whole | whole | −445.9962 | −430.3485 | −0.346 | O–H 0.96, O–H 0.96 | H–F 2.07, O–F 2.75 | 2.01 | 0.13 | yes |
| split | whole | −445.9959 | −430.3485 | −0.345 | O–H 0.96, O–H 0.96 | H–F 1.94, O–F 2.71 | 1.35 | 0.22 | yes |
| whole | whole | −445.9923 | −430.3485 | −0.342 | O–H 0.96, O–H 0.96 | H–F 2.11, O–F 2.91 | 2.06 | 0.04 | yes |
| whole | whole | −445.9906 | −430.3485 | −0.340 | O–H 0.96, O–H 0.96 | H–F 1.94, O–F 2.78 | 1.41 | 0.20 | yes |
| whole | whole | −445.9896 | −430.3485 | −0.339 | O–H 0.96, O–H 0.97 | H–F 2.03, O–F 2.73 | 2.04 | 0.12 | yes |
| split | whole | −445.9880 | −430.3485 | −0.338 | O–H 0.96, O–H 0.97 | H–F 2.07, O–F 2.74 | 2.04 | 0.10 | yes |
| whole | whole | −445.9704 | −430.3485 | −0.320 | O–H 0.96, O–H 0.96 | H–F 2.14, O–F 2.76 | 2.11 | 0.11 | yes |
| whole | whole | −445.9696 | −430.3485 | −0.319 | O–H 0.96, O–H 0.97 | H–F 2.04, O–F 2.75 | 2.41 | 0.10 | yes |
| whole | whole | −445.9622 | −430.3485 | −0.312 | O–H 0.96, O–H 0.96 | H–F 2.00, O–F 2.92 | 1.49 | 0.08 | yes |
| whole | whole | −445.9305 | −430.3485 | −0.280 | O–H 0.96, O–H 0.96 | H–F 2.51, O–F 3.08 | 1.72 | 0.11 | yes |
| whole | whole | −445.9194 | −430.3485 | −0.269 | O–H 0.96, O–H 0.96 | H–F 2.06, O–F 2.90 | 1.92 | 0.11 | yes |
| split | split | −444.7207 | −430.3485 | 0.930 | O–H 0.98 | H–F 1.02, O–Au 1.92 | −0.32 | 2.24 | yes |
| split | split | −442.9921 | −430.3485 | 2.658 | O–H 1.05 | H–F 1.01, O–F 2.37 | 1.11 | 1.54 | yes, though still falling |

#### CO₂

| Started | Ended | Energy (eV) | E_slab (eV) | Adsorption energy (eV) | Its bonds (Å) | Closest contacts (Å) | Height (Å) | Face's largest move (Å) | Counts |
| --- | --- | --- | --- | --- | --- | --- | --- | --- | --- |
| whole | whole | −455.5039 | −430.3485 | −0.398 | C–O 1.16, C–O 1.16 | C–F 2.82, O–F 2.88 | 2.16 | 0.11 | yes |
| whole | whole | −455.4941 | −430.3485 | −0.389 | C–O 1.16, C–O 1.16 | C–F 2.84, O–F 2.91 | 1.99 | 0.05 | yes |
| whole | whole | −455.4939 | −430.3485 | −0.388 | C–O 1.16, C–O 1.16 | C–F 2.87, O–F 2.92 | 1.95 | 0.06 | yes |
| whole | whole | −455.4732 | −430.3485 | −0.368 | C–O 1.16, C–O 1.16 | C–F 2.74, O–F 2.95 | 2.33 | 0.10 | yes |
| whole | whole | −455.4649 | −430.3485 | −0.359 | C–O 1.16, C–O 1.16 | C–F 2.84, O–F 2.98 | 2.25 | 0.07 | yes |
| whole | whole | −455.4611 | −430.3485 | −0.356 | C–O 1.16, C–O 1.16 | C–F 2.83, O–F 2.95 | 2.45 | 0.09 | yes |
| whole | whole | −455.4502 | −430.3485 | −0.345 | C–O 1.16, C–O 1.16 | O–F 2.90, C–F 3.12 | 2.45 | 0.07 | yes |
| whole | whole | −455.4423 | −430.3485 | −0.337 | C–O 1.16, C–O 1.16 | O–F 2.92, C–F 2.94 | 2.59 | 0.10 | yes |
| whole | whole | −455.4401 | −430.3485 | −0.335 | C–O 1.16, C–O 1.16 | C–F 2.78, O–F 2.93 | 2.31 | 0.05 | yes |
| whole | whole | −455.4359 | −430.3485 | −0.330 | C–O 1.16, C–O 1.16 | C–F 2.80, O–F 2.88 | 2.51 | 0.08 | yes |
| whole | whole | −455.4194 | −430.3485 | −0.314 | C–O 1.16, C–O 1.16 | O–Au 3.09, C–F 4.07 | 3.75 | 0.03 | yes |
| whole | whole | −455.4109 | −430.3485 | −0.305 | C–O 1.16, C–O 1.16 | O–F 3.12, C–F 3.54 | 2.62 | 0.03 | yes |
| whole | whole | −455.4057 | −430.3485 | −0.300 | C–O 1.16, C–O 1.16 | O–Au 3.10, C–F 4.04 | 3.62 | 0.10 | yes |
| whole | whole | −455.3807 | −430.3485 | −0.275 | C–O 1.16, C–O 1.16 | C–Au 3.49, O–F 3.54 | 3.25 | 0.08 | yes |

#### CO

| Started | Ended | Energy (eV) | E_slab (eV) | Adsorption energy (eV) | Its bonds (Å) | Closest contacts (Å) | Height (Å) | Face's largest move (Å) | Counts |
| --- | --- | --- | --- | --- | --- | --- | --- | --- | --- |
| whole | whole | −446.6447 | −430.3485 | −0.257 | O–C 1.12 | C–F 3.02, O–F 3.08 | 2.21 | 0.08 | yes |
| whole | whole | −446.6177 | −430.3485 | −0.230 | O–C 1.13 | O–F 3.09, C–F 3.15 | 2.52 | 0.05 | yes |
| whole | whole | −446.6127 | −430.3485 | −0.225 | O–C 1.13 | C–F 3.13, O–F 3.17 | 2.55 | 0.05 | yes |
| whole | whole | −446.6086 | −430.3485 | −0.221 | O–C 1.13 | C–F 3.07, O–F 3.07 | 2.16 | 0.03 | yes |
| whole | whole | −446.6082 | −430.3485 | −0.220 | O–C 1.13 | O–F 3.05, C–F 3.08 | 2.20 | 0.04 | yes |
| whole | whole | −446.5994 | −430.3485 | −0.211 | O–C 1.12 | O–F 3.07, C–F 3.21 | 2.39 | 0.05 | yes |
| whole | whole | −446.5931 | −430.3485 | −0.205 | O–C 1.13 | C–F 3.06, O–F 3.14 | 2.27 | 0.06 | yes |
| whole | whole | −446.5832 | −430.3485 | −0.195 | O–C 1.13 | O–F 2.96, C–F 3.18 | 2.12 | 0.04 | yes |
| whole | whole | −446.5790 | −430.3485 | −0.191 | O–C 1.13 | C–Au 3.25, O–F 3.79 | 3.21 | 0.07 | yes |
| whole | whole | −446.5774 | −430.3485 | −0.189 | O–C 1.13 | C–F 3.09, O–F 3.20 | 2.62 | 0.06 | yes |
| whole | whole | −446.5765 | −430.3485 | −0.189 | O–C 1.13 | O–F 2.93, C–F 3.12 | 2.50 | 0.07 | yes |
| whole | whole | −446.5627 | −430.3485 | −0.175 | O–C 1.13 | C–F 2.83, O–F 3.10 | 2.61 | 0.10 | yes |
| whole | whole | −446.5346 | −430.3485 | −0.147 | O–C 1.13 | O–Au 3.17, C–F 3.51 | 3.09 | 0.07 | yes |
| whole | whole | −446.4891 | −430.3485 | −0.101 | O–C 1.13 | C–F 2.70, O–F 3.20 | 1.64 | 0.08 | yes |

#### NH₃

| Started | Ended | Energy (eV) | E_slab (eV) | Adsorption energy (eV) | Its bonds (Å) | Closest contacts (Å) | Height (Å) | Face's largest move (Å) | Counts |
| --- | --- | --- | --- | --- | --- | --- | --- | --- | --- |
| whole | whole | −451.5456 | −430.3485 | −0.420 | N–H 1.01, N–H 1.01, N–H 1.01 | H–F 2.37, N–Au 2.86 | 2.22 | 0.35 | yes |
| whole | whole | −451.5260 | −430.3485 | −0.401 | N–H 1.01, N–H 1.01, N–H 1.01 | H–F 2.34, N–F 2.81 | 2.28 | 0.18 | yes |
| whole | whole | −451.5244 | −430.3485 | −0.399 | N–H 1.01, N–H 1.01, N–H 1.01 | H–F 2.24, N–F 2.79 | 2.29 | 0.18 | yes |
| whole | whole | −451.5223 | −430.3485 | −0.397 | N–H 1.01, N–H 1.01, N–H 1.01 | H–F 2.33, N–F 2.78 | 2.26 | 0.19 | yes |
| whole | whole | −451.5135 | −430.3485 | −0.388 | N–H 1.01, N–H 1.01, N–H 1.01 | H–F 2.31, N–F 2.77 | 2.20 | 0.27 | yes |
| whole | whole | −451.5110 | −430.3485 | −0.386 | N–H 1.01, N–H 1.01, N–H 1.01 | H–F 2.44, N–F 2.87 | 2.25 | 0.20 | yes |
| whole | whole | −451.5093 | −430.3485 | −0.384 | N–H 1.01, N–H 1.01, N–H 1.01 | H–F 2.29, N–F 2.87 | 2.39 | 0.20 | yes |
| whole | whole | −451.4984 | −430.3485 | −0.373 | N–H 1.01, N–H 1.01, N–H 1.01 | H–F 2.76, N–Au 2.80 | 2.68 | 0.07 | yes |
| whole | whole | −451.4875 | −430.3485 | −0.362 | N–H 1.01, N–H 1.01, N–H 1.01 | H–F 2.24, N–F 2.87 | 1.71 | 0.18 | yes |
| whole | whole | −451.4759 | −430.3485 | −0.351 | N–H 1.01, N–H 1.01, N–H 1.01 | H–F 2.14, N–F 3.03 | 1.57 | 0.11 | yes |
| whole | whole | −451.4625 | −430.3485 | −0.337 | N–H 1.01, N–H 1.01, N–H 1.01 | H–F 2.17, N–F 3.00 | 1.46 | 0.10 | yes |
| whole | whole | −451.4478 | −430.3485 | −0.323 | N–H 1.01, N–H 1.01, N–H 1.01 | H–F 2.51, N–F 2.96 | 2.14 | 0.15 | yes |
| whole | whole | −451.3961 | −430.3485 | −0.271 | N–H 1.01, N–H 1.01, N–H 1.01 | H–F 2.30, N–F 3.11 | 2.57 | 0.11 | yes |
| whole | whole | −451.3959 | −430.3485 | −0.271 | N–H 1.01, N–H 1.01, N–H 1.01 | H–F 2.29, N–F 2.90 | 2.47 | 0.13 | yes |

For the most strongly bound try, H₂O, split, E = −446.4192 − (−430.3485) − (−15.3019) = −0.769 eV.

### The check in DFT

These lowest tries are run as they are in r²SCAN+rVV10, with a dipole correction, a 600 eV cutoff and a 2×2×1 mesh. Forces remain, since DFT relaxes nothing here and the held atoms never moved. For the clean slab VASP printed:

```
       N       E                     dE             d eps       ncg     rms          rms(c)
DAV:   1    -0.123188648941E+04   -0.12319E+04   -0.19137E+01  5550   0.171E+01    0.133E+01
DAV:   2    -0.123178601460E+04    0.10047E+00   -0.12460E+00  6000   0.624E+00    0.665E+00
DAV:   3    -0.123174405876E+04    0.41956E-01   -0.37929E-01  6480   0.192E+00    0.267E+00
DAV:   4    -0.123174246871E+04    0.15900E-02   -0.74744E-02  6375   0.117E+00    0.118E+00
DAV:   5    -0.123174122694E+04    0.12418E-02   -0.66335E-03  6630   0.373E-01    0.524E-01
DAV:   6    -0.123174077635E+04    0.45058E-03   -0.43529E-03  6045   0.260E-01    0.989E-02
DAV:   7    -0.123174080030E+04   -0.23951E-04   -0.62828E-04  4605   0.115E-01
   1 F= -.12317408E+04 E0= -.12317408E+04  d E =-.386529E-29

  FREE ENERGIE OF THE ION-ELECTRON SYSTEM (eV)
  ---------------------------------------------------
  free  energy   TOTEN  =     -1231.74080030 eV

  energy  without entropy=    -1231.74080030  energy(sigma->0) =    -1231.74080030

 dipolmoment           0.000000      0.000000      0.033123 electrons x Angstroem
```

With H₂O, split:

```
       N       E                     dE             d eps       ncg     rms          rms(c)
DAV:   1    -0.124768561596E+04   -0.12477E+04   -0.19524E+01  5640   0.173E+01    0.131E+01
DAV:   2    -0.124758202499E+04    0.10359E+00   -0.12616E+00  5895   0.629E+00    0.665E+00
DAV:   3    -0.124754050123E+04    0.41524E-01   -0.39968E-01  6315   0.197E+00    0.262E+00
DAV:   4    -0.124753854003E+04    0.19612E-02   -0.79546E-02  6390   0.126E+00    0.114E+00
DAV:   5    -0.124753736098E+04    0.11790E-02   -0.70554E-03  6645   0.382E-01    0.485E-01
DAV:   6    -0.124753694093E+04    0.42005E-03   -0.43919E-03  5895   0.251E-01    0.787E-02
DAV:   7    -0.124753693742E+04    0.35083E-05   -0.65704E-04  4530   0.120E-01
   1 F= -.12475369E+04 E0= -.12475369E+04  d E =-.130129E-26

  FREE ENERGIE OF THE ION-ELECTRON SYSTEM (eV)
  ---------------------------------------------------
  free  energy   TOTEN  =     -1247.53693742 eV

  energy  without entropy=    -1247.53693742  energy(sigma->0) =    -1247.53693742

 dipolmoment           0.000000      0.000000      0.065666 electrons x Angstroem

 POSITION                                       TOTAL-FORCE (eV/Angst)
 -----------------------------------------------------------------------------------
      2.19084      3.56151     26.47882         0.061136      0.067244      0.076921
      1.58367      2.06969     25.58080        -0.032045      0.139512      0.141785
      1.40592      2.98465     26.49087         0.040440     -0.222429     -0.067110
      4.03388      0.50751      8.95123         0.115810     -0.087904     -0.006089
      1.38623      0.50751      8.95123        -0.115957     -0.087975     -0.006179
      4.04551      3.27712      9.24865         0.042596      0.109380      0.030892
      1.37459      3.27712      9.24865        -0.042731      0.109365      0.031124
      2.71005      1.03597     11.51872         0.000002     -0.003694      0.091535
      0.00000      5.74179     11.46335        -0.000047      0.002534      0.089709
      4.05146      3.41726     12.55480        -0.015723      0.011131      0.077661
      1.36865      3.41726     12.55480         0.015933      0.010987      0.077921
      0.00000      1.08291     13.68768        -0.000067     -0.012908      0.119762
      2.71006      5.72922     13.65660         0.000388      0.003963      0.122768
      1.37583      3.44150     15.86772         0.002444      0.010000      0.009505
      4.04428      3.44150     15.86772        -0.000645      0.008818      0.008204
      1.34051      0.19376     16.05395         0.007763     -0.014171      0.000661
      4.07960      0.19376     16.05395        -0.005967     -0.013260      0.003052
      1.36954      5.00685     18.18782        -0.008606      0.009210     -0.004715
      4.05057      5.00685     18.18782         0.012665      0.009624     -0.004337
      1.33422      1.75912     18.37405        -0.012804     -0.005382     -0.022513
      4.08588      1.75912     18.37405         0.010306     -0.004954     -0.008455
      0.00000      6.06458     20.58517        -0.039658     -0.041327     -0.118897
      2.71005      4.11771     20.55409         0.007389     -0.019757     -0.134401
      1.34424      1.78503     21.63454        -0.000128     -0.011609     -0.139134
      4.07663      1.78290     21.69023        -0.008993     -0.003634     -0.118047
      2.73470      6.00067     22.78455         0.003571      0.039577     -0.135415
      0.08302      4.16307     22.82905        -0.018702     -0.010433     -0.176264
      4.22497      1.67501     25.20540        -0.109859     -0.173708     -0.048728
      1.66189      1.51155     24.68243        -0.026017     -0.051757     -0.150729
      3.77784      4.30958     25.66042        -0.102739      0.101018     -0.041995
      0.94476      5.64981     26.02299         0.019844      0.039411     -0.033553
      9.45399      0.50751      8.95123         0.115808     -0.087817     -0.006683
      6.80634      0.50751      8.95123        -0.115898     -0.087786     -0.006723
      9.46562      3.27712      9.24865         0.042694      0.109413      0.031138
      6.79471      3.27712      9.24865        -0.042888      0.109440      0.031079
      8.13017      1.03597     11.51872        -0.000101     -0.003666      0.091758
      5.42011      5.74179     11.46335        -0.000121      0.002580      0.089839
      9.47158      3.41726     12.55480        -0.016068      0.010911      0.077713
      6.78876      3.41726     12.55480         0.015681      0.011066      0.077777
      5.42011      1.08291     13.68768        -0.000052     -0.013119      0.120541
      8.13017      5.72922     13.65660        -0.000504      0.003866      0.122390
      6.79595      3.44150     15.86772         0.000669      0.008634      0.008502
      9.46440      3.44150     15.86772        -0.003283      0.010140      0.009835
      6.76062      0.19376     16.05395         0.006129     -0.013476      0.003075
      9.49971      0.19376     16.05395        -0.009763     -0.015211      0.000082
      6.78966      5.00685     18.18782        -0.012599      0.014557      0.000961
      9.47068      5.00685     18.18782         0.006713      0.012769     -0.006252
      6.75433      1.75912     18.37405        -0.009289     -0.007183     -0.007245
      9.50600      1.75912     18.37405         0.008022     -0.004483     -0.010097
      5.42011      6.06458     20.58517         0.016147     -0.033185     -0.137241
      8.13017      4.11771     20.55409         0.017830      0.034093     -0.085264
      6.76856      1.81184     21.70900        -0.010787     -0.016856     -0.135522
      9.49599      1.81199     21.70185        -0.017200     -0.020901     -0.144580
      8.05869      6.06124     22.74170        -0.012707      0.045773     -0.146843
      5.37201      4.14177     22.81844         0.008242      0.004580     -0.169993
      9.80857      2.42903     25.23211        -0.078016     -0.054034     -0.132258
      6.84499      2.05450     25.01903         0.143417     -0.075632     -0.120141
      9.34136      5.13273     25.01975        -0.132162      0.101499     -0.157720
      6.47815      4.77508     25.41411         0.101335      0.140212     -0.061640
      0.00000      1.71680     11.17667         0.000120     -0.041601     -0.260191
      2.71006      5.08716     11.04625        -0.000413     -0.004637     -0.153266
      2.71006      1.70196     14.02470        -0.000931      0.019358      0.059043
      0.00000      5.09037     14.04276        -0.000086      0.023539     -0.314201
      2.71006      0.11025     20.19901        -0.009746     -0.092947      0.345495
      0.00000      3.49865     20.21707        -0.018096      0.078715      0.107556
     10.81994      0.16188     23.19273        -0.008807      0.012536      0.255094
      2.68300      3.45687     23.05637         0.043095     -0.052072      0.250055
      5.42011      1.71680     11.17667        -0.000002     -0.041653     -0.260488
      8.13017      5.08716     11.04625        -0.000071     -0.004641     -0.153301
      8.13017      1.70196     14.02470         0.000757      0.019026      0.058735
      5.42011      5.09037     14.04276        -0.000169      0.022459     -0.315695
      8.13017      0.11025     20.19901        -0.016564      0.046112      0.323979
      5.42011      3.49865     20.21707         0.052249     -0.005581      0.215340
      5.43058      0.11135     23.16904         0.021214      0.047776      0.278744
      8.17578      3.52130     23.10972        -0.023375     -0.007277      0.354277
      2.71005      1.89508      8.99809         0.000064     -0.039603      0.014636
      2.71006      4.23220     17.03881        -0.004437     -0.007772      0.013965
      0.00000      0.96842     17.20296         0.006807      0.007217     -0.003338
     10.78817      4.04387     25.72177         0.176499     -0.026837      0.178409
      8.13017      1.89508      8.99809        -0.000261     -0.039666      0.014841
      8.13017      4.23220     17.03881         0.006232     -0.007936      0.014255
      5.42011      0.96842     17.20296        -0.001578      0.003066     -0.014898
      5.35189      3.22037     25.39774        -0.043350     -0.000637     -0.010475
 -----------------------------------------------------------------------------------
    total drift:                                0.003775     -0.012517     -0.071637
```

For H₂O alone:

```
  FREE ENERGIE OF THE ION-ELECTRON SYSTEM (eV)
  ---------------------------------------------------
  free  energy   TOTEN  =       -15.06444121 eV

  energy  without entropy=      -15.06444121  energy(sigma->0) =      -15.06444121
```

So E = −1247.5369 − (−1231.7408) − (−15.0644) = −0.732 eV, against PET-MAD's −0.769. The largest force on the molecule's atoms is 0.24 eV/Å.

With H₂O:

```
       N       E                     dE             d eps       ncg     rms          rms(c)
DAV:   1    -0.124747672888E+04   -0.12475E+04   -0.19529E+01  5595   0.173E+01    0.132E+01
DAV:   2    -0.124737112270E+04    0.10561E+00   -0.12742E+00  5925   0.633E+00    0.668E+00
DAV:   3    -0.124733044656E+04    0.40676E-01   -0.40423E-01  6420   0.197E+00    0.257E+00
DAV:   4    -0.124732811087E+04    0.23357E-02   -0.79574E-02  6420   0.128E+00    0.116E+00
DAV:   5    -0.124732723620E+04    0.87467E-03   -0.65634E-03  6645   0.377E-01    0.466E-01
DAV:   6    -0.124732671804E+04    0.51816E-03   -0.49338E-03  6045   0.279E-01    0.872E-02
DAV:   7    -0.124732671448E+04    0.35602E-05   -0.72116E-04  4605   0.120E-01
   1 F= -.12473267E+04 E0= -.12473267E+04  d E =-.583914E-15

  FREE ENERGIE OF THE ION-ELECTRON SYSTEM (eV)
  ---------------------------------------------------
  free  energy   TOTEN  =     -1247.32671448 eV

  energy  without entropy=    -1247.32671448  energy(sigma->0) =    -1247.32671448

 dipolmoment           0.000000      0.000000      0.180689 electrons x Angstroem

 POSITION                                       TOTAL-FORCE (eV/Angst)
 -----------------------------------------------------------------------------------
     10.15905      5.62357     26.26501        -0.020244     -0.034069      0.069652
      0.82784      5.62952     26.21041         0.010514     -0.016431      0.081533
      0.05839      6.11399     25.87710         0.003662      0.067344     -0.132464
      4.03388      0.50751      8.95123         0.115784     -0.087518     -0.006205
      1.38623      0.50751      8.95123        -0.115932     -0.087789     -0.006724
      4.04551      3.27712      9.24865         0.042711      0.109323      0.031248
      1.37459      3.27712      9.24865        -0.042854      0.109249      0.031281
      2.71005      1.03597     11.51872        -0.000033     -0.003570      0.091837
      0.00000      5.74179     11.46335         0.000003      0.002530      0.089961
      4.05146      3.41726     12.55480        -0.015747      0.010885      0.078362
      1.36865      3.41726     12.55480         0.015701      0.010829      0.078067
      0.00000      1.08291     13.68768         0.000023     -0.013059      0.121382
      2.71006      5.72922     13.65660        -0.000006      0.003907      0.123528
      1.37583      3.44150     15.86772         0.000395      0.008597      0.007911
      4.04428      3.44150     15.86772        -0.002972      0.009948      0.010408
      1.34051      0.19376     16.05395         0.008319     -0.014575      0.002602
      4.07960      0.19376     16.05395        -0.007745     -0.013760      0.002188
      1.36954      5.00685     18.18782        -0.011778      0.016068     -0.000370
      4.05057      5.00685     18.18782         0.005798      0.013639     -0.008702
      1.33422      1.75912     18.37405        -0.013027     -0.006424     -0.014736
      4.08588      1.75912     18.37405        -0.000357     -0.016865     -0.011264
      0.00000      6.06458     20.58517         0.002006     -0.136873     -0.254850
      2.71005      4.11771     20.55409        -0.010218      0.053843     -0.066738
      1.35579      1.81124     21.62145        -0.008404     -0.014291     -0.100017
      4.07531      1.79284     21.72051        -0.019614     -0.000328     -0.110454
      2.69335      6.04720     22.80691        -0.000524      0.010431     -0.131740
      0.00522      4.11924     22.92365        -0.004098      0.002759     -0.158172
      4.10998      2.01200     25.04523        -0.163380     -0.134852     -0.077296
      1.37781      1.82627     24.78373         0.161092     -0.123065     -0.215637
      4.10637      4.78434     25.30098        -0.125251      0.115813     -0.063391
      1.45031      3.83313     26.57282         0.083148      0.081578      0.051264
      9.45399      0.50751      8.95123         0.115943     -0.087851     -0.006638
      6.80634      0.50751      8.95123        -0.115805     -0.087603     -0.005948
      9.46562      3.27712      9.24865         0.042969      0.109528      0.031441
      6.79471      3.27712      9.24865        -0.042755      0.109384      0.031414
      8.13017      1.03597     11.51872         0.000006     -0.003581      0.091812
      5.42011      5.74179     11.46335         0.000012      0.002594      0.090269
      9.47158      3.41726     12.55480        -0.015745      0.010864      0.078554
      6.78876      3.41726     12.55480         0.015754      0.010872      0.078427
      5.42011      1.08291     13.68768        -0.000024     -0.012991      0.121218
      8.13017      5.72922     13.65660         0.000092      0.003955      0.123737
      6.79595      3.44150     15.86772         0.002810      0.009849      0.010358
      9.46440      3.44150     15.86772        -0.000215      0.008596      0.008685
      6.76062      0.19376     16.05395         0.007624     -0.013590      0.002157
      9.49971      0.19376     16.05395        -0.008128     -0.014486      0.002708
      6.78966      5.00685     18.18782        -0.005805      0.013710     -0.008850
      9.47068      5.00685     18.18782         0.012181      0.015795     -0.001232
      6.75433      1.75912     18.37405        -0.000019     -0.016459     -0.011467
      9.50600      1.75912     18.37405         0.013138     -0.006468     -0.014616
      5.42011      6.06458     20.58517        -0.005594      0.041359     -0.125952
      8.13017      4.11771     20.55409         0.017795      0.046629     -0.061315
      6.76942      1.78791     21.71873         0.020112      0.004439     -0.100933
      9.49014      1.80910     21.61861        -0.006956     -0.010893     -0.094326
      8.15506      6.04332     22.80941        -0.000402      0.013130     -0.137104
      5.43397      4.18486     22.73498        -0.010903     -0.006949     -0.127932
      9.49353      1.84954     24.83104        -0.192596     -0.133814     -0.206808
      6.74968      1.99393     25.04230         0.125608     -0.115938     -0.065719
      9.53259      3.85126     26.65184        -0.081547      0.068457      0.033808
      6.79252      4.76201     25.30599         0.112207      0.114367     -0.058567
      0.00000      1.71680     11.17667        -0.000030     -0.041708     -0.259918
      2.71006      5.08716     11.04625        -0.000082     -0.004793     -0.152729
      2.71006      1.70196     14.02470         0.000211      0.019292      0.059010
      0.00000      5.09037     14.04276        -0.000047      0.022402     -0.314932
      2.71006      0.11025     20.19901         0.109760     -0.020230      0.341044
      0.00000      3.49865     20.21707         0.015024      0.082414      0.062035
     10.83563      0.13751     23.12020         0.018425      0.073327      0.257262
      2.67552      3.48998     23.09472         0.052049     -0.057436      0.258300
      5.42011      1.71680     11.17667         0.000004     -0.041561     -0.259939
      8.13017      5.08716     11.04625         0.000078     -0.004822     -0.152759
      8.13017      1.70196     14.02470        -0.000295      0.019325      0.059104
      5.42011      5.09037     14.04276         0.000075      0.023015     -0.314264
      8.13017      0.11025     20.19901        -0.116351     -0.038366      0.335348
      5.42011      3.49865     20.21707         0.015029     -0.018230      0.174538
      5.41727      0.12938     23.20951         0.020508      0.023686      0.241174
      8.17851      3.48172     23.09536        -0.057401     -0.043023      0.253774
      2.71005      1.89508      8.99809         0.000250     -0.039613      0.014735
      2.71006      4.23220     17.03881         0.008187     -0.009003      0.013748
      0.00000      0.96842     17.20296        -0.000248      0.008039     -0.011507
      0.04025      2.83428     25.75842         0.024046      0.110100      0.190975
      8.13017      1.89508      8.99809        -0.000338     -0.039754      0.014733
      8.13017      4.23220     17.03881        -0.008097     -0.008583      0.014647
      5.42011      0.96842     17.20296         0.000222      0.005148     -0.005838
      5.43812      3.39435     25.27765         0.032294     -0.015808     -0.008183
 -----------------------------------------------------------------------------------
    total drift:                               -0.000895     -0.012626     -0.104757
```

So E = −1247.3267 − (−1231.7408) − (−15.0644) = −0.521 eV, against PET-MAD's −0.582. The largest force on the molecule's atoms is 0.15 eV/Å.

With NH₃:

```
       N       E                     dE             d eps       ncg     rms          rms(c)
DAV:   1    -0.125243413223E+04   -0.12524E+04   -0.19543E+01  5580   0.173E+01    0.133E+01
DAV:   2    -0.125233167115E+04    0.10246E+00   -0.12627E+00  5985   0.640E+00    0.673E+00
DAV:   3    -0.125228985878E+04    0.41812E-01   -0.40056E-01  6330   0.191E+00    0.252E+00
DAV:   4    -0.125228755371E+04    0.23051E-02   -0.78187E-02  6375   0.124E+00    0.113E+00
DAV:   5    -0.125228651358E+04    0.10401E-02   -0.66896E-03  6540   0.372E-01    0.474E-01
DAV:   6    -0.125228605161E+04    0.46197E-03   -0.43360E-03  5865   0.256E-01    0.894E-02
DAV:   7    -0.125228605011E+04    0.15023E-05   -0.69378E-04  4725   0.122E-01
   1 F= -.12522861E+04 E0= -.12522861E+04  d E =-.226685E-16

  FREE ENERGIE OF THE ION-ELECTRON SYSTEM (eV)
  ---------------------------------------------------
  free  energy   TOTEN  =     -1252.28605011 eV

  energy  without entropy=    -1252.28605011  energy(sigma->0) =    -1252.28605011

 dipolmoment           0.000000      0.000000     -0.124181 electrons x Angstroem

 POSITION                                       TOTAL-FORCE (eV/Angst)
 -----------------------------------------------------------------------------------
      2.05590      2.27434     27.71558         0.055326     -0.033698      0.026918
      2.22909      3.81343     27.16947         0.066451     -0.006472      0.093533
      1.41927      3.52544     28.57723         0.081680      0.004948      0.044698
      1.60282      3.17490     27.64763        -0.210068      0.045718     -0.189375
      4.03388      0.50751      8.95123         0.116127     -0.087625     -0.007062
      1.38623      0.50751      8.95123        -0.115999     -0.087807     -0.006421
      4.04551      3.27712      9.24865         0.043077      0.109430      0.030905
      1.37459      3.27712      9.24865        -0.042647      0.109340      0.030447
      2.71005      1.03597     11.51872         0.000250     -0.003647      0.091983
      0.00000      5.74179     11.46335         0.000061      0.002401      0.089679
      4.05146      3.41726     12.55480        -0.015554      0.011091      0.077632
      1.36865      3.41726     12.55480         0.016123      0.010884      0.076788
      0.00000      1.08291     13.68768         0.000114     -0.012909      0.120265
      2.71006      5.72922     13.65660         0.000657      0.003868      0.123049
      1.37583      3.44150     15.86772         0.003704      0.010288      0.009405
      4.04428      3.44150     15.86772         0.000594      0.007686      0.008145
      1.34051      0.19376     16.05395         0.009188     -0.014425      0.001047
      4.07960      0.19376     16.05395        -0.005524     -0.013087      0.004772
      1.36954      5.00685     18.18782        -0.001976      0.015661     -0.009305
      4.05057      5.00685     18.18782         0.013166      0.015080      0.000534
      1.33422      1.75912     18.37405         0.001619     -0.017634     -0.017579
      4.08588      1.75912     18.37405         0.004322     -0.009933     -0.006152
      0.00000      6.06458     20.58517         0.003669      0.017484     -0.171815
      2.71005      4.11771     20.55409         0.008994      0.032311     -0.116957
      1.34932      1.78298     21.69383        -0.013411     -0.011003     -0.154321
      4.07898      1.78840     21.69866         0.021749     -0.015375     -0.153204
      2.74158      6.04858     22.81223         0.006368      0.024940     -0.198222
     10.83516      4.18448     22.72784        -0.007478     -0.024133     -0.218841
      4.10498      1.79891     25.09927        -0.147303     -0.209197     -0.076835
      1.34477      1.98177     24.97354         0.208430     -0.225858     -0.205370
      3.94789      4.49380     25.56011        -0.106937      0.147387     -0.019234
      1.23269      4.78924     25.25564         0.189320      0.226683     -0.148122
      9.45399      0.50751      8.95123         0.116209     -0.087881     -0.006398
      6.80634      0.50751      8.95123        -0.115837     -0.087714     -0.006207
      9.46562      3.27712      9.24865         0.042999      0.109459      0.031251
      6.79471      3.27712      9.24865        -0.042712      0.109386      0.031125
      8.13017      1.03597     11.51872         0.000024     -0.003590      0.091241
      5.42011      5.74179     11.46335         0.000064      0.002315      0.090061
      9.47158      3.41726     12.55480        -0.015960      0.010933      0.077678
      6.78876      3.41726     12.55480         0.015734      0.011152      0.077822
      5.42011      1.08291     13.68768         0.000127     -0.013127      0.121285
      8.13017      5.72922     13.65660        -0.000495      0.003876      0.122860
      6.79595      3.44150     15.86772        -0.000479      0.007742      0.008331
      9.46440      3.44150     15.86772        -0.003413      0.010187      0.010362
      6.76062      0.19376     16.05395         0.005457     -0.012794      0.004726
      9.49971      0.19376     16.05395        -0.009233     -0.014476      0.000702
      6.78966      5.00685     18.18782        -0.012710      0.016272      0.002073
      9.47068      5.00685     18.18782         0.002473      0.015418     -0.007450
      6.75433      1.75912     18.37405        -0.004657     -0.010592     -0.007117
      9.50600      1.75912     18.37405        -0.002143     -0.016904     -0.015507
      5.42011      6.06458     20.58517         0.011877     -0.028912     -0.154277
      8.13017      4.11771     20.55409        -0.025534      0.028008     -0.103399
      6.76721      1.78815     21.68978        -0.016280     -0.000180     -0.152249
      9.50120      1.78722     21.70874        -0.026677     -0.008598     -0.161136
      8.12114      6.04729     22.80054        -0.016874      0.027458     -0.175005
      5.39569      4.15642     22.77817         0.009463     -0.020965     -0.171995
      9.54127      1.88423     25.10253        -0.236814     -0.222466     -0.147098
      6.76040      1.94461     24.95231         0.158080     -0.166782     -0.101359
      9.42961      4.64157     25.40222        -0.252169      0.195219     -0.073660
      6.62823      4.68376     25.35367         0.127562      0.184963     -0.006459
      0.00000      1.71680     11.17667         0.000062     -0.041696     -0.259806
      2.71006      5.08716     11.04625        -0.000191     -0.004557     -0.153000
      2.71006      1.70196     14.02470        -0.001228      0.019663      0.058507
      0.00000      5.09037     14.04276         0.000129      0.023464     -0.313852
      2.71006      0.11025     20.19901        -0.026468     -0.010436      0.420127
      0.00000      3.49865     20.21707        -0.011559     -0.017549      0.095621
      0.00349      0.12203     23.19934         0.039757      0.033323      0.390848
      2.70454      3.49107     23.07716        -0.063104     -0.014185      0.452747
      5.42011      1.71680     11.17667         0.000124     -0.041574     -0.260264
      8.13017      5.08716     11.04625         0.000206     -0.004635     -0.152985
      8.13017      1.70196     14.02470         0.001476      0.019645      0.058500
      5.42011      5.09037     14.04276         0.000104      0.022209     -0.316247
      8.13017      0.11025     20.19901         0.072200     -0.005591      0.395912
      5.42011      3.49865     20.21707        -0.007118     -0.025281      0.110404
      5.43461      0.11112     23.16776        -0.012405      0.060300      0.343560
      8.13209      3.49208     23.08618         0.079981     -0.003463      0.451965
      2.71005      1.89508      8.99809        -0.000094     -0.039531      0.015859
      2.71006      4.23220     17.03881        -0.010835     -0.008361      0.012181
      0.00000      0.96842     17.20296         0.001418      0.008861     -0.000148
     10.81560      3.32329     25.30596         0.080838     -0.035306      0.176428
      8.13017      1.89508      8.99809        -0.000163     -0.039532      0.016121
      8.13017      4.23220     17.03881         0.011047     -0.008470      0.012858
      5.42011      0.96842     17.20296         0.000977      0.003574     -0.017374
      5.37271      3.23549     25.33356        -0.047323      0.049323     -0.049146
 -----------------------------------------------------------------------------------
    total drift:                               -0.009567     -0.012443     -0.064347
```

For NH₃ alone:

```
  FREE ENERGIE OF THE ION-ELECTRON SYSTEM (eV)
  ---------------------------------------------------
  free  energy   TOTEN  =       -20.19720939 eV

  energy  without entropy=      -20.19720939  energy(sigma->0) =      -20.19720939
```

So E = −1252.2861 − (−1231.7408) − (−20.1972) = −0.348 eV, against PET-MAD's −0.420. The largest force on the molecule's atoms is 0.29 eV/Å.

With CO₂:

```
       N       E                     dE             d eps       ncg     rms          rms(c)
DAV:   1    -0.125736677032E+04   -0.12574E+04   -0.19909E+01  5475   0.176E+01    0.132E+01
DAV:   2    -0.125726003702E+04    0.10673E+00   -0.13105E+00  5910   0.638E+00    0.665E+00
DAV:   3    -0.125721960323E+04    0.40434E-01   -0.42849E-01  6345   0.199E+00    0.256E+00
DAV:   4    -0.125721712195E+04    0.24813E-02   -0.78217E-02  6375   0.123E+00    0.129E+00
DAV:   5    -0.125721594981E+04    0.11721E-02   -0.69690E-03  6480   0.374E-01    0.512E-01
DAV:   6    -0.125721531955E+04    0.63026E-03   -0.46147E-03  5985   0.265E-01    0.110E-01
DAV:   7    -0.125721538978E+04   -0.70229E-04   -0.80339E-04  4965   0.126E-01
   1 F= -.12572154E+04 E0= -.12572154E+04  d E =-.243502E-47

  FREE ENERGIE OF THE ION-ELECTRON SYSTEM (eV)
  ---------------------------------------------------
  free  energy   TOTEN  =     -1257.21538978 eV

  energy  without entropy=    -1257.21538978  energy(sigma->0) =    -1257.21538978

 dipolmoment           0.000000      0.000000      0.008759 electrons x Angstroem

 POSITION                                       TOTAL-FORCE (eV/Angst)
 -----------------------------------------------------------------------------------
      5.50703      5.94403     27.57146        -0.029399     -0.146767      0.049480
      5.52994      4.94962     28.16832         0.008519     -0.102291      0.046223
      5.47888      0.35036     26.98597         0.004613      0.232381     -0.103116
      4.03388      0.50751      8.95123         0.116469     -0.088237     -0.005478
      1.38623      0.50751      8.95123        -0.116418     -0.088153     -0.006165
      4.04551      3.27712      9.24865         0.043308      0.109947      0.031465
      1.37459      3.27712      9.24865        -0.043125      0.109816      0.031417
      2.71005      1.03597     11.51872        -0.000001     -0.003625      0.091808
      0.00000      5.74179     11.46335         0.000063      0.002847      0.090158
      4.05146      3.41726     12.55480        -0.015727      0.011080      0.077682
      1.36865      3.41726     12.55480         0.015766      0.011132      0.077873
      0.00000      1.08291     13.68768         0.000089     -0.012924      0.120446
      2.71006      5.72922     13.65660        -0.000053      0.004417      0.122557
      1.37583      3.44150     15.86772         0.001101      0.009091      0.009287
      4.04428      3.44150     15.86772        -0.001459      0.009459      0.009393
      1.34051      0.19376     16.05395         0.007268     -0.013387      0.002805
      4.07960      0.19376     16.05395        -0.008137     -0.013825      0.001386
      1.36954      5.00685     18.18782        -0.007427      0.015063     -0.002863
      4.05057      5.00685     18.18782         0.006132      0.014954     -0.003406
      1.33422      1.75912     18.37405        -0.000996     -0.012592     -0.011314
      4.08588      1.75912     18.37405         0.000663     -0.012996     -0.012885
      0.00000      6.06458     20.58517         0.000370      0.011970     -0.109962
      2.71005      4.11771     20.55409        -0.000556      0.018909     -0.087913
      1.34457      1.78746     21.69714        -0.001070     -0.006818     -0.077750
      4.08053      1.79049     21.68934         0.006507     -0.022879     -0.071113
      2.71608      6.05426     22.78844         0.006188      0.002687     -0.082518
      0.01012      4.17504     22.73345        -0.009359     -0.002736     -0.089987
      4.07850      1.90360     24.95456        -0.149287     -0.175334     -0.066761
      1.32726      1.95676     25.03380         0.065916     -0.063623     -0.052070
      4.08714      4.63802     25.41157        -0.129230      0.093643      0.000624
      1.32891      4.73668     25.32126         0.092289      0.090907     -0.042667
      9.45399      0.50751      8.95123         0.116678     -0.088367     -0.006159
      6.80634      0.50751      8.95123        -0.116518     -0.088398     -0.005525
      9.46562      3.27712      9.24865         0.043490      0.110117      0.031463
      6.79471      3.27712      9.24865        -0.043373      0.110124      0.031630
      8.13017      1.03597     11.51872         0.000069     -0.003582      0.091829
      5.42011      5.74179     11.46335         0.000112      0.002946      0.089835
      9.47158      3.41726     12.55480        -0.015732      0.011120      0.077857
      6.78876      3.41726     12.55480         0.015824      0.011154      0.077709
      5.42011      1.08291     13.68768         0.000043     -0.012959      0.119709
      8.13017      5.72922     13.65660         0.000135      0.004405      0.122510
      6.79595      3.44150     15.86772         0.001463      0.009480      0.009535
      9.46440      3.44150     15.86772        -0.001016      0.009097      0.009247
      6.76062      0.19376     16.05395         0.007978     -0.013700      0.001658
      9.49971      0.19376     16.05395        -0.006945     -0.013285      0.002855
      6.78966      5.00685     18.18782        -0.005851      0.014714     -0.003153
      9.47068      5.00685     18.18782         0.007907      0.014191     -0.003088
      6.75433      1.75912     18.37405        -0.001522     -0.012592     -0.014249
      9.50600      1.75912     18.37405         0.001609     -0.012590     -0.011989
      5.42011      6.06458     20.58517        -0.001392      0.004684     -0.119678
      8.13017      4.11771     20.55409         0.001514      0.019259     -0.098942
      6.76448      1.78687     21.68564        -0.017272     -0.012486     -0.063993
      9.50142      1.79024     21.69714        -0.008508     -0.009788     -0.076489
      8.13396      6.05246     22.78424        -0.011703      0.016524     -0.074903
      5.42222      4.18161     22.73344        -0.003785     -0.045476     -0.019107
      9.51834      1.95833     25.02685        -0.105900     -0.081362     -0.058620
      6.75988      1.91256     24.93695         0.136179     -0.161368     -0.063065
      9.51955      4.74322     25.31014        -0.101492      0.072496     -0.037895
      6.74015      4.64360     25.39407         0.162360      0.117060     -0.008891
      0.00000      1.71680     11.17667         0.000063     -0.041515     -0.260428
      2.71006      5.08716     11.04625        -0.000032     -0.004407     -0.153388
      2.71006      1.70196     14.02470         0.000324      0.019671      0.059008
      0.00000      5.09037     14.04276         0.000020      0.022893     -0.314951
      2.71006      0.11025     20.19901         0.007856     -0.009328      0.356035
      0.00000      3.49865     20.21707         0.009459     -0.008753      0.014956
      0.00094      0.12546     23.20416         0.003950      0.020779      0.176741
      2.71635      3.49268     23.08064        -0.034528      0.011648      0.224514
      5.42011      1.71680     11.17667         0.000080     -0.041503     -0.260347
      8.13017      5.08716     11.04625         0.000059     -0.004418     -0.153367
      8.13017      1.70196     14.02470        -0.000247      0.019740      0.059063
      5.42011      5.09037     14.04276         0.000039      0.023205     -0.314446
      8.13017      0.11025     20.19901         0.002537     -0.005029      0.348256
      5.42011      3.49865     20.21707         0.000681     -0.008399     -0.014946
      5.41901      0.11700     23.20545         0.008765      0.057439      0.099664
      8.12493      3.49629     23.07658         0.043103     -0.012366      0.238566
      2.71005      1.89508      8.99809         0.000332     -0.039559      0.015408
      2.71006      4.23220     17.03881         0.001208     -0.008384      0.012024
      0.00000      0.96842     17.20296        -0.000672      0.005247     -0.008524
      0.00189      3.35073     25.27412         0.025408     -0.016960     -0.024953
      8.13017      1.89508      8.99809        -0.000336     -0.039665      0.015662
      8.13017      4.23220     17.03881        -0.001107     -0.008309      0.011829
      5.42011      0.96842     17.20296         0.000813      0.007150     -0.004786
      5.41583      3.25918     25.28559         0.014855      0.107290     -0.058316
 -----------------------------------------------------------------------------------
    total drift:                               -0.003301     -0.028632     -0.071827
```

For CO₂ alone:

```
  FREE ENERGIE OF THE ION-ELECTRON SYSTEM (eV)
  ---------------------------------------------------
  free  energy   TOTEN  =       -25.19075556 eV

  energy  without entropy=      -25.19075556  energy(sigma->0) =      -25.19075556
```

So E = −1257.2154 − (−1231.7408) − (−25.1908) = −0.284 eV, against PET-MAD's −0.398. The largest force on the molecule's atoms is 0.25 eV/Å.

### Result

| Molecule | PET-MAD (eV) | DFT at that geometry, where checked (eV) | Closest contacts (Å) |
| --- | --- | --- | --- |
| H₂O, split | −0.77 | −0.73 | H–F 1.06, O–Au 1.96 |
| H₂O | −0.58 | −0.52 | H–F 1.92, O–F 2.75 |
| NH₃ | −0.42 | −0.35 | H–F 2.37, N–Au 2.86 |
| CO₂ | −0.40 | −0.28 | C–F 2.82, O–F 2.88 |
| CO | −0.26 |  | C–F 3.02, O–F 3.08 |

DFT differs from PET-MAD by +0.04, +0.06, +0.07 and +0.11 eV. The largest in size, 0.11 eV, is taken as PET-MAD's error bar for the molecules that were checked.

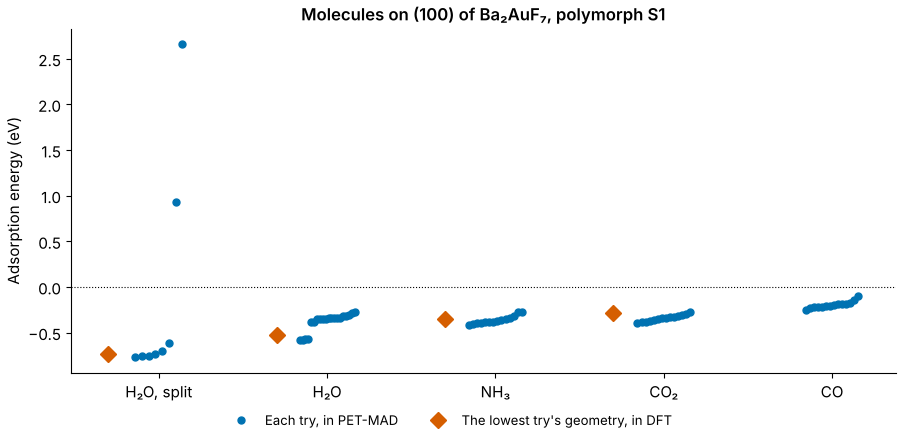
The adsorption energy at the end of each try that counts. Below zero the molecule is bound.

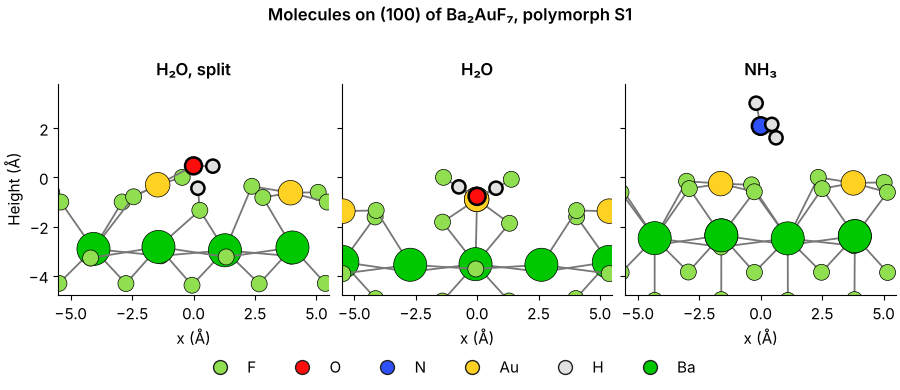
The geometries of the most strongly bound molecules in PET-MAD, seen along y, with a slice of the slab 7.2 Å deep. The molecule's atoms have heavy outlines and are drawn in front, and heights are from the face's outermost atom, which can lie outside the slice.

### Limits

These are static energies at 0 K for one molecule in each cell, with no zero-point energy or entropy. No barrier to splitting was calculated, and a search from random starts can miss the lowest site. Molecules with a spin, such as O₂, were left out, as PET-MAD has none. CO₂ was only started straight, and its lowest try stayed nearly so. Bent and bonded to the face, it might bind far more strongly. Under H₂O, split, an atom of the face moves 1.2 Å. Under H₂O an atom of the face moves 1.6 Å. Spin–orbit coupling is left out, though it is strong in Au.

## Optical transitions of the defects in polymorph S1 of Ba₂AuF₇

Light moves an electron faster than the atoms can follow. So a defect absorbs at its level's distance from a band plus the energy by which its new charge then relaxes, and emits at that distance less the relaxation of its old one. Each of those relaxation energies needs one charge calculated with the atoms where the other charge had left them.

The supercell of 80 atoms, the settings of VASP's r²SCAN+rVV10, the formation energy and the crystal's chemical potentials are those of the native point defects. There the perfect cell's energy was −1222.3607 eV, and HSE06's band edges gave E_v = −1.719 eV and a gap of 3.51 eV.

In such a cell the atoms screen the old charge q′, and only the electrons screen the new one, q. A unit charge's images cost 0.7129 eV with the electronic permittivity (as DFT gave it for the dielectric response, with principal values of 2.40, 2.69 and 2.80) and 0.2664 eV with the static one, so the relaxed atoms hold a charge p = −q′(1 − 0.2664/0.7129). After Gake, Kumagai, Freysoldt and Oba, the correction is then the old charge's own, less 0.7129(q′ + p)², plus 0.7129(q + p)², less (q + p)C + (q − q′)C′. C is the constant by which the sudden change of potential at the far atoms differs from a point charge's, and C′ is the old charge's such constant, from its table. That point charge is put on the atom with the largest share of the orbital, if that is over a quarter, and otherwise on the defect. A transition's error bar has those two constants' scatter and the two states' change with k. Levels in the gap were taken with common defects first. The list needn't be complete, and some of its defects may be rare.

### The F vacancy (+1/0)

Among the native defects, the two relaxed states gave these values.

| State | E_defect − E_perfect (eV) | Far atoms' constant (V) | E_corr (eV) | E_f against the pure elements, at E_F = 0 (eV) |
|---|---|---|---|---|
| F vacancy at +1 | 4.311 | 0.046 | 0.220 | −0.04 |
| F vacancy at 0 | 5.597 | 0.000 | 0.000 | 2.74 |

At charge +1, with the atoms of charge 0, VASP ended with these iterations and levels, in eV.

```
       N       E                     dE             d eps       ncg     rms          rms(c)
...
DAV:   4    -0.121739516869E+04    0.27835E-01   -0.16918E-01   712   0.109E+00    0.174E+00
DAV:   5    -0.121737998561E+04    0.15183E-01   -0.64968E-02   728   0.754E-01    0.110E+00
DAV:   6    -0.121737410922E+04    0.58764E-02   -0.20023E-02   688   0.470E-01    0.547E-01
DAV:   7    -0.121737301444E+04    0.10948E-02   -0.33720E-03   736   0.172E-01    0.305E-01
DAV:   8    -0.121737244880E+04    0.56564E-03   -0.10958E-03   640   0.155E-01    0.111E-01
DAV:   9    -0.121737236556E+04    0.83238E-04   -0.11482E-03   600   0.906E-02
   1 F= -.12173724E+04 E0= -.12173724E+04  d E =-.361386E-28

  free  energy   TOTEN  =     -1217.37236556 eV
  energy  without entropy=    -1217.37236556  energy(sigma->0) =    -1217.37236556

 k-point     1 :       0.2300    0.2700   -0.2500
  band No.  band energies     occupation
    311      -1.1730      2.00000
    312      -1.0823      2.00000
    313      -1.0580      2.00000
    314      -0.9776      2.00000
    315      -0.9273      2.00000
    316      -0.5665      2.00000
    317      -0.2469      0.00000
    318       1.1646      0.00000
    319       1.2119      0.00000
    320       1.2536      0.00000
    321       1.3340      0.00000
    322       1.4055      0.00000
```

Its potentials at the atoms were these, and are compared with those of the old charge's relaxed cell. Its atoms are F 1 to 55, Ba 56 to 71 and Au 72 to 79.

```
       1 -80.4697       2 -80.8223       3 -80.8534       4 -80.7604       5 -83.3474
       6 -83.6120       7 -83.5359       8 -83.2163       9 -83.6210      10 -83.3082
      11 -80.7695      12 -83.1354      13 -83.2586      14 -80.6065      15 -80.3218
      16 -80.6030      17 -80.4903      18 -80.5931      19 -83.2239      20 -83.1600
      21 -83.0715      22 -83.0681      23 -83.1531      24 -83.3160      25 -80.2839
      26 -83.0707      27 -82.9638      28 -80.5247      29 -80.6205      30 -80.7884
      31 -80.6028      32 -80.4683      33 -83.2276      34 -83.3574      35 -83.1067
      36 -83.1922      37 -83.2566      38 -83.3483      39 -80.6682      40 -83.5331
      41 -83.0904      42 -80.5346      43 -80.3557      44 -80.5101      45 -80.5702
      46 -80.4829      47 -83.2631      48 -83.1229      49 -82.9323      50 -83.1129
      51 -83.1325      52 -83.1644      53 -80.2475      54 -83.0115      55 -83.1153
      56 -41.1892      57 -41.4918      58 -41.0806      59 -41.3101      60 -41.3397
      61 -41.0364      62 -41.1757      63 -41.0478      64 -41.1302      65 -41.2128
      66 -40.9852      67 -41.4661      68 -41.1654      69 -41.0030      70 -41.3919
      71 -40.9482      72 -79.4722      73 -79.9257      74 -79.4046      75 -79.3571
      76 -79.4718      77 -79.4660      78 -79.3469      79 -79.3120
```

Here p = 0.000, and C = 0.138 V with a scatter of 0.115 V, so the correction is 0.000 − 0.7129 × (0.000)² + 0.7129 × (1.000)² − (1.000)(0.138) − (+1)(0.000) = +0.575 eV. Charge +1 then relaxes by (−1217.3724 + (0.575)) − (−1218.0493 + (0.220)) = 1.03 eV.

At charge 0, with the atoms of charge +1, VASP ended with these iterations and levels, in eV.

```
       N       E                     dE             d eps       ncg     rms          rms(c)
DAV:   1    -0.121662453103E+04   -0.12166E+04   -0.95599E-03   915   0.920E-02    0.450E+00
DAV:   2    -0.121662351467E+04    0.10164E-02   -0.98058E-04   750   0.637E-02    0.389E+00
DAV:   3    -0.121662315020E+04    0.36447E-03   -0.84749E-04   750   0.352E-02
   1 F= -.12166232E+04 E0= -.12166149E+04  d E =-.165589E-01  mag=    -0.5539

  free  energy   TOTEN  =     -1216.62315020 eV
  energy  without entropy=    -1216.60659127  energy(sigma->0) =    -1216.61487074

 spin component 1
 k-point     1 :       0.2300    0.2700   -0.2500
  band No.  band energies     occupation
    311      -1.2781      1.00000
    312      -1.2657      1.00000
    313      -1.2275      1.00000
    314      -1.2139      1.00000
    315      -1.2000      1.00000
    316      -0.8817      1.00000
    317       1.5579      0.17016
    318       1.7236      0.00000
    319       1.7522      0.00000
    320       1.7586      0.00000
    321       1.7609      0.00000
    322       1.9200      0.00000
 spin component 2
 k-point     1 :       0.2300    0.2700   -0.2500
  band No.  band energies     occupation
    312      -1.2717      1.00000
    313      -1.2375      1.00000
    314      -1.2177      1.00000
    315      -1.2024      1.00000
    316      -0.8819      1.00000
    317       1.5456      0.46501
    318       1.5548      0.23082
    319       1.5600      0.13401
    320       1.7241      0.00000
    321       1.7416      0.00000
    322       1.7511      0.00000
    323       1.7583      0.00000
```

Its potentials at the atoms were these, and are compared with those of the old charge's relaxed cell. Its atoms are F 1 to 55, Ba 56 to 71 and Au 72 to 79.

```
       1 -80.6841       2 -80.8996       3 -80.8911       4 -80.7469       5 -83.0587
       6 -83.0412       7 -82.8342       8 -82.7994       9 -83.0783      10 -83.0198
      11 -80.9553      12 -82.8240      13 -82.8420      14 -80.8257      15 -80.6660
      16 -80.8433      17 -80.7705      18 -80.8396      19 -82.9984      20 -83.0217
      21 -82.9037      22 -82.8568      23 -83.0182      24 -83.0141      25 -80.5558
      26 -82.9352      27 -82.8005      28 -80.7555      29 -80.9037      30 -80.8176
      31 -80.8139      32 -80.6880      33 -83.0023      34 -83.0429      35 -82.7996
      36 -82.8601      37 -82.9749      38 -83.0674      39 -80.9334      40 -82.8456
      41 -82.7841      42 -80.7504      43 -80.6627      44 -80.7704      45 -80.8391
      46 -80.7454      47 -83.0079      48 -83.0231      49 -82.7929      50 -82.9260
      51 -82.9957      52 -83.0208      53 -80.5596      54 -82.8535      55 -82.8950
      56 -41.2600      57 -41.5331      58 -41.2656      59 -41.3867      60 -41.5395
      61 -41.2987      62 -41.4152      63 -41.2848      64 -41.2106      65 -41.3933
      66 -41.2086      67 -41.5312      68 -41.3801      69 -41.2330      70 -41.4967
      71 -41.2462      72 -78.9257      73 -78.9127      74 -78.9875      75 -78.9874
      76 -78.9387      77 -78.9508      78 -78.9896      79 -78.9909
```

Here p = −0.626, and C = −0.297 V with a scatter of 0.242 V, so the correction is 0.220 − 0.7129 × (0.374)² + 0.7129 × (−0.626)² − (−0.626)(−0.297) − (−1)(0.046) = +0.261 eV. Charge 0 then relaxes by (−1216.6149 + (0.261)) − (−1216.7636 + (0.000)) = 0.41 eV.

The level is the difference of the two formation energies, 2.74 − (−0.04) = 2.78 eV above the valence band. At charge 0 the electron is on a host Au 4.7 Å away. A sudden run had partly filled orbitals, so its energies are doubtful, and there is no band shape.

| The carrier comes from or goes to the | Zero-phonon line (eV) | Absorption (eV) | Emission (eV) | Width at 300 K (eV) |
|---|---|---|---|---|
| conduction band | 3.51 − 2.78 = 0.73 | 0.73 + 1.03 = 1.76 ± 0.12 | 0.73 − 0.41 = 0.32 ± 0.17 |  |
| valence band | 2.78 | 2.78 + 0.41 = 3.19 ± 0.17 | 2.78 − 1.03 = 1.75 ± 0.12 |  |

### The F interstitial (0/−1)

Among the native defects, the two relaxed states gave these values.

| State | E_defect − E_perfect (eV) | Far atoms' constant (V) | E_corr (eV) | E_f against the pure elements, at E_F = 0 (eV) |
|---|---|---|---|---|
| F interstitial at 0 | −2.636 | 0.000 | 0.000 | 0.22 |
| F interstitial at −1 | −2.594 | −0.065 | 0.202 | 2.18 |

At charge 0, with the atoms of charge −1, VASP ended with these iterations and levels, in eV.

```
       N       E                     dE             d eps       ncg     rms          rms(c)
...
DAV:   4    -0.122429395911E+04    0.18002E-02   -0.15585E-02  1245   0.148E-01    0.874E-01
DAV:   5    -0.122429605622E+04   -0.20971E-02   -0.79544E-03  1470   0.187E-01    0.280E-01
DAV:   6    -0.122429686612E+04   -0.80990E-03   -0.10729E-03  1005   0.488E-02    0.479E-01
DAV:   7    -0.122429629247E+04    0.57365E-03   -0.78926E-04   810   0.391E-02    0.262E-01
DAV:   8    -0.122429660654E+04   -0.31407E-03   -0.34493E-03  1035   0.618E-02    0.264E-01
DAV:   9    -0.122429676819E+04   -0.16166E-03   -0.27003E-04   870   0.390E-02
   1 F= -.12242968E+04 E0= -.12242914E+04  d E =-.107459E-01  mag=     1.0000

  free  energy   TOTEN  =     -1224.29676819 eV
  energy  without entropy=    -1224.28602225  energy(sigma->0) =    -1224.29139522

 spin component 1
 k-point     1 :       0.2300    0.2700   -0.2500
  band No.  band energies     occupation
    319      -1.2279      1.00000
    320      -1.2046      1.00000
    321      -1.1686      1.00000
    322      -1.1535      1.00000
    323      -1.0956      1.00000
    324      -1.0567      1.00000
    325       1.3138      0.00000
    326       1.4017      0.00000
    327       1.4061      0.00000
    328       1.4406      0.00000
    329       1.6052      0.00000
    330       1.6168      0.00000
 spin component 2
 k-point     1 :       0.2300    0.2700   -0.2500
  band No.  band energies     occupation
    318      -1.1788      1.00000
    319      -1.1423      1.00000
    320      -1.1317      1.00000
    321      -1.0281      1.00000
    322      -0.9641      0.99983
    323      -0.9179      0.62382
    324      -0.9090      0.37636
    325       1.3481      0.00000
    326       1.4025      0.00000
    327       1.4080      0.00000
    328       1.4452      0.00000
    329       1.6058      0.00000
```

Its potentials at the atoms were these, and are compared with those of the old charge's relaxed cell. Its atoms are F 1 to 57, Ba 58 to 73 and Au 74 to 81.

```
       1 -80.6941       2 -80.9393       3 -81.6430       4 -80.5689       5 -80.5395
       6 -82.9760       7 -83.2350       8 -83.0663       9 -83.0462      10 -83.2100
      11 -82.9780      12 -80.9547      13 -83.0108      14 -82.9213      15 -80.5727
      16 -80.8310      17 -80.5899      18 -80.6052      19 -80.5742      20 -83.1641
      21 -83.1288      22 -82.9062      23 -82.9050      24 -83.1335      25 -83.1465
      26 -80.8144      27 -82.8612      28 -83.0234      29 -80.5395      30 -80.7666
      31 -80.3389      32 -80.6359      33 -80.5479      34 -83.0685      35 -83.1447
      36 -82.9443      37 -82.9314      38 -83.1620      39 -83.0751      40 -80.7371
      41 -83.0149      42 -83.0533      43 -80.5526      44 -80.8774      45 -80.5530
      46 -80.7451      47 -80.6109      48 -83.2607      49 -83.0707      50 -82.9459
      51 -83.1785      52 -83.0811      53 -83.2622      54 -80.8723      55 -82.9814
      56 -83.0880      57 -81.8870      58 -41.2566      59 -41.3410      60 -41.1650
      61 -41.1758      62 -41.2294      63 -41.0988      64 -40.9812      65 -41.0429
      66 -41.0584      67 -41.3956      68 -41.1746      69 -41.0868      70 -41.0866
      71 -41.1288      72 -41.2052      73 -41.0877      74 -79.4583      75 -79.3864
      76 -79.3038      77 -79.2307      78 -79.2258      79 -79.3154      80 -79.3876
      81 -79.1995
```

Here p = 0.626, and C = 0.177 V with a scatter of 0.170 V, so the correction is 0.202 − 0.7129 × (−0.374)² + 0.7129 × (0.626)² − (0.626)(0.177) − (+1)(−0.065) = +0.335 eV. Charge 0 then relaxes by (−1224.2914 + (0.335)) − (−1224.9966 + (0.000)) = 1.04 eV.

At charge −1, with the atoms of charge 0, VASP ended with these iterations and levels, in eV.

```
       N       E                     dE             d eps       ncg     rms          rms(c)
DAV:   1    -0.122382201922E+04   -0.12238E+04   -0.69045E-02   712   0.268E-01    0.638E+00
DAV:   2    -0.122381251163E+04    0.95076E-02   -0.24065E-02   400   0.147E-01    0.185E+00
DAV:   3    -0.122381395505E+04   -0.14434E-02   -0.21126E-02   408   0.113E-01    0.181E+00
DAV:   4    -0.122381398580E+04   -0.30744E-04   -0.93164E-04   392   0.617E-02
   1 F= -.12238140E+04 E0= -.12238125E+04  d E =-.289681E-02

  free  energy   TOTEN  =     -1223.81398580 eV
  energy  without entropy=    -1223.81108898  energy(sigma->0) =    -1223.81253739

 k-point     1 :       0.2300    0.2700   -0.2500
  band No.  band energies     occupation
    319      -0.9430      2.00000
    320      -0.8875      2.00000
    321      -0.6878      2.00000
    322      -0.5471      2.00000
    323      -0.2446      2.00000
    324       1.3425      1.95923
    325       1.4017      0.03198
    326       1.4088      0.00822
    327       1.4201      0.00057
    328       1.4452      0.00000
    329       1.5962      0.00000
    330       1.6070      0.00000
```

Its potentials at the atoms were these, and are compared with those of the old charge's relaxed cell. Its atoms are F 1 to 57, Ba 58 to 73 and Au 74 to 81.

```
       1 -80.6951       2 -80.3256       3 -80.1279       4 -80.6764       5 -80.4974
       6 -82.5685       7 -83.3101       8 -82.8876       9 -82.7567      10 -83.2656
      11 -82.5643      12 -80.3017      13 -82.8572      14 -83.1151      15 -80.4671
      16 -80.6752      17 -80.7731      18 -80.7647      19 -80.6877      20 -83.2659
      21 -83.1551      22 -82.9270      23 -83.0067      24 -83.2084      25 -83.2494
      26 -80.6429      27 -82.9182      28 -83.0782      29 -80.7769      30 -80.6033
      31 -80.6407      32 -80.8051      33 -80.5068      34 -83.2588      35 -83.2479
      36 -83.0775      37 -83.1227      38 -83.2929      39 -83.2539      40 -80.6288
      41 -83.1196      42 -82.7705      43 -80.4576      44 -80.6661      45 -80.8154
      46 -80.2324      47 -80.6913      48 -83.2874      49 -83.1855      50 -83.0496
      51 -83.1244      52 -83.1187      53 -83.2957      54 -80.6970      55 -83.0624
      56 -83.0602      57 -79.8483      58 -41.0270      59 -40.9831      60 -41.3120
      61 -41.2780      62 -41.0429      63 -41.3285      64 -41.2187      65 -41.1084
      66 -41.2729      67 -41.0038      68 -41.3033      69 -41.2907      70 -41.3238
      71 -41.3147      72 -40.9461      73 -41.1779      74 -78.7769      75 -79.3779
      76 -79.2429      77 -79.1835      78 -79.3695      79 -79.3618      80 -79.3019
      81 -79.1829
```

Here p = 0.000, and C = −0.171 V with a scatter of 0.140 V, so the correction is 0.000 − 0.7129 × (0.000)² + 0.7129 × (−1.000)² − (−1.000)(−0.171) − (−1)(0.000) = +0.542 eV. Charge −1 then relaxes by (−1223.8125 + (0.542)) − (−1224.9551 + (0.202)) = 1.48 eV.

The level is the difference of the two formation energies, 2.18 − (0.22) = 1.96 eV above the valence band. A sudden run had partly filled orbitals, so its energies are doubtful, and there is no band shape.

| The carrier comes from or goes to the | Zero-phonon line (eV) | Absorption (eV) | Emission (eV) | Width at 300 K (eV) |
|---|---|---|---|---|
| conduction band | 3.51 − 1.96 = 1.55 | 1.55 + 1.04 = 2.59 ± 0.14 | 1.55 − 1.48 = 0.07 ± 0.15 |  |
| valence band | 1.96 | 1.96 + 1.48 = 3.45 ± 0.15 | 1.96 − 1.04 = 0.92 ± 0.14 |  |

### The F interstitial (+1/0)

Among the native defects, the two relaxed states gave these values.

| State | E_defect − E_perfect (eV) | Far atoms' constant (V) | E_corr (eV) | E_f against the pure elements, at E_F = 0 (eV) |
|---|---|---|---|---|
| F interstitial at +1 | −1.822 | 0.108 | 0.158 | −0.53 |
| F interstitial at 0 | −2.636 | 0.000 | 0.000 | 0.22 |

At charge +1, with the atoms of charge 0, VASP ended with these iterations and levels, in eV.

```
       N       E                     dE             d eps       ncg     rms          rms(c)
...
DAV:   3    -0.122404708719E+04   -0.10659E-03   -0.25127E-04   900   0.373E-02    0.178E-01
DAV:   4    -0.122404749781E+04   -0.41062E-03   -0.74082E-03   945   0.734E-02    0.660E-01
DAV:   5    -0.122404641414E+04    0.10837E-02   -0.22786E-03  1080   0.818E-02    0.286E-01
DAV:   6    -0.122404676496E+04   -0.35082E-03   -0.89907E-04   855   0.272E-02    0.593E-02
DAV:   7    -0.122404705619E+04   -0.29123E-03   -0.34905E-04   840   0.226E-02    0.144E-01
DAV:   8    -0.122404703192E+04    0.24271E-04   -0.45974E-04   780   0.292E-02
   1 F= -.12240470E+04 E0= -.12240455E+04  d E =-.314837E-02  mag=     2.0000

  free  energy   TOTEN  =     -1224.04703192 eV
  energy  without entropy=    -1224.04388355  energy(sigma->0) =    -1224.04545773

 spin component 1
 k-point     1 :       0.2300    0.2700   -0.2500
  band No.  band energies     occupation
    319      -1.3616      1.00000
    320      -1.3363      1.00000
    321      -1.3117      1.00000
    322      -1.2809      1.00000
    323      -1.2538      1.00000
    324      -1.2351      1.00000
    325       1.4686      0.00000
    326       1.5035      0.00000
    327       1.5256      0.00000
    328       1.5666      0.00000
    329       1.6727      0.00000
    330       1.7086      0.00000
 spin component 2
 k-point     1 :       0.2300    0.2700   -0.2500
  band No.  band energies     occupation
    317      -1.2965      1.00000
    318      -1.2929      1.00000
    319      -1.2649      1.00000
    320      -1.2439      1.00000
    321      -1.2194      1.00000
    322      -1.1779      0.94496
    323      -1.1327      0.05504
    324       0.4381      0.00000
    325       1.4706      0.00000
    326       1.5273      0.00000
    327       1.5341      0.00000
    328       1.5687      0.00000
```

Its potentials at the atoms were these, and are compared with those of the old charge's relaxed cell. Its atoms are F 1 to 57, Ba 58 to 73 and Au 74 to 81.

```
       1 -80.6776       2 -81.2614       3 -82.4061       4 -80.6874       5 -80.6484
       6 -82.8718       7 -83.1729       8 -82.8793       9 -82.8741      10 -83.1436
      11 -82.8796      12 -81.2836      13 -82.8096      14 -82.8773      15 -80.6617
      16 -81.2428      17 -80.7134      18 -80.7314      19 -80.6558      20 -83.1125
      21 -83.0255      22 -82.7869      23 -82.8867      24 -83.0219      25 -83.1020
      26 -81.2402      27 -82.7815      28 -82.9528      29 -80.6663      30 -81.2292
      31 -80.6688      32 -80.6967      33 -80.6449      34 -83.0646      35 -83.0541
      36 -82.8819      37 -82.8755      38 -83.0896      39 -83.0611      40 -81.2066
      41 -82.9545      42 -82.8714      43 -80.6520      44 -81.2337      45 -80.6983
      46 -80.7105      47 -80.6835      48 -83.1660      49 -83.0076      50 -82.8668
      51 -83.0449      52 -83.0169      53 -83.1791      54 -81.2329      55 -82.8652
      56 -82.9783      57 -82.6124      58 -41.2616      59 -41.2683      60 -41.1860
      61 -41.2203      62 -41.1840      63 -41.1652      64 -41.1366      65 -41.0921
      66 -41.1729      67 -41.2989      68 -41.1610      69 -41.1698      70 -41.1678
      71 -41.1748      72 -41.2400      73 -41.1367      74 -79.3066      75 -79.2580
      76 -79.2288      77 -79.0940      78 -79.1839      79 -79.1918      80 -79.2822
      81 -79.0942
```

Here p = 0.000, and C = 0.307 V with a scatter of 0.283 V, so the correction is 0.000 − 0.7129 × (0.000)² + 0.7129 × (1.000)² − (1.000)(0.307) − (+1)(0.000) = +0.406 eV. Charge +1 then relaxes by (−1224.0455 + (0.406)) − (−1224.1828 + (0.158)) = 0.39 eV. At these atoms the hole is spread widely enough to count as a band's, so the defect's own relaxation energy may be larger than this.

At charge 0, with the atoms of charge +1, VASP ended with these iterations and levels, in eV.

```
       N       E                     dE             d eps       ncg     rms          rms(c)
DAV:   1    -0.122481801680E+04   -0.12248E+04   -0.53487E-04  1140   0.395E-02    0.435E-02
DAV:   2    -0.122481801952E+04   -0.27184E-05   -0.46752E-05   810   0.127E-02    0.314E-02
DAV:   3    -0.122481801419E+04    0.53364E-05   -0.14135E-05   780   0.104E-02    0.205E-02
DAV:   4    -0.122481800930E+04    0.48823E-05   -0.11268E-05   780   0.143E-02
   1 F= -.12248180E+04 E0= -.12248180E+04  d E =-.277599E-35  mag=     1.0000

  free  energy   TOTEN  =     -1224.81800930 eV
  energy  without entropy=    -1224.81800930  energy(sigma->0) =    -1224.81800930

 spin component 1
 k-point     1 :       0.2300    0.2700   -0.2500
  band No.  band energies     occupation
    319      -0.8991      1.00000
    320      -0.8293      1.00000
    321      -0.8234      1.00000
    322      -0.7663      1.00000
    323      -0.3864      1.00000
    324      -0.2915      1.00000
    325       1.2096      0.00000
    326       1.2586      0.00000
    327       1.2651      0.00000
    328       1.3232      0.00000
    329       1.4120      0.00000
    330       1.4539      0.00000
 spin component 2
 k-point     1 :       0.2300    0.2700   -0.2500
  band No.  band energies     occupation
    318      -0.8978      1.00000
    319      -0.8283      1.00000
    320      -0.8218      1.00000
    321      -0.7665      1.00000
    322      -0.3861      1.00000
    323      -0.2910      1.00000
    324       0.3756      0.00000
    325       1.2105      0.00000
    326       1.2663      0.00000
    327       1.2864      0.00000
    328       1.3244      0.00000
    329       1.4121      0.00000
```

Its potentials at the atoms were these, and are compared with those of the old charge's relaxed cell. Its atoms are F 1 to 57, Ba 58 to 73 and Au 74 to 81.

```
       1 -80.4814       2 -80.0424       3 -82.4147       4 -80.4659       5 -80.4793
       6 -83.0957       7 -83.3922       8 -83.1527       9 -83.1327      10 -83.3606
      11 -83.0957      12 -79.9676      13 -83.0936      14 -83.1463      15 -80.4383
      16 -80.0903      17 -80.5423      18 -80.5603      19 -80.4747      20 -83.3288
      21 -83.2163      22 -83.0629      23 -83.1483      24 -83.2379      25 -83.3095
      26 -80.0249      27 -83.0519      28 -83.2299      29 -80.4993      30 -80.2069
      31 -80.5534      32 -80.5903      33 -80.4862      34 -83.3021      35 -83.3004
      36 -83.1769      37 -83.1498      38 -83.3303      39 -83.2943      40 -80.2868
      41 -83.2378      42 -83.1364      43 -80.4016      44 -80.2905      45 -80.5884
      46 -80.6243      47 -80.4743      48 -83.4046      49 -83.2362      50 -83.1201
      51 -83.3378      52 -83.2207      53 -83.4215      54 -80.3514      55 -83.1295
      56 -83.2582      57 -82.6357      58 -41.2546      59 -41.1934      60 -41.0322
      61 -41.0833      62 -41.0060      63 -41.1112      64 -41.0610      65 -41.0124
      66 -41.0530      67 -41.1979      68 -41.1209      69 -41.0776      70 -41.1054
      71 -41.0860      72 -41.1197      73 -41.0726      74 -79.5294      75 -79.5304
      76 -79.4999      77 -79.3615      78 -79.4564      79 -79.4767      80 -79.5698
      81 -79.3583
```

Here p = −0.626, and C = −0.249 V with a scatter of 0.349 V, so the correction is 0.158 − 0.7129 × (0.374)² + 0.7129 × (−0.626)² − (−0.626)(−0.249) − (−1)(0.108) = +0.290 eV. Charge 0 then relaxes by (−1224.8180 + (0.290)) − (−1224.9966 + (0.000)) = 0.47 eV.

The level is the difference of the two formation energies, 0.22 − (−0.53) = 0.75 eV above the valence band. A carrier spread out at the other charge's atoms, so the marked energies may be only bounds, with no band shape.

| The carrier comes from or goes to the | Zero-phonon line (eV) | Absorption (eV) | Emission (eV) | Width at 300 K (eV) |
|---|---|---|---|---|
| conduction band | 3.51 − 0.75 = 2.76 | 2.76 + 0.39 = 3.15 ± 0.29 or more | 2.76 − 0.47 = 2.29 ± 0.30 |  |
| valence band | 0.75 | 0.75 + 0.47 = 1.22 ± 0.30 | 0.75 − 0.39 = 0.36 ± 0.29 or less |  |

### The Au-on-Ba antisite (+1/0)

Among the native defects, the two relaxed states gave these values.

| State | E_defect − E_perfect (eV) | Far atoms' constant (V) | E_corr (eV) | E_f against the pure elements, at E_F = 0 (eV) |
|---|---|---|---|---|
| Au-on-Ba antisite at +1 | −14.793 | 0.030 | 0.236 | 7.91 |
| Au-on-Ba antisite at 0 | −13.936 | 0.000 | 0.000 | 10.25 |

At charge +1, with the atoms of charge 0, VASP ended with these iterations and levels, in eV.

```
       N       E                     dE             d eps       ncg     rms          rms(c)
DAV:   1    -0.123588385822E+04   -0.12359E+04   -0.96122E-02   688   0.635E-01    0.107E+01
DAV:   2    -0.123584264470E+04    0.41214E-01   -0.16145E-02   584   0.312E-01    0.905E-01
DAV:   3    -0.123586021445E+04   -0.17570E-01   -0.11994E-02   592   0.250E-01    0.871E-01
DAV:   4    -0.123586016788E+04    0.46574E-04   -0.47053E-04   344   0.488E-02
   1 F= -.12358602E+04 E0= -.12358583E+04  d E =-.366575E-02

  free  energy   TOTEN  =     -1235.86016788 eV
  energy  without entropy=    -1235.85650213  energy(sigma->0) =    -1235.85833500

 k-point     1 :       0.2300    0.2700   -0.2500
  band No.  band energies     occupation
    315      -1.2178      2.00000
    316      -1.2018      2.00000
    317      -1.1814      2.00000
    318      -1.1586      2.00000
    319      -1.0779      2.00000
    320      -0.9663      1.94342
    321      -0.9124      0.05658
    322       1.4675      0.00000
    323       1.5066      0.00000
    324       1.6246      0.00000
    325       1.6435      0.00000
    326       1.6666      0.00000
```

Its potentials at the atoms were these, and are compared with those of the old charge's relaxed cell. Its atoms are F 1 to 56, Ba 57 to 71 and Au 72 to 80.

```
       1 -80.6931       2 -80.8105       3 -83.1226       4 -80.6314       5 -80.4516
       6 -83.0555       7 -82.8989       8 -82.5317       9 -82.9226      10 -82.9073
      11 -83.1528      12 -80.8856      13 -82.7175      14 -82.8544      15 -80.5133
      16 -80.8351      17 -80.5207      18 -80.5996      19 -80.4961      20 -83.0512
      21 -83.0936      22 -82.9636      23 -82.8082      24 -83.2114      25 -83.0380
      26 -80.7272      27 -82.8749      28 -82.7350      29 -80.7545      30 -80.7753
      31 -80.6168      32 -80.5876      33 -83.2037      34 -83.0551      35 -82.9238
      36 -82.9626      37 -82.9243      38 -83.0006      39 -83.0018      40 -80.7193
      41 -82.7123      42 -82.9743      43 -80.8285      44 -83.0245      45 -80.8191
      46 -80.9749      47 -80.4820      48 -82.7455      49 -83.1927      50 -82.8777
      51 -82.7862      52 -83.1208      53 -82.9015      54 -83.7047      55 -82.9159
      56 -82.8459      57 -41.0753      58 -41.1036      59 -41.0799      60 -41.0690
      61 -41.3632      62 -41.0535      63 -41.2727      64 -41.1051      65 -41.4268
      66 -41.5856      67 -41.1036      68 -41.0648      69 -41.3453      70 -41.4176
      71 -41.7181      72 -79.4167      73 -79.2401      74 -78.9849      75 -79.1371
      76 -79.2813      77 -79.1826      78 -79.1159      79 -79.0678      80 -79.2217
```

Here p = 0.000, and C = 0.098 V with a scatter of 0.109 V, so the correction is 0.000 − 0.7129 × (0.000)² + 0.7129 × (1.000)² − (1.000)(0.098) − (+1)(0.000) = +0.615 eV. Charge +1 then relaxes by (−1235.8583 + (0.615)) − (−1237.1537 + (0.236)) = 1.67 eV.

At charge 0, with the atoms of charge +1, VASP ended with these iterations and levels, in eV.

```
       N       E                     dE             d eps       ncg     rms          rms(c)
DAV:   1    -0.123567194908E+04   -0.12357E+04   -0.15217E-02   990   0.150E-01    0.463E+00
DAV:   2    -0.123567085561E+04    0.10935E-02   -0.12976E-03   840   0.697E-02    0.399E+00
DAV:   3    -0.123567045223E+04    0.40338E-03   -0.16777E-03   840   0.362E-02
   1 F= -.12356705E+04 E0= -.12356626E+04  d E =-.156262E-01  mag=     1.0000

  free  energy   TOTEN  =     -1235.67045223 eV
  energy  without entropy=    -1235.65482608  energy(sigma->0) =    -1235.66263916

 spin component 1
 k-point     1 :       0.2300    0.2700   -0.2500
  band No.  band energies     occupation
    316      -1.1529      1.00000
    317      -1.0833      1.00000
    318      -1.0099      1.00000
    319      -0.9131      1.00000
    320      -0.4906      1.00000
    321       1.6050      0.50016
    322       1.6130      0.28741
    323       1.6214      0.12325
    324       1.6241      0.08918
    325       1.6685      0.00000
    326       1.7982      0.00000
    327       1.8208      0.00000
 spin component 2
 k-point     1 :       0.2300    0.2700   -0.2500
  band No.  band energies     occupation
    315      -1.1676      1.00000
    316      -1.1433      1.00000
    317      -1.0767      1.00000
    318      -0.9989      1.00000
    319      -0.9124      1.00000
    320      -0.4532      1.00000
    321       1.7195      0.00000
    322       1.7309      0.00000
    323       1.8132      0.00000
    324       1.8442      0.00000
    325       1.9203      0.00000
    326       1.9247      0.00000
```

Its potentials at the atoms were these, and are compared with those of the old charge's relaxed cell. Its atoms are F 1 to 56, Ba 57 to 71 and Au 72 to 80.

```
       1 -80.7156       2 -80.5799       3 -82.4721       4 -80.8552       5 -80.3176
       6 -82.9063       7 -82.9966       8 -82.4542       9 -82.7767      10 -83.0152
      11 -83.0128      12 -80.7445      13 -82.4622      14 -82.7542      15 -80.5654
      16 -80.7159      17 -80.7691      18 -80.7942      19 -80.6720      20 -83.0677
      21 -82.9166      22 -82.8167      23 -82.8637      24 -83.0734      25 -83.0893
      26 -80.6964      27 -82.7276      28 -82.8784      29 -80.6634      30 -80.7142
      31 -80.8086      32 -80.7571      33 -82.7784      34 -83.0020      35 -82.9223
      36 -82.9330      37 -82.8346      38 -83.0245      39 -82.9284      40 -80.6714
      41 -82.7816      42 -82.8262      43 -80.8410      44 -82.5496      45 -80.7890
      46 -80.5515      47 -80.6517      48 -82.6744      49 -82.9961      50 -82.7361
      51 -82.8485      52 -82.8690      53 -82.7504      54 -82.9705      55 -82.7860
      56 -82.8618      57 -41.1012      58 -41.3067      59 -41.3095      60 -41.2343
      61 -41.3893      62 -41.3154      63 -41.2704      64 -41.2078      65 -41.4194
      66 -41.5074      67 -41.3493      68 -41.2533      69 -41.4343      70 -41.5025
      71 -41.6900      72 -78.4555      73 -78.8652      74 -78.9543      75 -79.0466
      76 -78.8694      77 -78.8865      78 -78.9492      79 -79.0628      80 -78.8190
```

Here p = −0.626, and C = −0.339 V with a scatter of 0.235 V, so the correction is 0.236 − 0.7129 × (0.374)² + 0.7129 × (−0.626)² − (−0.626)(−0.339) − (−1)(0.030) = +0.234 eV. Charge 0 then relaxes by (−1235.6626 + (0.234)) − (−1236.2971 + (0.000)) = 0.87 eV. At these atoms the electron is spread widely enough to count as a band's, so the defect's own relaxation energy may be larger than this.

The level is the difference of the two formation energies, 10.25 − (7.91) = 2.34 eV above the valence band. A carrier spread out at the other charge's atoms, so the marked energies may be only bounds, with no band shape.

| The carrier comes from or goes to the | Zero-phonon line (eV) | Absorption (eV) | Emission (eV) | Width at 300 K (eV) |
|---|---|---|---|---|
| conduction band | 3.51 − 2.34 = 1.17 | 1.17 + 1.67 = 2.85 ± 0.11 | 1.17 − 0.87 = 0.30 ± 0.21 or less |  |
| valence band | 2.34 | 2.34 + 0.87 = 3.21 ± 0.21 or more | 2.34 − 1.67 = 0.67 ± 0.11 |  |

### The Au-on-Ba antisite (0/−1)

Among the native defects, the two relaxed states gave these values.

| State | E_defect − E_perfect (eV) | Far atoms' constant (V) | E_corr (eV) | E_f against the pure elements, at E_F = 0 (eV) |
|---|---|---|---|---|
| Au-on-Ba antisite at 0 | −13.936 | 0.000 | 0.000 | 10.25 |
| Au-on-Ba antisite at −1 | −12.567 | −0.025 | 0.241 | 13.58 |

At charge 0, with the atoms of charge −1, VASP ended with these iterations and levels, in eV.

```
       N       E                     dE             d eps       ncg     rms          rms(c)
DAV:   1    -0.123514499396E+04   -0.12351E+04   -0.10469E-03   810   0.640E-02    0.356E-01
DAV:   2    -0.123514489293E+04    0.10103E-03   -0.20034E-04   780   0.268E-02    0.287E-01
DAV:   3    -0.123514486646E+04    0.26461E-04   -0.51481E-05   780   0.125E-02
   1 F= -.12351449E+04 E0= -.12351438E+04  d E =-.218594E-02  mag=     1.0000

  free  energy   TOTEN  =     -1235.14486646 eV
  energy  without entropy=    -1235.14268053  energy(sigma->0) =    -1235.14377350

 spin component 1
 k-point     1 :       0.2300    0.2700   -0.2500
  band No.  band energies     occupation
    316      -1.1621      1.00000
    317      -1.1232      1.00000
    318      -1.1126      1.00000
    319      -1.0488      1.00000
    320      -1.0036      1.00000
    321      -0.7324      1.00000
    322       1.3995      0.00000
    323       1.4033      0.00000
    324       1.4177      0.00000
    325       1.4246      0.00000
    326       1.5991      0.00000
    327       1.6149      0.00000
 spin component 2
 k-point     1 :       0.2300    0.2700   -0.2500
  band No.  band energies     occupation
    315      -1.1384      1.00000
    316      -1.1099      1.00000
    317      -1.0621      1.00000
    318      -1.0359      1.00000
    319      -0.9955      1.00000
    320      -0.7129      0.96499
    321      -0.6617      0.03501
    322       1.4006      0.00000
    323       1.4037      0.00000
    324       1.4214      0.00000
    325       1.4265      0.00000
    326       1.5993      0.00000
```

Its potentials at the atoms were these, and are compared with those of the old charge's relaxed cell. Its atoms are F 1 to 56, Ba 57 to 71 and Au 72 to 80.

```
       1 -80.5374       2 -80.4839       3 -82.7708       4 -80.6039       5 -80.7062
       6 -83.2072       7 -83.1358       8 -82.8025       9 -83.0382      10 -83.1002
      11 -83.2437      12 -80.5670      13 -82.9265      14 -82.9760      15 -80.6115
      16 -80.6500      17 -80.4477      18 -80.5335      19 -80.4056      20 -83.1665
      21 -83.1425      22 -82.9686      23 -82.9593      24 -83.1726      25 -83.1830
      26 -80.5514      27 -82.9890      28 -82.8046      29 -80.5929      30 -80.4429
      31 -80.5275      32 -80.5310      33 -81.1478      34 -83.1581      35 -83.0939
      36 -82.9806      37 -82.9751      38 -83.1271      39 -83.1274      40 -80.4066
      41 -82.9282      42 -83.0378      43 -80.7360      44 -81.5551      45 -80.7764
      46 -81.6155      47 -80.4132      48 -82.9184      49 -83.2562      50 -82.9752
      51 -82.8680      52 -83.2289      53 -82.9439      54 -82.2956      55 -82.9439
      56 -83.0376      57 -41.1735      58 -41.0424      59 -41.1068      60 -41.0809
      61 -41.2919      62 -41.1088      63 -41.2629      64 -40.9292      65 -41.2835
      66 -41.3766      67 -41.1221      68 -41.0395      69 -41.2243      70 -41.4980
      71 -41.4503      72 -77.9573      73 -79.3776      74 -79.2301      75 -79.3177
      76 -79.3029      77 -79.2975      78 -79.2709      79 -79.1673      80 -79.3476
```

Here p = 0.626, and C = 0.069 V with a scatter of 0.034 V, so the correction is 0.241 − 0.7129 × (−0.374)² + 0.7129 × (0.626)² − (0.626)(0.069) − (+1)(−0.025) = +0.404 eV. Charge 0 then relaxes by (−1235.1438 + (0.404)) − (−1236.2971 + (0.000)) = 1.56 eV.

At charge −1, with the atoms of charge 0, VASP ended with these iterations and levels, in eV.

```
       N       E                     dE             d eps       ncg     rms          rms(c)
DAV:   1    -0.123452414156E+04   -0.12345E+04   -0.13888E-01   648   0.221E-01    0.112E+01
DAV:   2    -0.123449425845E+04    0.29883E-01   -0.13817E-01   496   0.196E-01    0.277E+00
DAV:   3    -0.123450833604E+04   -0.14078E-01   -0.10966E-02   488   0.176E-01    0.170E+00
DAV:   4    -0.123450842284E+04   -0.86805E-04   -0.21677E-03   360   0.370E-02
   1 F= -.12345084E+04 E0= -.12344966E+04  d E =-.237313E-01

  free  energy   TOTEN  =     -1234.50842284 eV
  energy  without entropy=    -1234.48469156  energy(sigma->0) =    -1234.49655720

 k-point     1 :       0.2300    0.2700   -0.2500
  band No.  band energies     occupation
    316      -0.9552      2.00000
    317      -0.4254      2.00000
    318      -0.2082      2.00000
    319      -0.1040      2.00000
    320       0.2839      2.00000
    321       1.5894      1.41072
    322       1.6117      0.29916
    323       1.6136      0.24293
    324       1.6264      0.03822
    325       1.6340      0.00897
    326       1.8061      0.00000
    327       1.8179      0.00000
```

Its potentials at the atoms were these, and are compared with those of the old charge's relaxed cell. Its atoms are F 1 to 56, Ba 57 to 71 and Au 72 to 80.

```
       1 -80.7996       2 -80.6359       3 -81.4699       4 -80.9205       5 -80.3428
       6 -83.0342       7 -83.0605       8 -82.5405       9 -82.9135      10 -83.0607
      11 -83.1152      12 -80.7570      13 -82.5525      14 -82.8576      15 -80.6539
      16 -80.7364      17 -80.7685      18 -80.7587      19 -80.7278      20 -83.1096
      21 -83.0442      22 -82.9250      23 -82.9081      24 -83.1400      25 -83.1494
      26 -80.7242      27 -82.8496      28 -82.8586      29 -80.6976      30 -80.7435
      31 -80.7596      32 -80.8102      33 -81.4666      34 -83.0460      35 -83.0326
      36 -82.9439      37 -82.8820      38 -83.1124      39 -83.0098      40 -80.7295
      41 -82.8401      42 -82.9176      43 -80.8266      44 -81.2448      45 -80.8457
      46 -80.4690      47 -80.7138      48 -82.7074      49 -83.0585      50 -82.8382
      51 -82.8460      52 -83.0056      53 -82.7382      54 -81.7046      55 -82.8737
      56 -82.9023      57 -41.1714      58 -41.3535      59 -41.4028      60 -41.3623
      61 -41.3920      62 -41.3644      63 -41.2412      64 -41.1921      65 -41.3483
      66 -41.4768      67 -41.4049      68 -41.3592      69 -41.4501      70 -41.4292
      71 -41.5177      72 -76.0480      73 -79.0027      74 -79.0188      75 -79.1067
      76 -79.0195      77 -78.9626      78 -79.0189      79 -79.0779      80 -78.9549
```

Here p = 0.000, and C = −0.350 V with a scatter of 0.224 V, so the correction is 0.000 − 0.7129 × (0.000)² + 0.7129 × (−1.000)² − (−1.000)(−0.350) − (−1)(0.000) = +0.363 eV. Charge −1 then relaxes by (−1234.4966 + (0.363)) − (−1234.9275 + (0.241)) = 0.55 eV.

The level is the difference of the two formation energies, 13.58 − (10.25) = 3.33 eV above the valence band. A sudden run had partly filled orbitals, so its energies are doubtful, and there is no band shape.

| The carrier comes from or goes to the | Zero-phonon line (eV) | Absorption (eV) | Emission (eV) | Width at 300 K (eV) |
|---|---|---|---|---|
| conduction band | 3.51 − 3.33 = 0.18 | 0.18 + 1.56 = 1.74 ± 0.10 | 0.18 − 0.55 = −0.37 ± 0.23 (so no light) |  |
| valence band | 3.33 | 3.33 + 0.55 = 3.88 ± 0.23 | 3.33 − 1.56 = 1.77 ± 0.10 |  |

### Limits

Only two points fix each parabola, so a large change of structure is described roughly. No transition's strength was calculated, nor the rate at which it would pass without light, so these are where bands would lie and not how bright they would be. An absorption above the gap would be hidden by the crystal's own. The error bars leave out the cell's size and the functional.

### A later check

For the Au-on-Ba antisite (0/−1), at the other charge's atoms, charge −1 lies 0.21 eV higher than the orbitals' levels imply, so a lower state, such as one with other spins, was probably missed, and absorption into it may start that much lower, and emission lie that much higher.
